# Simulated properties of Na9CaCu9Hg6Pd2Br36, polymorph F1 (part 4 of 4)

The nominal charges in Na9CaCu9Hg6Pd2Br36 are Na +1, Ca +2, Cu +1, Hg +2, Pd +2 and Br -1. A structure search gave the polymorphs and their orderings their names. “The learned potential” is the interatomic potential of that search. PET-MAD and PET-OMat are open learned potentials, and are named wherever they're used. These logs supplement a report on the compound, whose other calculations supply the inputs that aren't derived here.

F1-1, one ordering of polymorph F1, as relaxed in r²SCAN+rVV10 with no U, in fractional coordinates:
P1; a 11.907, b 12.246, c 14.121, α 106.2, β 105.1, γ 110.2
Na 0.879 0.068 0.849
Na 0.716 0.565 0.508
Na 0.377 0.573 0.842
Na 0.716 0.901 0.511
Na 0.737 0.236 0.517
Na 0.890 0.730 0.850
Na 0.556 0.063 0.171
Na 0.234 0.092 0.517
Na 0.568 0.411 0.182
Ca 0.550 0.737 0.181
Cu 0.884 0.476 0.015
Cu 0.239 0.807 0.697
Cu 0.541 0.174 0.876
Cu 0.419 0.237 0.330
Cu 0.191 0.794 0.208
Cu 0.349 0.552 0.463
Cu 0.181 0.447 0.167
Cu 0.180 0.106 0.172
Cu 0.187 0.688 0.942
Hg 0.194 0.398 0.975
Hg 0.559 0.401 0.693
Hg 0.918 0.896 0.328
Hg 0.916 0.229 0.332
Hg 0.980 0.595 0.366
Hg 0.210 0.063 0.984
Pd 0.553 0.068 0.684
Pd 0.546 0.732 0.675
Br 0.978 0.983 0.012
Br 0.774 0.138 0.682
Br 0.464 0.775 0.516
Br 0.984 0.994 0.529
Br 0.971 0.325 0.019
Br 0.783 0.478 0.681
Br 0.485 0.125 0.530
Br 0.998 0.333 0.529
Br 0.027 0.678 0.025
Br 0.770 0.805 0.677
Br 0.445 0.415 0.478
Br 0.005 0.678 0.559
Br 0.321 0.653 0.669
Br 0.136 0.826 0.360
Br 0.820 0.483 0.170
Br 0.315 0.670 0.220
Br 0.336 0.012 0.695
Br 0.109 0.125 0.325
Br 0.779 0.781 0.131
Br 0.325 0.011 0.219
Br 0.331 0.330 0.692
Br 0.132 0.463 0.333
Br 0.789 0.127 0.136
Br 0.304 0.323 0.185
Br 0.651 0.317 0.344
Br 0.451 0.486 0.015
Br 0.128 0.151 0.834
Br 0.660 0.383 0.895
Br 0.663 0.661 0.343
Br 0.425 0.800 0.017
Br 0.111 0.471 0.820
Br 0.625 0.682 0.831
Br 0.664 0.989 0.341
Br 0.463 0.159 0.017
Br 0.150 0.820 0.839
Br 0.622 0.016 0.842
Na has 6 Br at 2.83–3.06 Å; Ca has 6 Br at 2.85–2.91 Å; Cu has 3 or 4 Br at 2.37–2.81 Å; Hg has 2 to 5 Br at 2.47–3.21 Å (uncounted ones from 2.99); Pd has 4 Br at 2.48–2.50 Å.
By those neighbours, the Na polyhedra share corners and edges with one another and form a three-dimensional network; no two Ca share an anion; the Cu polyhedra share corners and edges with one another and form sheets; the Hg polyhedra share corners with one another and form isolated groups; no two Pd share an anion. All the bonds between cations and anions together form a three-dimensional network.

A calculation below may use another cell or other axes, or relax the structure again.

## Native point defects in polymorph F1 of Na₉CaCu₉Hg₆Pd₂Br₃₆

### The set-up

The host is state F1-1, which belongs to polymorph F1. Its space group is P1, with 63 atoms in its smallest cell.

Each defect is put in a supercell of 63 atoms, whose edges are 11.91, 12.25 and 14.12 Å and whose angles are 106.2°, 105.1° and 110.2°. A defect lies 11.91 Å from its nearest image. The supercell's vectors are the rows (1, 0, 0), (0, 1, 0) and (0, 0, 1) in the small cell's. The cell is held at the perfect crystal's size and shape, as suits a dilute defect, and all the atoms move, with no symmetry imposed.

The energies are from VASP in r²SCAN+rVV10, with plane waves to 330 eV and lighter PAW datasets than the crystal's own relaxation had, as is usual for supercells. The supercell has one k-point, (0.230, −0.230, −0.333), chosen so that the waves of the shortest lattice vectors are small there, which is meant to average a defect level's dispersion. A second point, (0.230, −0.313, 0.208), is used to measure the error of that choice. VASP's output for the small cell, with these settings, ended as follows.

```
       N       E                     dE             d eps       ncg     rms          rms(c)
...
DAV:   5    -0.996584880435E+03    0.53689E-02   -0.57582E-01  7430   0.719E+00    0.107E+00
DAV:   6    -0.996584040770E+03    0.83966E-03   -0.11825E-01  7610   0.289E+00    0.785E-01
DAV:   7    -0.996577359355E+03    0.66814E-02   -0.33790E-02  7010   0.164E+00    0.298E-01
DAV:   8    -0.996577564363E+03   -0.20501E-03   -0.13185E-02  7200   0.502E-01    0.163E-01
DAV:   9    -0.996577309161E+03    0.25520E-03   -0.23957E-03  6650   0.465E-01    0.936E-02
DAV:  10    -0.996577114293E+03    0.19487E-03   -0.93262E-04  6060   0.205E-01    0.412E-02
DAV:  11    -0.996577060918E+03    0.53375E-04   -0.29945E-04  3730   0.124E-01    0.291E-02
DAV:  12    -0.996577051330E+03    0.95878E-05   -0.93941E-05  3660   0.633E-02
   1 F= -.99657705E+03 E0= -.99657705E+03  d E =-.591303E-56

  free  energy   TOTEN  =      -996.57705133 eV
  energy  without entropy=     -996.57705133  energy(sigma->0) =     -996.57705133
```

The perfect supercell's runs took 12 min of wall time on 16 CPU cores. VASP's last iterations for it, and its energy in eV, were these.

```
       N       E                     dE             d eps       ncg     rms          rms(c)
...
DAV:  11    -0.996557524844E+03    0.14610E-01   -0.39506E-02   912   0.254E+00    0.354E-01
DAV:  12    -0.996556779004E+03    0.74584E-03   -0.34233E-02   776   0.153E+00    0.200E-01
DAV:  13    -0.996557023460E+03   -0.24446E-03   -0.11544E-02   696   0.794E-01    0.119E-01
DAV:  14    -0.996556924931E+03    0.98529E-04   -0.16321E-03   536   0.228E-01    0.724E-02
DAV:  15    -0.996556831221E+03    0.93710E-04   -0.12632E-03   448   0.483E-01    0.581E-02
DAV:  16    -0.996556776462E+03    0.54759E-04   -0.47656E-04   368   0.261E-01
   1 F= -.99655678E+03 E0= -.99655678E+03  d E =-.628784E-16

  free  energy   TOTEN  =      -996.55677646 eV
  energy  without entropy=     -996.55677646  energy(sigma->0) =     -996.55677646
```

With the second sampling of k, which measures the error of the first, it gave this.

```
   1 F= -.99665925E+03 E0= -.99665925E+03  d E =-.304929E-42
```

Its levels round the gap, in eV, were these.

```
 k-point     1 :       0.2300   -0.2300   -0.3330
  band No.  band energies     occupation
    253       1.0906      2.00000
    254       1.1642      2.00000
    255       1.2111      2.00000
    256       1.2473      2.00000
    257       1.3652      2.00000
    258       1.4039      2.00000
    259       1.9260      0.00000
    260       2.0042      0.00000
    261       2.3378      0.00000
    262       2.5217      0.00000
    263       2.8723      0.00000
    264       3.0644      0.00000
```

It printed this electrostatic potential at each atom, as an electron's energy in eV. Its atoms are Na 1 to 9, Ca 10, Cu 11 to 19, Br 20 to 55, Pd 56 to 57 and Hg 58 to 63.

```
       1 -52.3371       2 -52.4713       3 -52.2208       4 -52.2783       5 -52.2929
       6 -52.5336       7 -52.2337       8 -52.3122       9 -52.3744      10 -51.9335
      11 -73.5824      12 -73.8399      13 -73.6689      14 -73.7285      15 -73.4268
      16 -73.6227      17 -74.3415      18 -74.2723      19 -73.3418      20 -69.1122
      21 -68.8703      22 -69.1920      23 -69.0061      24 -69.4934      25 -69.1134
      26 -69.0329      27 -68.7985      28 -69.2134      29 -69.1794      30 -69.0929
      31 -69.2553      32 -69.3650      33 -69.0234      34 -69.1241      35 -69.0514
      36 -69.4780      37 -68.7296      38 -69.1395      39 -69.3719      40 -68.7984
      41 -69.2242      42 -68.7902      43 -69.3487      44 -68.7038      45 -69.0980
      46 -68.8976      47 -68.9638      48 -68.5224      49 -68.6617      50 -68.9021
      51 -69.0197      52 -68.5690      53 -69.2076      54 -69.2028      55 -69.0800
      56 -83.8409      57 -83.9403      58 -47.2541      59 -47.1931      60 -47.4073
      61 -47.2687      62 -47.2755      63 -47.2436
```

With these settings the largest force in the small cell was 0.098 eV/Å, so its atoms were relaxed again, which left 0.016 eV/Å on a 3×2×2 mesh. All the work on the small cell took 47 min of wall time on 60 CPU cores. The perfect supercell's energy is −996.5568 eV, or −15.8184 eV per atom, against −996.5771/63 = −15.8187 from the small cell on that mesh. Defects are compared with the perfect supercell, and the second sampling shows how much of that difference cancels.

A defect's formation energy is

E_f = E_defect − E_perfect + E_corr − Σ n_i μ_i + q (E_v + E_F),

where n_i atoms of element i are added from a reservoir at the chemical potential μ_i, q is the defect's charge, E_v is the top of the valence band, E_F is the Fermi level above it, and E_corr removes what the charge owes to the cell's finite size. The sections that follow find each term.

### The band edges and the screening

These are the small cell's levels, in eV, at the k-points that hold the valence band's top and the conduction band's bottom.

```
 k-point     4 :       0.3333    0.5000    0.0000
  band No.  band energies     occupation
    255       1.1966      2.00000
    256       1.2407      2.00000
    257       1.3702      2.00000
    258       1.4486      2.00000
    259       1.9394      0.00000
    260       2.0108      0.00000
    261       2.4010      0.00000

 k-point     2 :       0.0000    0.0000    0.0000
  band No.  band energies     occupation
    256       1.2834      2.00000
    257       1.3763      2.00000
    258       1.4392      2.00000
    259       1.9017      0.00000
    260       1.9891      0.00000
    261       2.1103      0.00000
    262       2.5150      0.00000
```

In the small cell the valence band's top is at 1.449 eV and the conduction band's bottom at 1.902 eV, from the cell's mean electrostatic potential. That is a gap of 0.45 eV, against 0.45 eV with the fuller PAW datasets and cutoff of the crystal's own relaxation.

A semilocal gap is too narrow, and it's mostly the edges that are wrong, while a localised level stays nearly put against the mean potential. So the edges were also calculated in HSE06, at the same geometry, and both functionals were given the same 1×1×1 mesh. Together the two took 15 min of wall time on 60 CPU cores.

r²SCAN+rVV10 gave these levels at the two edges.

```
 k-point     1 :       0.0000    0.0000    0.0000
  band No.  band energies     occupation
    255       1.2203      2.00000
    256       1.3053      2.00000
    257       1.3960      2.00000
    258       1.4648      2.00000
    259       1.8931      0.00000
    260       1.9851      0.00000
    261       2.1126      0.00000
    262       2.5250      0.00000
```

HSE06 gave these levels at the two edges.

```
 k-point     1 :       0.0000    0.0000    0.0000
  band No.  band energies     occupation
    255       0.3482      2.00000
    256       0.4355      2.00000
    257       0.5507      2.00000
    258       0.5702      2.00000
    259       2.2296      0.00000
    260       2.2776      0.00000
    261       2.3561      0.00000
    262       2.7947      0.00000
```

| Edge on that mesh | r²SCAN+rVV10 (eV) | HSE06 (eV) | Shift (eV) |
|---|---|---|---|
| Valence top | 1.465 | 0.570 | −0.895 |
| Conduction bottom | 1.893 | 2.230 | +0.337 |

With those shifts E_v = 1.449 + (−0.895) = 0.554 eV, and the gap is 1.902 + (0.337) − (0.554) = 1.68 eV. All Fermi levels and transition levels below are measured from this E_v. The defects' own energies stay those of r²SCAN+rVV10. Spin–orbit coupling is left out.

A charged defect is screened by both the electrons and the relaxed ions, so its correction needs the static permittivity.

The tensor is the one that DFT gave for this polymorph's dielectric response, and its principal values are 8.0, 9.1 and 12.1.

| Static permittivity | x | y | z |
|---|---|---|---|
| x | 10.23 | −1.51 | 0.02 |
| y | −1.51 | 10.83 | −0.46 |
| z | 0.02 | −0.46 | 8.09 |

### The chemical potentials

The potentials must add up to the crystal's energy, and mustn't be so high that another phase would grow instead. From the competing phases that the structure search had relaxed in its learned potential, those that bound this region were picked, with the pure elements, and calculated with the supercells' settings. Each takes the form that that potential puts lowest at 0 K, or a nearly equal one, so molecular elements are solids or lone molecules with no thermal energy. A phase whose cell had already been relaxed in DFT, for the crystal's stability, keeps that cell, and only its atoms move. CuBr₂ was first run without spin, and ended lower in a second run in that cell, which started with parallel moments.

VASP's last line for each phase is this, with the cell that it's for.

```
Hg3             1 F= -.14716572E+03 E0= -.14716425E+03  d E =-.293838E-02
Cu1Br2          1 F= -.37870118E+02 E0= -.37867969E+02  d E =-.429796E-02  mag=     0.9386
Hg2Br4          1 F= -.15353783E+03 E0= -.15353783E+03  d E =-.367768E-33
Na1Br1          1 F= -.19968920E+02 E0= -.19968920E+02  d E =-.558443E-23
Hg1Pd1          1 F= -.72198767E+02 E0= -.72197852E+02  d E =-.182942E-02
Ca1Br2          1 F= -.39769459E+02 E0= -.39769459E+02  d E =-.806717E-16
Na8             1 F= -.26206601E+02 E0= -.26192075E+02  d E =-.290524E-01
Br4Pd2          1 F= -.99919562E+02 E0= -.99919562E+02  d E =-.199641E-15
Cu1             1 F= -.10538473E+02 E0= -.10537720E+02  d E =-.150611E-02
Hg4Pd8          1 F= -.38005679E+03 E0= -.38004283E+03  d E =-.279166E-01
Hg1Pd3          1 F= -.11779996E+03 E0= -.11779397E+03  d E =-.119882E-01
Ca1             1 F= -.67532864E+01 E0= -.67508473E+01  d E =-.487821E-02
Br4             1 F= -.52246917E+02 E0= -.52246917E+02  d E =-.217037E-35
Pd1             1 F= -.22695751E+02 E0= -.22690832E+02  d E =-.983715E-02
Hg6Pd8          1 F= -.47870810E+03 E0= -.47869674E+03  d E =-.227038E-01
Cu1Br1          1 F= -.24224375E+02 E0= -.24224375E+02  d E =-.166008E-31
```

A phase's energy is its E0 over its atoms, and its formation energy is that less the pure elements' in the same proportions. For the crystal that is −15.8187 − (0.1429 × (−3.2740) + 0.0159 × (−6.7508) + 0.1429 × (−10.5377) + 0.0952 × (−49.0548) + 0.0317 × (−22.6908) + 0.5714 × (−13.0617)) = −0.882 eV per atom.

| Phase | Space group | Energy (eV/atom) | Formation energy (eV/atom) | In the learned potential | Source | Wall time |
|---|---|---|---|---|---|---|
| Hg | P-1 | −49.0548 | 0.000 | 0.000 | DFT | 10 min on 16 CPU cores, with the cell's relaxation |
| CuBr₂ | C2/m | −12.6227 | −0.402 | −0.415 | DFT | 21 min on 16 CPU cores, with the cell's relaxation |
| HgBr₂ | Cmc2_1 | −25.5896 | −0.530 | −0.566 | DFT | 4 min on 16 CPU cores, with the cell's relaxation |
| NaBr | Fm-3m | −9.9845 | −1.817 | −1.834 | DFT | 12 min on 16 CPU cores, with the cell's relaxation |
| HgPd | P4/mmm | −36.0989 | −0.226 | −0.364 | DFT | 3 min on 16 CPU cores, with the cell's relaxation |
| CaBr₂ | C2/m | −13.2565 | −2.298 | −2.332 | DFT | 1 min on 16 CPU cores, with the cell held |
| Na | I-43d | −3.2740 | 0.000 | 0.000 | DFT | 20 min on 16 CPU cores, with the cell's relaxation |
| PdBr₂ | C2/c | −16.6533 | −0.382 | −0.395 | DFT | 1 min on 16 CPU cores, with the cell held |
| Cu | Fm-3m | −10.5377 | 0.000 | 0.000 | DFT | 1 min on 16 CPU cores, with the cell's relaxation |
| HgPd₂ | Pnma | −31.6702 | −0.191 | −0.290 | DFT | 55 min on 16 CPU cores, with the cell's relaxation |
| HgPd₃ | I4/mmm | −29.4485 | −0.167 | −0.246 | DFT | 4 min on 16 CPU cores, with the cell's relaxation |
| Ca | Fm-3m | −6.7508 | 0.000 | 0.000 | DFT | 54 s on 16 CPU cores, with the cell's relaxation |
| Br | Cmce | −13.0617 | 0.000 | 0.000 | DFT | 4 min on 16 CPU cores, with the cell's relaxation |
| Pd | Fm-3m | −22.6908 | 0.000 | 0.000 | DFT | 9 s on 16 CPU cores, with the cell held |
| Hg₃Pd₄ | R-3 | −34.1926 | −0.203 | −0.339 | DFT | 58 min on 16 CPU cores, with the cell's relaxation |
| CuBr | F-43m | −12.1122 | −0.312 | −0.479 | DFT | 9 s on 16 CPU cores, with the cell held |
| Na₉CaCu₉Hg₆Pd₂Br₃₆ | P1 | −15.8187 | −0.882 |  | DFT |  |

With these settings the crystal lies 26 meV per atom above a mixture of CuBr₂, HgBr₂, NaBr, CaBr₂, HgPd₃ and CuBr, so no chemical potentials make it stable. A choice has to be made, and the one made here is to raise every other phase by those 26 meV per atom. The crystal then just touches that mixture, and the potentials can move only as far as the mixture's own can. This describes a metastable crystal that is kept from splitting, and a potential can exceed its pure element's by that much.

Writing Δμ for a potential less the pure element's, the crystal requires 0.1429 Δμ(Na) + 0.0159 Δμ(Ca) + 0.1429 Δμ(Cu) + 0.0952 Δμ(Hg) + 0.0317 Δμ(Pd) + 0.5714 Δμ(Br) = −0.882 eV. The region's corners are these, in eV.

| Δμ(Na) | Δμ(Ca) | Δμ(Cu) | Δμ(Hg) | Δμ(Pd) | Δμ(Br) | Phases that it touches |
|---|---|---|---|---|---|---|
| −3.03 | −5.71 | −0.02 | −0.40 | −0.05 | −0.56 | CuBr₂, HgBr₂, NaBr, CaBr₂, HgPd₃, CuBr |

So the neighbouring phases leave the potentials no room, and there is only one condition, fixed by those rival phases.

### Choosing each defect's site

The small cell has 63 distinct sites, and the widest corners of the atoms' Voronoi cells give 8 distinct voids. Its vectors are (11.907, 0.008, 0.062), (−4.227, 11.493, 0.001) and (−3.744, −5.572, 12.424) Å.

| Site | Fractional coordinates | In the small cell | Nearest atom (Å) |
|---|---|---|---|
| Na1 | 0.879 0.068 0.849 | 1 |  |
| Na2 | 0.716 0.565 0.508 | 1 |  |
| Na3 | 0.377 0.573 0.842 | 1 |  |
| Na4 | 0.716 0.901 0.511 | 1 |  |
| Na5 | 0.737 0.236 0.517 | 1 |  |
| Na6 | 0.890 0.730 0.850 | 1 |  |
| Na7 | 0.556 0.063 0.171 | 1 |  |
| Na8 | 0.234 0.092 0.517 | 1 |  |
| Na9 | 0.568 0.411 0.182 | 1 |  |
| Ca1 | 0.550 0.737 0.181 | 1 |  |
| Cu1 | 0.884 0.476 0.015 | 1 |  |
| Cu2 | 0.239 0.807 0.697 | 1 |  |
| Cu3 | 0.541 0.174 0.876 | 1 |  |
| Cu4 | 0.419 0.237 0.330 | 1 |  |
| Cu5 | 0.191 0.794 0.208 | 1 |  |
| Cu6 | 0.349 0.552 0.463 | 1 |  |
| Cu7 | 0.181 0.447 0.167 | 1 |  |
| Cu8 | 0.180 0.106 0.172 | 1 |  |
| Cu9 | 0.187 0.688 0.942 | 1 |  |
| Hg1 | 0.194 0.398 0.975 | 1 |  |
| Hg2 | 0.559 0.401 0.693 | 1 |  |
| Hg3 | 0.918 0.896 0.328 | 1 |  |
| Hg4 | 0.916 0.229 0.332 | 1 |  |
| Hg5 | 0.980 0.595 0.366 | 1 |  |
| Hg6 | 0.210 0.063 0.984 | 1 |  |
| Pd1 | 0.553 0.068 0.684 | 1 |  |
| Pd2 | 0.546 0.732 0.675 | 1 |  |
| Br1 | 0.978 0.983 0.012 | 1 |  |
| Br2 | 0.774 0.138 0.682 | 1 |  |
| Br3 | 0.464 0.775 0.516 | 1 |  |
| Br4 | 0.984 0.994 0.529 | 1 |  |
| Br5 | 0.971 0.325 0.019 | 1 |  |
| Br6 | 0.783 0.478 0.681 | 1 |  |
| Br7 | 0.485 0.125 0.530 | 1 |  |
| Br8 | 0.998 0.333 0.529 | 1 |  |
| Br9 | 0.027 0.678 0.025 | 1 |  |
| Br10 | 0.770 0.805 0.677 | 1 |  |
| Br11 | 0.445 0.415 0.478 | 1 |  |
| Br12 | 0.005 0.678 0.559 | 1 |  |
| Br13 | 0.321 0.653 0.669 | 1 |  |
| Br14 | 0.136 0.826 0.360 | 1 |  |
| Br15 | 0.820 0.483 0.170 | 1 |  |
| Br16 | 0.315 0.670 0.220 | 1 |  |
| Br17 | 0.336 0.012 0.695 | 1 |  |
| Br18 | 0.109 0.125 0.325 | 1 |  |
| Br19 | 0.779 0.781 0.131 | 1 |  |
| Br20 | 0.325 0.011 0.219 | 1 |  |
| Br21 | 0.331 0.330 0.692 | 1 |  |
| Br22 | 0.132 0.463 0.333 | 1 |  |
| Br23 | 0.789 0.127 0.136 | 1 |  |
| Br24 | 0.304 0.323 0.185 | 1 |  |
| Br25 | 0.651 0.317 0.344 | 1 |  |
| Br26 | 0.451 0.486 0.015 | 1 |  |
| Br27 | 0.128 0.151 0.834 | 1 |  |
| Br28 | 0.660 0.383 0.895 | 1 |  |
| Br29 | 0.663 0.661 0.343 | 1 |  |
| Br30 | 0.425 0.800 0.017 | 1 |  |
| Br31 | 0.111 0.471 0.820 | 1 |  |
| Br32 | 0.625 0.682 0.831 | 1 |  |
| Br33 | 0.664 0.989 0.341 | 1 |  |
| Br34 | 0.463 0.159 0.017 | 1 |  |
| Br35 | 0.150 0.820 0.839 | 1 |  |
| Br36 | 0.622 0.016 0.842 | 1 |  |
| void 1 | 0.020 0.222 0.676 | 1 | 2.78 |
| void 2 | 0.021 0.903 0.686 | 1 | 2.75 |
| void 3 | 0.450 0.903 0.387 | 1 | 2.72 |
| void 4 | 0.638 0.893 0.973 | 1 | 2.71 |
| void 5 | 0.218 0.341 0.505 | 1 | 2.7 |
| void 6 | 0.870 0.382 0.816 | 1 | 2.67 |
| void 7 | 0.421 0.929 0.895 | 1 | 2.65 |
| void 8 | 0.041 0.234 0.180 | 1 | 2.65 |

Every vacancy, interstitial and antisite was first relaxed, shaken and neutral, in the potential PET-MAD, with the far atoms held, and the lowest site of each kind went on to DFT. Cations and anions were put on one another's sites only where their electronegativities are close. Such a potential knows no charge states, so a charged defect may prefer another site. The table gives the energy that it returned for each, in eV, with a star where the relaxation hadn't ended. The perfect supercell's was −186.040.

| Defect | Sites | Chosen |
|---|---|---|
| Na vacancy | Na1 −181.707; Na2 −181.653; Na3 −181.577; Na4 −181.583; Na5 −181.509; Na6 −181.760; Na7 −181.612; Na8 −181.579; Na9 −181.727 | Na6 |
| Na interstitial | void 1 −189.602; void 2 −189.443; void 3 −189.489; void 4 −189.523; void 5 −189.721; void 6 −189.630; void 7 −189.515; void 8 −189.227 | void 5 |
| Na-on-Ca antisite | Ca1 −182.744 | Ca1 |
| Na-on-Cu antisite | Cu1 −185.568; Cu2 −185.713; Cu3 −185.820*; Cu4 −185.680; Cu5 −185.607; Cu6 −185.937*; Cu7 −185.442; Cu8 −185.475; Cu9 −185.716 | Cu6 |
| Na-on-Hg antisite | Hg1 −189.403; Hg2 −189.118; Hg3 −189.032; Hg4 −188.504; Hg5 −189.295; Hg6 −189.575 | Hg6 |
| Na-on-Pd antisite | Pd1 −185.912; Pd2 −185.714 | Pd1 |
| Ca vacancy | Ca1 −177.713 | Ca1 |
| Ca interstitial | void 1 −191.697; void 2 −191.542; void 3 −191.600*; void 4 −191.645; void 5 −191.811; void 6 −191.671; void 7 −191.601; void 8 −191.131* | void 5 |
| Ca-on-Na antisite | Na1 −188.615; Na2 −188.600; Na3 −188.680; Na4 −188.685; Na5 −188.661; Na6 −188.525; Na7 −188.635; Na8 −188.690; Na9 −188.597 | Na8 |
| Ca-on-Cu antisite | Cu1 −187.922; Cu2 −188.178; Cu3 −188.362*; Cu4 −188.337*; Cu5 −187.946; Cu6 −188.519*; Cu7 −187.757*; Cu8 −187.998*; Cu9 −188.291 | Cu6 |
| Ca-on-Hg antisite | Hg1 −192.466; Hg2 −192.605; Hg3 −192.376; Hg4 −191.924; Hg5 −192.329; Hg6 −192.668 | Hg6 |
| Ca-on-Pd antisite | Pd1 −189.082*; Pd2 −188.907 | Pd1 |
| Cu vacancy | Cu1 −181.644; Cu2 −181.567; Cu3 −181.567; Cu4 −181.788; Cu5 −181.672; Cu6 −181.681; Cu7 −181.839; Cu8 −181.726; Cu9 −181.518 | Cu7 |
| Cu interstitial | void 1 −189.415; void 2 −189.365*; void 3 −189.458; void 4 −189.418; void 5 −189.647; void 6 −189.609; void 7 −189.417; void 8 −189.417 | void 5 |
| Cu-on-Na antisite | Na1 −185.719; Na2 −185.465; Na3 −185.883*; Na4 −185.693; Na5 −185.649; Na6 −185.685*; Na7 −185.706; Na8 −185.720; Na9 −185.687 | Na3 |
| Cu-on-Ca antisite | Ca1 −182.521 | Ca1 |
| Cu-on-Hg antisite | Hg1 −189.837; Hg2 −189.469; Hg3 −189.485; Hg4 −189.257; Hg5 −189.809; Hg6 −189.743 | Hg1 |
| Cu-on-Pd antisite | Pd1 −186.260; Pd2 −186.102 | Pd1 |
| Hg vacancy | Hg1 −184.756; Hg2 −183.870; Hg3 −184.292*; Hg4 −183.358; Hg5 −184.755; Hg6 −184.897 | Hg6 |
| Hg interstitial | void 1 −185.455; void 2 −185.428; void 3 −185.465; void 4 −185.389; void 5 −185.352; void 6 −185.426*; void 7 −185.226*; void 8 −184.910* | void 3 |
| Hg-on-Na antisite | Na1 −181.841; Na2 −181.710; Na3 −181.827; Na4 −181.824; Na5 −181.765; Na6 −181.717; Na7 −181.768; Na8 −181.815; Na9 −181.734 | Na1 |
| Hg-on-Ca antisite | Ca1 −179.088 | Ca1 |
| Hg-on-Cu antisite | Cu1 −181.746; Cu2 −181.790; Cu3 −181.874; Cu4 −181.918; Cu5 −181.751; Cu6 −181.781; Cu7 −181.420; Cu8 −181.652; Cu9 −181.909 | Cu4 |
| Hg-on-Pd antisite | Pd1 −182.536; Pd2 −182.362 | Pd1 |
| Pd vacancy | Pd1 −181.314; Pd2 −181.082 | Pd1 |
| Pd interstitial | void 1 −188.900; void 2 −188.888; void 3 −188.927; void 4 −188.915; void 5 −188.775; void 6 −188.745; void 7 −188.633; void 8 −189.015* | void 8 |
| Pd-on-Na antisite | Na1 −184.973; Na2 −184.664; Na3 −184.846; Na4 −184.938; Na5 −184.817; Na6 −184.739; Na7 −184.793; Na8 −184.748; Na9 −184.840 | Na1 |
| Pd-on-Ca antisite | Ca1 −181.798 | Ca1 |
| Pd-on-Cu antisite | Cu1 −184.885; Cu2 −184.881*; Cu3 −185.050; Cu4 −185.315; Cu5 −184.746; Cu6 −184.982; Cu7 −185.303; Cu8 −184.907; Cu9 −185.102 | Cu4 |
| Pd-on-Hg antisite | Hg1 −189.054; Hg2 −188.848; Hg3 −188.824; Hg4 −188.684*; Hg5 −188.411; Hg6 −188.977 | Hg1 |
| Br vacancy | Br1 −182.337; Br2 −182.049; Br3 −182.430; Br4 −182.631; Br5 −182.539; Br6 −182.208; Br7 −182.212; Br8 −182.523; Br9 −182.394; Br10 −181.830; Br11 −182.352; Br12 −182.840*; Br13 −182.181; Br14 −182.485; Br15 −182.637; Br16 −182.166; Br17 −182.109; Br18 −182.583; Br19 −182.169; Br20 −182.204; Br21 −182.520; Br22 −182.241; Br23 −182.530*; Br24 −182.341; Br25 −182.281; Br26 −182.139; Br27 −182.470; Br28 −182.556; Br29 −181.975; Br30 −182.088; Br31 −182.461; Br32 −182.113; Br33 −181.910; Br34 −182.276; Br35 −182.471; Br36 −182.512 | Br12 |
| Br interstitial | void 1 −186.582; void 2 −186.836; void 3 −187.226; void 4 −186.432; void 5 −186.767*; void 6 −186.734*; void 7 −186.631; void 8 −186.541* | void 3 |

Together these 219 relaxations took 5 min of wall time on 60 CPU cores.

As a check on that choice, the same relaxations were made in PET-OMat. The two potentials move the perfect crystal's atoms from DFT's places by 0.16 and 0.03 Å (root mean square). Where the second prefers another site, that one went to DFT too, and the lower energy counts.

| Defect | Sites |
|---|---|
| Na vacancy | Na1 −161.970; Na2 −161.903; Na3 −161.881; Na4 −161.823; Na5 −161.787; Na6 −162.042; Na7 −161.874; Na8 −161.924; Na9 −161.953 |
| Na interstitial | void 1 −168.727; void 2 −168.565; void 3 −168.607; void 4 −168.744; void 5 −168.773; void 6 −168.696; void 7 −168.652; void 8 −168.351 |
| Na-on-Ca antisite | Ca1 −162.682 |
| Na-on-Cu antisite | Cu1 −165.693*; Cu2 −165.573; Cu3 −165.654*; Cu4 −165.568; Cu5 −165.420; Cu6 −165.749*; Cu7 −165.244; Cu8 −165.184; Cu9 −165.537 |
| Na-on-Hg antisite | Hg1 −169.038; Hg2 −168.834; Hg3 −168.701; Hg4 −168.231; Hg5 −168.865; Hg6 −169.162 |
| Na-on-Pd antisite | Pd1 −164.160; Pd2 −164.067 |
| Ca vacancy | Ca1 −158.255 |
| Ca interstitial | void 1 −170.611; void 2 −170.383; void 3 −170.463; void 4 −170.641; void 5 −170.612; void 6 −170.723*; void 7 −170.526; void 8 −170.281* |
| Ca-on-Na antisite | Na1 −168.046; Na2 −167.982; Na3 −168.120; Na4 −168.108; Na5 −168.060; Na6 −167.923; Na7 −168.065; Na8 −168.072; Na9 −167.999 |
| Ca-on-Cu antisite | Cu1 −167.967*; Cu2 −167.674; Cu3 −167.948*; Cu4 −167.821; Cu5 −167.455; Cu6 −168.070*; Cu7 −167.384; Cu8 −167.249; Cu9 −167.805 |
| Ca-on-Hg antisite | Hg1 −171.850; Hg2 −171.974; Hg3 −171.706; Hg4 −171.358; Hg5 −171.561; Hg6 −171.923 |
| Ca-on-Pd antisite | Pd1 −167.048; Pd2 −166.974 |
| Cu vacancy | Cu1 −162.003; Cu2 −162.074; Cu3 −161.919; Cu4 −162.203; Cu5 −162.040; Cu6 −162.045; Cu7 −162.133; Cu8 −162.059; Cu9 −161.845 |
| Cu interstitial | void 1 −168.506; void 2 −168.496; void 3 −168.578; void 4 −168.605; void 5 −168.679; void 6 −168.624; void 7 −168.455; void 8 −168.372 |
| Cu-on-Na antisite | Na1 −165.337; Na2 −165.376*; Na3 −165.517*; Na4 −165.296; Na5 −165.264; Na6 −165.159; Na7 −165.368; Na8 −165.538; Na9 −165.304 |
| Cu-on-Ca antisite | Ca1 −162.386 |
| Cu-on-Hg antisite | Hg1 −169.259; Hg2 −169.061; Hg3 −169.012; Hg4 −168.832; Hg5 −169.256; Hg6 −169.293 |
| Cu-on-Pd antisite | Pd1 −164.264; Pd2 −164.279 |
| Hg vacancy | Hg1 −164.977; Hg2 −164.276; Hg3 −164.262*; Hg4 −163.746; Hg5 −164.825; Hg6 −165.107 |
| Hg interstitial | void 1 −164.860; void 2 −164.847; void 3 −164.819; void 4 −164.860; void 5 −164.608; void 6 −164.597; void 7 −164.633; void 8 −164.189* |
| Hg-on-Na antisite | Na1 −161.628; Na2 −161.439; Na3 −161.524; Na4 −161.533; Na5 −161.473; Na6 −161.492; Na7 −161.567; Na8 −161.522; Na9 −161.491 |
| Hg-on-Ca antisite | Ca1 −159.105 |
| Hg-on-Cu antisite | Cu1 −161.587; Cu2 −161.542; Cu3 −161.674; Cu4 −161.776; Cu5 −161.567; Cu6 −161.683; Cu7 −161.372; Cu8 −161.341*; Cu9 −161.726 |
| Hg-on-Pd antisite | Pd1 −160.813; Pd2 −160.730 |
| Pd vacancy | Pd1 −160.116; Pd2 −159.948 |
| Pd interstitial | void 1 −169.727; void 2 −169.671; void 3 −169.678; void 4 −169.800; void 5 −169.490; void 6 −169.431; void 7 −169.349; void 8 −169.752* |
| Pd-on-Na antisite | Na1 −166.228; Na2 −165.990; Na3 −166.099; Na4 −166.138; Na5 −166.067; Na6 −166.087; Na7 −166.183; Na8 −166.115; Na9 −166.162 |
| Pd-on-Ca antisite | Ca1 −163.541 |
| Pd-on-Cu antisite | Cu1 −166.190*; Cu2 −166.096; Cu3 −166.355; Cu4 −166.698; Cu5 −166.199; Cu6 −166.282; Cu7 −166.690; Cu8 −166.583; Cu9 −166.412 |
| Pd-on-Hg antisite | Hg1 −170.094; Hg2 −170.168; Hg3 −169.939; Hg4 −169.774*; Hg5 −169.682; Hg6 −170.135 |
| Br vacancy | Br1 −162.861*; Br2 −162.329; Br3 −162.643; Br4 −162.582; Br5 −162.719; Br6 −162.394; Br7 −162.427; Br8 −162.448; Br9 −162.432; Br10 −162.167; Br11 −162.545; Br12 −162.964*; Br13 −162.420; Br14 −162.674; Br15 −162.885*; Br16 −162.327; Br17 −162.302; Br18 −162.631; Br19 −162.568; Br20 −162.364; Br21 −162.689; Br22 −162.480; Br23 −162.481; Br24 −162.524; Br25 −162.414; Br26 −162.653; Br27 −162.682; Br28 −162.730; Br29 −162.144; Br30 −162.284; Br31 −162.540*; Br32 −162.370; Br33 −162.074; Br34 −162.554; Br35 −162.575; Br36 −162.638 |
| Br interstitial | void 1 −165.951; void 2 −166.265; void 3 −166.508; void 4 −166.057*; void 5 −165.996; void 6 −166.033*; void 7 −166.032; void 8 −165.882 |

Together these 219 relaxations took 4 min of wall time on 60 CPU cores.

### How a charged supercell is read

A charged supercell has a neutralising background, and its charge meets its own images. The correction is that of Kumagai and Oba: the energy of a point charge's lattice in the permittivity above is taken away, and so is q times the constant by which the potential at the far atoms differs from that point charge's. The scatter about that constant, to which strain, shifted layers and any carrier held far from the defect also add, goes into the error bar. One thing is added to their method. A host atom whose potential misses the far atoms' median by over 1.5 V, and five times their median miss, has usually changed its charge or its bonds. So it and its nearest neighbours aren't counted among the far atoms.

Each defect's orbitals are measured from the perfect supercell's highest filled level, 1.404 eV, after aligning the two cells' mean potentials. Those well inside its gap, which ends at 0.52 eV on this scale, are listed, with the last filled and first empty ones. That highest level isn't E_v, since the supercell's one k-point misses the true band edges. In the same functional those lie at 0.04 and 0.50 eV on this scale. Atoms are numbered as in each supercell.

An orbital spans 1/Σw² atoms, where w are its shares in the atoms' spheres. The perfect supercell's highest filled and lowest empty orbitals span 3.8 and 4.2. A carrier counts as gone to a band if its orbital spans over 40% as many atoms as that band's, and lies no more than 0.35 eV into the gap from it. If the orbital closely resembles the band's own, twice that depth is allowed. An orbital that spans at most 12 atoms, and is centred within 3.2 Å of the defect, always counts as the defect's own. So does one that is mostly on a single ion, or whose band's edge is itself a level of single ions.

### The defects, one by one

Each energy's error bar adds these in quadrature, in this order: its change with the second sampling of k, the charge times the scatter of the far atoms' potentials, and the energy that the optimiser still expected to gain, or that of the last three steps where a large force was left. The sum goes up to the next 0.01 eV, unless it's within 0.003 eV of the one below, and is never under 0.01 eV. In VASP's lines F is the free energy and E0 the energy without smearing, which is the one used, and the count of steps starts again whenever the program did. Each defect's first charges were guessed from its ions' nominal charges or valence electrons, and go up to three steps towards neutral or just past it. The cheaper defects at least got a further charge where the last had a half-filled level or lost a carrier to a band, and some a second start where two charges had relaxed to different structures. A transition level's error bar is found in the same way, from the difference of its two states' changes with k and from their other parts, over the change of charge.

The nominal charges, +1 for Na, +2 for Ca, +1 for Cu, +2 for Hg, +2 for Pd and −1 for Br, balance the formula and choose the charges and dopants that are tried. They needn't be the ions' real ones.

#### The Na vacancy, on site Na6

##### Charge 0

VASP printed this energy after each step of the relaxation, in eV, and then these last iterations.

```
   1 F= -.99022275E+03 E0= -.99022149E+03  d E =-.251536E-02  mag=     0.9999
   1 F= -.99039028E+03 E0= -.99038997E+03  d E =-.990390E+03  mag=     1.0119
   2 F= -.99041250E+03 E0= -.99041231E+03  d E =-.990412E+03  mag=     1.0009
   3 F= -.99042269E+03 E0= -.99042257E+03  d E =-.990423E+03  mag=     1.0020
   4 F= -.99042834E+03 E0= -.99042824E+03  d E =-.990428E+03  mag=     0.9980
   5 F= -.99042568E+03 E0= -.99042565E+03  d E =-.990426E+03  mag=     0.9975
   6 F= -.99043494E+03 E0= -.99043487E+03  d E =-.990435E+03  mag=     0.9995
   7 F= -.99043525E+03 E0= -.99043517E+03  d E =-.990435E+03  mag=     1.0002
   8 F= -.99043650E+03 E0= -.99043641E+03  d E =-.990436E+03  mag=     1.0005
   9 F= -.99042685E+03 E0= -.99042679E+03  d E =-.990427E+03  mag=     0.9997
  10 F= -.99043823E+03 E0= -.99043817E+03  d E =-.990438E+03  mag=     1.0000
  11 F= -.99043933E+03 E0= -.99043927E+03  d E =-.990439E+03  mag=     1.0001
  12 F= -.99044058E+03 E0= -.99044052E+03  d E =-.990441E+03  mag=     0.9999
  13 F= -.99044122E+03 E0= -.99044117E+03  d E =-.990441E+03  mag=     1.0001
   1 F= -.99044137E+03 E0= -.99044132E+03  d E =-.923132E-04  mag=     1.0000

       N       E                     dE             d eps       ncg     rms          rms(c)
...
DAV:   8    -0.990441503001E+03   -0.26858E-02   -0.29065E-02  1504   0.139E+00    0.387E-01
DAV:   9    -0.990441894456E+03   -0.39145E-03   -0.21456E-02  1256   0.126E+00    0.418E-01
DAV:  10    -0.990441967391E+03   -0.72935E-04   -0.10003E-02  1336   0.861E-01    0.422E-01
DAV:  11    -0.990441276896E+03    0.69050E-03   -0.37365E-03  1256   0.636E-01    0.213E-01
DAV:  12    -0.990441269530E+03    0.73657E-05   -0.12808E-03   832   0.301E-01    0.563E-02
DAV:  13    -0.990441370215E+03   -0.10069E-03   -0.42011E-04   792   0.163E-01
   1 F= -.99044137E+03 E0= -.99044132E+03  d E =-.923132E-04  mag=     1.0000

  free  energy   TOTEN  =      -990.44137022 eV
  energy  without entropy=     -990.44127790  energy(sigma->0) =     -990.44132406
```

It started from PET-MAD's structure, with the bonds round one or two ions bent to hold the extra charge, slightly shaken. In 15 steps F fell by 0.22 eV, E0 ended at −990.4413 eV, and the largest force ended at 0.033 eV/Å. The cell's moment is 1.00 μB. The relaxation and the second sampling of k took 40 min of wall time on 16 CPU cores.

Its atoms are Na 1 to 8, Ca 9, Cu 10 to 18, Br 19 to 54, Pd 55 to 56 and Hg 57 to 62. These are the relaxed atoms nearest to the defect, and any others that moved far or hold much spin, with the moments that VASP found in their spheres.

| Atom | From the defect (Å) | Offset x, y, z (Å) | Moved (Å) | Moment (μB) |
|---|---|---|---|---|
| Br27 | 2.76 | 1.05 −1.55 2.03 | 0.21 | 0.04 |
| Br24 | 2.85 | 0.46 −1.90 −2.07 | 0.06 | 0.00 |
| Br19 | 2.89 | −0.53 1.97 2.05 | 0.11 | 0.00 |
| Br53 | 2.91 | 2.72 1.01 −0.18 | 0.10 | 0.02 |
| Br50 | 2.94 | −2.90 −0.36 −0.30 | 0.10 | 0.00 |
| Br28 | 3.10 | −1.13 1.84 −2.23 | 0.09 | 0.00 |
| Cu18 | 3.62 | 3.27 −0.93 1.25 | 0.16 | 0.17 |
| Hg58 | 3.82 | −1.92 −2.74 −1.85 | 0.23 | 0.00 |
| Hg62 | 3.86 | 1.89 2.98 1.56 | 0.15 | 0.00 |
| Na1 | 4.04 | −1.53 3.74 −0.03 | 0.14 | 0.00 |
| Na2 | 4.21 | −0.11 0.00 −4.21 | 0.07 | 0.00 |
| Pd56 | 4.27 | −3.48 1.02 −2.27 | 0.08 | 0.02 |
| Cu10 | 4.40 | 0.47 −3.87 2.03 | 0.07 | 0.11 |
| Br37 | 4.43 | −2.60 −0.93 3.46 | 0.06 | 0.00 |
| Cu14 | 4.80 | 1.89 −1.26 4.23 | 0.25 | 0.13 |

VASP's levels round the last filled one were these, in eV.

```
 spin component 1
 k-point     1 :       0.2300   -0.2300   -0.3330
  band No.  band energies     occupation
    250       0.7336      1.00000
    251       0.8000      1.00000
    252       0.8360      1.00000
    253       0.8497      1.00000
    254       0.8941      1.00000
    255       1.0055      1.00000
    256       1.8506      0.00000
    257       1.9424      0.00000
    258       2.3003      0.00000
    259       2.5708      0.00000
    260       2.8568      0.00000
    261       3.0042      0.00000
 spin component 2
 k-point     1 :       0.2300   -0.2300   -0.3330
  band No.  band energies     occupation
    249       0.7730      1.00000
    250       0.8325      1.00000
    251       0.9224      1.00000
    252       0.9675      1.00000
    253       1.0319      1.00000
    254       1.1317      0.99903
    255       1.2193      0.00097
    256       1.8687      0.00000
    257       1.9562      0.00000
    258       2.3084      0.00000
    259       2.5771      0.00000
    260       2.8623      0.00000
```

The mean potential at the atoms differs from the perfect cell's so that +0.127 eV is added to each, and the perfect cell's highest filled level, 1.404 eV, is taken away. The shares are from VASP's projections on the atoms.

| Spin | Band | Level (eV) | Filling | Atoms spanned | Largest shares |
|---|---|---|---|---|---|
| up | 255 | −0.27 | 1.00 | 7.2 | Cu15 31%, Pd56 13%, Cu12 10% |
| up | 256 | 0.57 | 0.00 | 4.1 | Pd55 45%, Br20 9%, Br54 8% |
| down | 254 | −0.15 | 1.00 | 8.4 | Cu15 24%, Cu18 20%, Pd56 8% |
| down | 255 | −0.06 | 0.00 | 11.4 | Cu18 18%, Cu14 14%, Cu10 11% |

The orbital that holds the hole, or part of it, spans 11.4 atoms and lies near the valence band's edge, so the hole has gone to the band. From this start the defect doesn't localise that carrier, so this isn't counted as a charge state of its own. The carrier is taken as free, which leaves out any weaker binding.

##### Charge −1

VASP printed this energy after each step of the relaxation, in eV, and then these last iterations.

```
   1 F= -.98900818E+03 E0= -.98900818E+03  d E =-.747355E-12
   1 F= -.98910910E+03 E0= -.98910910E+03  d E =-.989109E+03
   2 F= -.98913740E+03 E0= -.98913740E+03  d E =-.989137E+03
   3 F= -.98914694E+03 E0= -.98914694E+03  d E =-.989147E+03
   4 F= -.98915111E+03 E0= -.98915111E+03  d E =-.989151E+03
   5 F= -.98915416E+03 E0= -.98915416E+03  d E =-.989154E+03
   1 F= -.98915579E+03 E0= -.98915579E+03  d E =-.700225E-19

       N       E                     dE             d eps       ncg     rms          rms(c)
...
DAV:   3    -0.989157298537E+03    0.50081E-01   -0.22118E-01   744   0.291E+00    0.904E-01
DAV:   4    -0.989158677746E+03   -0.13792E-02   -0.12956E-01   848   0.367E+00    0.653E-01
DAV:   5    -0.989156183023E+03    0.24947E-02   -0.35908E-02   832   0.201E+00    0.320E-01
DAV:   6    -0.989156107532E+03    0.75490E-04   -0.68274E-03   712   0.534E-01    0.204E-01
DAV:   7    -0.989155832209E+03    0.27532E-03   -0.35647E-03   696   0.564E-01    0.746E-02
DAV:   8    -0.989155786988E+03    0.45221E-04   -0.55014E-04   392   0.231E-01
   1 F= -.98915579E+03 E0= -.98915579E+03  d E =-.700225E-19

  free  energy   TOTEN  =      -989.15578699 eV
  energy  without entropy=     -989.15578699  energy(sigma->0) =     -989.15578699
```

At this charge every ion could keep its nominal one. It started from the perfect crystal's positions, slightly shaken. In 7 steps F fell by 0.15 eV, E0 ended at −989.1558 eV, and the largest force ended at 0.024 eV/Å. Its electrons are even in number, and this run had no unpaired spins. The relaxation and the second sampling of k took 19 min of wall time on 16 CPU cores.

Its atoms are Na 1 to 8, Ca 9, Cu 10 to 18, Br 19 to 54, Pd 55 to 56 and Hg 57 to 62. These are the relaxed atoms nearest to the defect, and any others that moved far.

| Atom | From the defect (Å) | Offset x, y, z (Å) | Moved (Å) |
|---|---|---|---|
| Br27 | 2.83 | 1.12 −1.51 2.11 | 0.12 |
| Br24 | 2.86 | 0.47 −1.91 −2.08 | 0.06 |
| Br19 | 2.87 | −0.57 1.94 2.03 | 0.08 |
| Br50 | 2.93 | −2.89 −0.39 −0.28 | 0.07 |
| Br53 | 2.94 | 2.75 1.03 −0.21 | 0.09 |
| Br28 | 3.08 | −1.12 1.82 −2.21 | 0.06 |
| Cu18 | 3.63 | 3.30 −0.97 1.16 | 0.07 |
| Hg58 | 3.82 | −1.93 −2.74 −1.85 | 0.23 |
| Hg62 | 3.83 | 1.90 2.92 1.58 | 0.17 |
| Na1 | 4.06 | −1.53 3.76 −0.04 | 0.13 |
| Na2 | 4.21 | −0.11 0.00 −4.21 | 0.07 |
| Pd56 | 4.25 | −3.46 1.00 −2.25 | 0.04 |
| Cu10 | 4.31 | 0.45 −3.79 2.01 | 0.09 |
| Br37 | 4.43 | −2.60 −0.94 3.47 | 0.04 |

VASP's levels round the last filled one were these, in eV.

```
 k-point     1 :       0.2300   -0.2300   -0.3330
  band No.  band energies     occupation
    250       1.0375      2.00000
    251       1.0952      2.00000
    252       1.1498      2.00000
    253       1.2323      2.00000
    254       1.3272      2.00000
    255       1.4194      2.00000
    256       1.9031      0.00000
    257       1.9715      0.00000
    258       2.2841      0.00000
    259       2.5253      0.00000
    260       2.8236      0.00000
    261       2.9444      0.00000
```

The mean potential at the atoms differs from the perfect cell's so that +0.080 eV is added to each, and the perfect cell's highest filled level, 1.404 eV, is taken away. The shares are from VASP's projections on the atoms.

| Band | Level (eV) | Filling | Atoms spanned | Largest shares |
|---|---|---|---|---|
| 255 | 0.09 | 1.00 | 3.1 | Cu18 53%, Cu14 17%, Br27 6% |
| 256 | 0.58 | 0.00 | 4.7 | Pd55 42%, Pd56 11%, Br20 8% |

VASP's potentials at the atoms were these, in eV.

```
       1 -52.4409       2 -52.5342       3 -52.3146       4 -52.3868       5 -52.3920
       6 -52.4330       7 -52.4916       8 -52.5824       9 -52.1068      10 -73.6387
      11 -73.9305      12 -73.7488      13 -73.8556      14 -73.4832      15 -73.6958
      16 -74.4408      17 -74.2395      18 -73.3549      19 -69.0430      20 -68.9446
      21 -69.2435      22 -69.1687      23 -69.5602      24 -68.8963      25 -68.9957
      26 -68.9722      27 -69.0840      28 -68.9984      29 -69.1602      30 -69.3615
      31 -69.4419      32 -69.1283      33 -69.3319      34 -69.1585      35 -69.6234
      36 -68.8939      37 -69.2821      38 -69.3883      39 -68.8893      40 -69.3024
      41 -68.9706      42 -69.4163      43 -68.8560      44 -69.2124      45 -68.9741
      46 -68.9873      47 -68.6977      48 -68.7835      49 -68.9371      50 -68.9211
      51 -68.7263      52 -69.3277      53 -69.1511      54 -69.1609      55 -83.8986
      56 -83.9904      57 -47.3455      58 -47.2020      59 -47.5723      60 -47.4504
      61 -47.4621      62 -47.3046
```

The point-charge model gives +0.177 eV for the images. Beyond 5.95 Å the 34 far atoms' potentials differ from the model's by +0.063 V, with a scatter of 0.051 V. So E_corr = 0.177 − (−1)(0.063) = +0.240 eV.

E_defect − E_perfect = −989.1558 − (−996.5568) = 7.401 eV.

With the second sampling of k the same atoms gave this.

```
   1 F= -.98925067E+03 E0= -.98925067E+03  d E =-.742197E-11
```

There the difference is −989.2507 − (−996.6593) = 7.409 eV. The error bar is √(0.008² + 0.051² + 0.001²), which is rounded to 0.05 eV.

Against the pure elements, with E_F = 0, E_f = 7.401 + (0.240) + (−3.274) + (−1)(0.554) = 3.81 ± 0.05 eV. It becomes 3.81 + (−3.03) = 0.79 eV when fixed by the rival phases.

##### Its transition levels

Only charge −1 counts as a state of its own, so no level is found.

#### The Na interstitial, from void 5

##### Charge +1

VASP printed this energy after each step of the relaxation, in eV, and then these last iterations.

```
   1 F= -.10037704E+04 E0= -.10037704E+04  d E =-.638744E-12
   1 F= -.10038220E+04 E0= -.10038220E+04  d E =-.100382E+04
   2 F= -.10038410E+04 E0= -.10038410E+04  d E =-.100384E+04
   3 F= -.10038510E+04 E0= -.10038510E+04  d E =-.100385E+04
   4 F= -.10038575E+04 E0= -.10038575E+04  d E =-.100386E+04
   5 F= -.10038622E+04 E0= -.10038622E+04  d E =-.100386E+04
   6 F= -.10038653E+04 E0= -.10038653E+04  d E =-.100387E+04
   7 F= -.10038677E+04 E0= -.10038677E+04  d E =-.100387E+04
   8 F= -.10038693E+04 E0= -.10038693E+04  d E =-.100387E+04
   9 F= -.10038693E+04 E0= -.10038693E+04  d E =-.100387E+04
  10 F= -.10038714E+04 E0= -.10038714E+04  d E =-.100387E+04
  11 F= -.10038659E+04 E0= -.10038659E+04  d E =-.100387E+04
  12 F= -.10038726E+04 E0= -.10038726E+04  d E =-.100387E+04
  13 F= -.10038683E+04 E0= -.10038683E+04  d E =-.100387E+04
  14 F= -.10038748E+04 E0= -.10038748E+04  d E =-.100387E+04
  15 F= -.10038663E+04 E0= -.10038663E+04  d E =-.100387E+04
   1 F= -.10038663E+04 E0= -.10038663E+04  d E =-.183189E-47

       N       E                     dE             d eps       ncg     rms          rms(c)
DAV:   1    -0.100386629199E+04   -0.10039E+04   -0.86332E-05   320   0.153E-01    0.230E-02
DAV:   2    -0.100386628468E+04    0.73133E-05   -0.14077E-04   352   0.185E-01    0.156E-02
DAV:   3    -0.100386628307E+04    0.16057E-05   -0.34859E-05   288   0.763E-02    0.379E-03
DAV:   4    -0.100386628408E+04   -0.10039E-05   -0.18584E-05   288   0.144E-02
   1 F= -.10038663E+04 E0= -.10038663E+04  d E =-.183189E-47

  free  energy   TOTEN  =     -1003.86628408 eV
  energy  without entropy=    -1003.86628408  energy(sigma->0) =    -1003.86628408
```

At this charge every ion could keep its nominal one. It started from PET-MAD's structure, slightly shaken. In 17 steps F fell by 0.10 eV, E0 ended at −1003.8663 eV, and the largest force ended at 0.073 eV/Å. Its electrons are even in number, and this run had no unpaired spins. The relaxation and the second sampling of k took 17 min of wall time on 16 CPU cores.

Its atoms are Na 1 to 10, Ca 11, Cu 12 to 20, Br 21 to 56, Pd 57 to 58 and Hg 59 to 64. These are the relaxed atoms nearest to the defect, and any others that moved far.

| Atom | From the defect (Å) | Offset x, y, z (Å) | Moved (Å) |
|---|---|---|---|
| Na10 (the defect's) | 0.00 | 0.00 0.00 0.00 |  |
| Br28 | 2.82 | −2.66 −0.91 0.12 | 0.16 |
| Br31 | 2.85 | 2.74 0.56 −0.55 | 0.22 |
| Br41 | 2.89 | 0.86 −1.74 2.14 | 0.10 |
| Br42 | 2.94 | −0.76 1.73 −2.26 | 0.02 |
| Br33 | 2.97 | −0.52 2.09 2.04 | 0.13 |
| Br38 | 3.04 | 0.42 −2.05 −2.21 | 0.14 |
| Cu17 | 3.15 | 1.43 2.42 −1.42 | 0.99 |
| Hg62 | 3.57 | −2.45 −1.04 −2.38 | 0.19 |
| Na8 | 3.98 | 1.36 −3.74 0.07 | 0.23 |
| Pd58 | 4.01 | 1.81 2.93 2.04 | 0.06 |
| Na3 | 4.16 | −0.16 0.17 4.15 | 0.10 |
| Hg60 | 4.17 | 3.34 −1.01 2.29 | 0.11 |
| Br23 | 4.45 | 1.24 4.27 0.05 | 0.07 |

VASP's levels round the last filled one were these, in eV.

```
 k-point     1 :       0.2300   -0.2300   -0.3330
  band No.  band energies     occupation
    256       1.1954      2.00000
    257       1.2184      2.00000
    258       1.3177      2.00000
    259       1.3624      2.00000
    260       1.4827      2.00000
    261       1.5466      2.00000
    262       2.0458      0.00000
    263       2.1145      0.00000
    264       2.4896      0.00000
    265       2.7123      0.00000
    266       2.9138      0.00000
    267       3.1116      0.00000
```

The mean potential at the atoms differs from the perfect cell's so that −0.078 eV is added to each, and the perfect cell's highest filled level, 1.404 eV, is taken away. The shares are from VASP's projections on the atoms.

| Band | Level (eV) | Filling | Atoms spanned | Largest shares |
|---|---|---|---|---|
| 261 | 0.06 | 1.00 | 3.2 | Cu20 52%, Cu16 19%, Br29 5% |
| 262 | 0.56 | 0.00 | 5.1 | Pd58 38%, Pd57 16%, Br23 7% |

VASP's potentials at the atoms were these, in eV.

```
       1 -52.1803       2 -52.3448       3 -52.1071       4 -52.1387       5 -52.2188
       6 -52.3447       7 -52.0800       8 -52.2298       9 -52.2348      10 -52.3367
      11 -51.8180      12 -73.5051      13 -73.7507      14 -73.5626      15 -73.6480
      16 -73.2999      17 -73.6161      18 -74.2345      19 -73.9869      20 -73.1961
      21 -69.0212      22 -68.7352      23 -69.1557      24 -69.0021      25 -69.3923
      26 -69.0641      27 -69.0056      28 -69.1063      29 -69.1095      30 -69.0380
      31 -69.1426      32 -69.2168      33 -69.2781      34 -68.9038      35 -69.0898
      36 -68.9937      37 -69.3960      38 -68.7041      39 -69.0642      40 -69.1988
      41 -69.0619      42 -69.0926      43 -68.7746      44 -69.3027      45 -68.6570
      46 -68.9851      47 -68.7544      48 -68.9584      49 -68.5006      50 -68.5144
      51 -68.7706      52 -68.9266      53 -68.5238      54 -69.0880      55 -69.0415
      56 -68.9760      57 -83.7529      58 -83.7969      59 -47.1231      60 -47.2033
      61 -47.3603      62 -47.3375      63 -47.2218      64 -47.1004
```

The point-charge model gives +0.177 eV for the images. Beyond 5.95 Å the 35 far atoms' potentials differ from the model's by −0.045 V, with a scatter of 0.044 V. So E_corr = 0.177 − (+1)(−0.045) = +0.223 eV.

E_defect − E_perfect = −1003.8663 − (−996.5568) = −7.309 eV.

With the second sampling of k the same atoms gave this.

```
   1 F= -.10039610E+04 E0= -.10039610E+04  d E =-.130335E-52
```

There the difference is −1003.9610 − (−996.6593) = −7.302 eV. The error bar is √(0.008² + 0.044² + 0.015²), which is rounded to 0.05 eV.

Against the pure elements, with E_F = 0, E_f = −7.309 + (0.223) − (−3.274) + (+1)(0.554) = −3.26 ± 0.05 eV. It becomes −3.26 − (−3.03) = −0.23 eV when fixed by the rival phases.

##### Charge 0

VASP printed this energy after each step of the relaxation, in eV, and then these last iterations.

```
   1 F= -.10014726E+04 E0= -.10014713E+04  d E =-.261647E-02  mag=    -1.0010
   1 F= -.10018445E+04 E0= -.10018395E+04  d E =-.100184E+04  mag=     0.4393
   2 F= -.10019079E+04 E0= -.10019045E+04  d E =-.100191E+04  mag=     0.7349
   3 F= -.10019647E+04 E0= -.10019647E+04  d E =-.100196E+04  mag=     0.9157
   4 F= -.10019846E+04 E0= -.10019846E+04  d E =-.100198E+04  mag=     0.8932
   5 F= -.10019941E+04 E0= -.10019941E+04  d E =-.100199E+04  mag=     0.8828
   6 F= -.10020007E+04 E0= -.10020007E+04  d E =-.100200E+04  mag=     0.8804
   7 F= -.10020063E+04 E0= -.10020063E+04  d E =-.100201E+04  mag=     0.9999
   8 F= -.10020097E+04 E0= -.10020097E+04  d E =-.100201E+04  mag=     0.9994
   9 F= -.10020091E+04 E0= -.10020091E+04  d E =-.100201E+04  mag=     0.9992
  10 F= -.10020133E+04 E0= -.10020133E+04  d E =-.100201E+04  mag=     0.9998
  11 F= -.10020169E+04 E0= -.10020169E+04  d E =-.100202E+04  mag=     1.0003
  12 F= -.10020186E+04 E0= -.10020186E+04  d E =-.100202E+04  mag=     0.9999
   1 F= -.10020197E+04 E0= -.10020197E+04  d E =-.861307E-34  mag=     1.0000

       N       E                     dE             d eps       ncg     rms          rms(c)
...
DAV:   3    -0.100202301633E+04    0.55973E-01   -0.21954E-01  1544   0.320E+00    0.762E-01
DAV:   4    -0.100202115735E+04    0.18590E-02   -0.12120E-01  1760   0.295E+00    0.482E-01
DAV:   5    -0.100202055963E+04    0.59772E-03   -0.28257E-02  1760   0.158E+00    0.310E-01
DAV:   6    -0.100202028868E+04    0.27095E-03   -0.51455E-03  1416   0.562E-01    0.222E-01
DAV:   7    -0.100201982412E+04    0.46456E-03   -0.28640E-03  1344   0.423E-01    0.682E-02
DAV:   8    -0.100201973794E+04    0.86179E-04   -0.62371E-04   864   0.244E-01
   1 F= -.10020197E+04 E0= -.10020197E+04  d E =-.861307E-34  mag=     1.0000

  free  energy   TOTEN  =     -1002.01973794 eV
  energy  without entropy=    -1002.01973794  energy(sigma->0) =    -1002.01973794
```

It has 1 electron more than the nominal charges would give. It started from PET-MAD's structure, with the bonds round one or two ions bent to hold the extra charge, slightly shaken. In 14 steps F fell by 0.55 eV, E0 ended at −1002.0197 eV, and the largest force ended at 0.022 eV/Å. The cell's moment is 1.00 μB. The relaxation and the second sampling of k took 44 min of wall time on 16 CPU cores.

Its atoms are Na 1 to 10, Ca 11, Cu 12 to 20, Br 21 to 56, Pd 57 to 58 and Hg 59 to 64. These are the relaxed atoms nearest to the defect, and any others that moved far or hold much spin, with the moments that VASP found in their spheres.

| Atom | From the defect (Å) | Offset x, y, z (Å) | Moved (Å) | Moment (μB) |
|---|---|---|---|---|
| Na10 (the defect's) | 0.00 | 0.00 0.00 0.00 |  | 0.00 |
| Br28 | 2.80 | −2.71 −0.71 −0.04 | 0.21 | 0.00 |
| Br41 | 2.83 | 0.86 −1.73 2.08 | 0.05 | 0.00 |
| Br31 | 2.86 | 2.75 0.55 −0.59 | 0.10 | 0.00 |
| Br33 | 2.89 | −0.63 2.15 1.83 | 0.10 | 0.06 |
| Br42 | 2.99 | −0.56 1.86 −2.27 | 0.22 | 0.00 |
| Br38 | 3.07 | 0.40 −1.93 −2.36 | 0.15 | 0.00 |
| Cu17 | 3.09 | 1.55 2.55 −0.81 | 0.69 | 0.01 |
| Hg62 | 3.62 | −2.44 −0.87 −2.52 | 0.16 | 0.00 |
| Na8 | 3.89 | 1.36 −3.64 −0.04 | 0.24 | 0.00 |
| Na3 | 3.99 | −0.14 0.32 3.98 | 0.08 | 0.00 |
| Pd58 | 4.02 | 1.80 3.09 1.82 | 0.08 | 0.68 |
| Hg60 | 4.11 | 3.31 −0.78 2.31 | 0.23 | 0.00 |
| Cu15 | 4.51 | 3.70 −0.65 −2.50 | 0.12 | 0.00 |
| Br23 | 4.84 | 1.08 4.72 −0.23 | 0.34 | 0.06 |

VASP's levels round the last filled one were these, in eV.

```
 spin component 1
 k-point     1 :       0.2300   -0.2300   -0.3330
  band No.  band energies     occupation
    257       1.2303      1.00000
    258       1.3145      1.00000
    259       1.3824      1.00000
    260       1.4939      1.00000
    261       1.5227      1.00000
    262       1.6742      1.00000
    263       2.0864      0.00000
    264       2.4259      0.00000
    265       2.6358      0.00000
    266       2.8766      0.00000
    267       3.0759      0.00000
    268       3.1424      0.00000
 spin component 2
 k-point     1 :       0.2300   -0.2300   -0.3330
  band No.  band energies     occupation
    256       1.2164      1.00000
    257       1.2421      1.00000
    258       1.3327      1.00000
    259       1.4166      1.00000
    260       1.5218      1.00000
    261       1.6818      1.00000
    262       2.0946      0.00000
    263       2.4261      0.00000
    264       2.6338      0.00000
    265       2.7915      0.00000
    266       2.9476      0.00000
    267       3.1078      0.00000
```

The mean potential at the atoms differs from the perfect cell's so that −0.110 eV is added to each, and the perfect cell's highest filled level, 1.404 eV, is taken away. The shares are from VASP's projections on the atoms.

| Spin | Band | Level (eV) | Filling | Atoms spanned | Largest shares |
|---|---|---|---|---|---|
| up | 262 | 0.16 | 1.00 | 4.2 | Pd58 45%, Br33 10%, Cu17 8% |
| up | 263 | 0.57 | 0.00 | 3.6 | Pd57 50%, Br22 9%, Br56 9% |
| down | 261 | 0.17 | 1.00 | 4 | Pd58 44%, Cu17 22%, Cu14 6% |
| down | 262 | 0.58 | 0.00 | 3.5 | Pd57 50%, Br22 9%, Br56 9% |

E_defect − E_perfect = −1002.0197 − (−996.5568) = −5.463 eV.

With the second sampling of k the same atoms gave this.

```
   1 F= -.10021090E+04 E0= -.10021090E+04  d E =-.112465E-40  mag=     1.0000
```

There the difference is −1002.1090 − (−996.6593) = −5.450 eV. The error bar is √(0.013² + 0.001²), which is rounded to 0.02 eV.

Against the pure elements, with E_F = 0, E_f = −5.463 − (−3.274) = −2.19 ± 0.02 eV. It becomes −2.19 − (−3.03) = 0.84 eV when fixed by the rival phases.

##### Charge −1

VASP printed this energy after each step of the relaxation, in eV, and then these last iterations.

```
   1 F= -.99900202E+03 E0= -.99899091E+03  d E =-.222157E-01  mag=    -0.0060
   1 F= -.99940590E+03 E0= -.99939542E+03  d E =-.209539E-01  mag=    -0.0257
   1 F= -.99947804E+03 E0= -.99946826E+03  d E =-.195616E-01  mag=    -0.0043
   1 F= -.99950658E+03 E0= -.99949803E+03  d E =-.170910E-01  mag=    -0.0347
   1 F= -.99952124E+03 E0= -.99951256E+03  d E =-.173500E-01  mag=     0.0018
   1 F= -.99953767E+03 E0= -.99952876E+03  d E =-.178073E-01  mag=     0.0026
   1 F= -.99983378E+03 E0= -.99983378E+03  d E =-.407101E-05  mag=     2.0000
   1 F= -.99984408E+03 E0= -.99984407E+03  d E =-.203159E-04  mag=     2.0008
   1 F= -.99988132E+03 E0= -.99988132E+03  d E =-.951282E-05  mag=     2.0000
   1 F= -.99996595E+03 E0= -.99996595E+03  d E =-.488573E-13  mag=     2.0001
   1 F= -.10000105E+04 E0= -.10000105E+04  d E =-.117460E-30  mag=     1.9983
   1 F= -.10000466E+04 E0= -.10000466E+04  d E =-.278249E-31  mag=     2.0015
   1 F= -.10000640E+04 E0= -.10000640E+04  d E =-.450181E-50  mag=     2.0000
   1 F= -.10000712E+04 E0= -.10000712E+04  d E =-.701508E-49  mag=     2.0000
   1 F= -.10000787E+04 E0= -.10000787E+04  d E =-.843954E-48  mag=     2.0000
   1 F= -.10000759E+04 E0= -.10000759E+04  d E =-.114863E-11  mag=     2.0000
   1 F= -.10000832E+04 E0= -.10000832E+04  d E =-.354579E-11  mag=     2.0000

       N       E                     dE             d eps       ncg     rms          rms(c)
...
DAV:   5    -0.100008810704E+04    0.10357E-01   -0.17311E-01  1792   0.351E+00    0.547E-01
DAV:   6    -0.100008689827E+04    0.12088E-02   -0.34587E-02  1576   0.136E+00    0.460E-01
DAV:   7    -0.100008419976E+04    0.26985E-02   -0.12732E-02  1520   0.115E+00    0.184E-01
DAV:   8    -0.100008332166E+04    0.87810E-03   -0.46707E-03  1536   0.451E-01    0.113E-01
DAV:   9    -0.100008327635E+04    0.45313E-04   -0.26293E-03  1344   0.323E-01    0.114E-01
DAV:  10    -0.100008321642E+04    0.59924E-04   -0.61007E-04   952   0.200E-01
   1 F= -.10000832E+04 E0= -.10000832E+04  d E =-.354579E-11  mag=     2.0000

  free  energy   TOTEN  =     -1000.08321642 eV
  energy  without entropy=    -1000.08321642  energy(sigma->0) =    -1000.08321642
```

It started from PET-MAD's structure, with the bonds round one or two ions bent to hold the extra charge, slightly shaken. In 17 steps F fell by 1.08 eV, E0 ended at −1000.0832 eV, and the largest force ended at 0.039 eV/Å. The cell's moment is 2.00 μB. The relaxation and the second sampling of k took 121 min of wall time on 16 CPU cores.

Its atoms are Na 1 to 10, Ca 11, Cu 12 to 20, Br 21 to 56, Pd 57 to 58 and Hg 59 to 64. These are the relaxed atoms nearest to the defect, and any others that moved far or hold much spin, with the moments that VASP found in their spheres.

| Atom | From the defect (Å) | Offset x, y, z (Å) | Moved (Å) | Moment (μB) |
|---|---|---|---|---|
| Na10 (the defect's) | 0.00 | 0.00 0.00 0.00 |  | 0.00 |
| Br28 | 2.80 | −2.72 −0.66 0.02 | 0.19 | 0.00 |
| Br41 | 2.82 | 0.79 −1.70 2.11 | 0.07 | 0.00 |
| Br31 | 2.84 | 2.70 0.68 −0.56 | 0.16 | 0.00 |
| Br33 | 2.92 | −0.66 2.16 1.84 | 0.10 | 0.06 |
| Br42 | 3.01 | −0.62 1.95 −2.21 | 0.21 | 0.00 |
| Br38 | 3.02 | 0.40 −1.89 −2.32 | 0.12 | 0.00 |
| Cu17 | 3.09 | 1.42 2.65 −0.74 | 0.64 | 0.01 |
| Hg62 | 3.59 | −2.49 −0.81 −2.46 | 0.17 | 0.00 |
| Na8 | 3.94 | 1.35 −3.70 0.09 | 0.36 | 0.00 |
| Na3 | 4.03 | −0.16 0.37 4.01 | 0.08 | 0.00 |
| Pd58 | 4.07 | 1.76 3.16 1.87 | 0.09 | 0.69 |
| Hg60 | 4.13 | 3.34 −0.92 2.23 | 0.17 | 0.00 |
| Cu15 | 4.40 | 3.63 −0.65 −2.40 | 0.05 | 0.01 |
| Br23 | 4.95 | 1.02 4.84 −0.13 | 0.41 | 0.06 |
| Br56 | 6.64 | 0.88 5.12 4.13 | 0.33 | 0.06 |
| Pd57 | 6.85 | 4.61 −4.63 2.04 | 0.04 | 0.68 |

VASP's levels round the last filled one were these, in eV.

```
 spin component 1
 k-point     1 :       0.2300   -0.2300   -0.3330
  band No.  band energies     occupation
    258       1.3235      1.00000
    259       1.3565      1.00000
    260       1.4834      1.00000
    261       1.5731      1.00000
    262       1.7111      1.00000
    263       1.8005      1.00000
    264       2.3653      0.00000
    265       2.5621      0.00000
    266       2.8018      0.00000
    267       2.9978      0.00000
    268       3.1038      0.00000
    269       3.2071      0.00000
 spin component 2
 k-point     1 :       0.2300   -0.2300   -0.3330
  band No.  band energies     occupation
    256       1.2934      1.00000
    257       1.3382      1.00000
    258       1.3870      1.00000
    259       1.4788      1.00000
    260       1.5429      1.00000
    261       1.9329      1.00000
    262       2.3610      0.00000
    263       2.5560      0.00000
    264       2.7219      0.00000
    265       2.8729      0.00000
    266       2.9169      0.00000
    267       3.0689      0.00000
```

The mean potential at the atoms differs from the perfect cell's so that −0.144 eV is added to each, and the perfect cell's highest filled level, 1.404 eV, is taken away. The shares are from VASP's projections on the atoms.

| Spin | Band | Level (eV) | Filling | Atoms spanned | Largest shares |
|---|---|---|---|---|---|
| up | 262 | 0.16 | 1.00 | 6.7 | Pd58 32%, Cu17 12%, Cu13 9% |
| up | 263 | 0.25 | 1.00 | 6.8 | Pd57 33%, Cu14 12%, Cu13 8% |
| up | 264 | 0.82 | 0.00 | 15.3 | Hg59 18%, Hg64 12%, Br47 5% |
| down | 261 | 0.38 | 1.00 | 5.7 | Pd57 31%, Pd58 22%, Cu14 12% |
| down | 262 | 0.81 | 0.00 | 15 | Hg59 18%, Hg64 12%, Br25 5% |

The orbital that holds the electron, or part of it, spans 5.7 atoms and lies near the conduction band's edge, so the electron has gone to the band. From this start the defect doesn't localise that carrier, so this isn't counted as a charge state of its own. The carrier is taken as free, which leaves out any weaker binding.

##### Its transition levels

Its lowest states cross where E_F = (−2.19 − (−3.26))/1 = 1.07 eV, from +1 to 0.

#### The Na-on-Ca antisite, on site Ca1

##### Charge 0

VASP printed this energy after each step of the relaxation, in eV, and then these last iterations.

```
   1 F= -.99028163E+03 E0= -.99027910E+03  d E =-.507189E-02  mag=     0.9997
   1 F= -.99045455E+03 E0= -.99045321E+03  d E =-.267815E-02  mag=     1.0000
   1 F= -.99047455E+03 E0= -.99047399E+03  d E =-.113112E-02  mag=     1.0000
   1 F= -.99048525E+03 E0= -.99048500E+03  d E =-.486692E-03  mag=     1.0000
   1 F= -.99049155E+03 E0= -.99049137E+03  d E =-.356093E-03  mag=     1.0000
   1 F= -.99049672E+03 E0= -.99049660E+03  d E =-.243849E-03  mag=     1.0000
   1 F= -.99050116E+03 E0= -.99050103E+03  d E =-.248994E-03  mag=     1.0000
   1 F= -.99050491E+03 E0= -.99050480E+03  d E =-.219242E-03  mag=     1.0000
   1 F= -.99050778E+03 E0= -.99050769E+03  d E =-.189459E-03  mag=     1.0001

       N       E                     dE             d eps       ncg     rms          rms(c)
...
DAV:  14    -0.990507491414E+03    0.37946E-04   -0.39642E-03  1304   0.268E-01    0.478E-01
DAV:  15    -0.990507891149E+03   -0.39973E-03   -0.10158E-03   888   0.361E-01    0.522E-01
DAV:  16    -0.990507990882E+03   -0.99733E-04   -0.30414E-03  1496   0.655E-01    0.436E-01
DAV:  17    -0.990507687018E+03    0.30386E-03   -0.38103E-03  1552   0.572E-01    0.258E-01
DAV:  18    -0.990507817457E+03   -0.13044E-03   -0.14172E-03  1320   0.204E-01    0.174E-01
DAV:  19    -0.990507783802E+03    0.33655E-04   -0.13354E-04   600   0.954E-02
   1 F= -.99050778E+03 E0= -.99050769E+03  d E =-.189459E-03  mag=     1.0001

  free  energy   TOTEN  =      -990.50778380 eV
  energy  without entropy=     -990.50759434  energy(sigma->0) =     -990.50768907
```

It started from PET-MAD's structure, with the bonds round one or two ions bent to hold the extra charge, slightly shaken. In 9 steps F fell by 0.23 eV, E0 ended at −990.5077 eV, and the largest force ended at 0.045 eV/Å. The cell's moment is 1.00 μB. The relaxation and the second sampling of k took 88 min of wall time on 16 CPU cores.

Its atoms are Na 1 to 10, Cu 11 to 19, Br 20 to 55, Pd 56 to 57 and Hg 58 to 63. These are the relaxed atoms nearest to the defect, and any others that moved far or hold much spin, with the moments that VASP found in their spheres.

| Atom | From the defect (Å) | Offset x, y, z (Å) | Moved (Å) | Moment (μB) |
|---|---|---|---|---|
| Na10 (the defect's) | 0.00 | 0.00 0.00 0.00 | 0.04 | 0.00 |
| Br35 | 2.86 | −2.65 −1.00 0.41 | 0.07 | 0.01 |
| Br49 | 2.89 | −1.15 1.65 −2.07 | 0.06 | 0.01 |
| Br52 | 2.90 | −0.27 2.02 2.06 | 0.09 | 0.00 |
| Br45 | 2.92 | 0.48 −1.99 −2.08 | 0.03 | 0.00 |
| Br38 | 2.93 | 2.76 0.77 −0.59 | 0.06 | 0.00 |
| Br48 | 2.96 | 1.03 −1.82 2.09 | 0.05 | 0.00 |
| Hg60 | 3.55 | 2.90 0.84 1.87 | 0.29 | 0.00 |
| Na7 | 3.91 | −1.25 3.70 −0.10 | 0.09 | 0.00 |
| Na9 | 4.00 | 1.56 −3.68 0.03 | 0.08 | 0.00 |
| Na4 | 4.10 | 0.03 0.03 4.10 | 0.04 | 0.00 |
| Hg58 | 4.18 | −2.01 −2.69 −2.48 | 0.13 | 0.00 |
| Na3 | 4.19 | −0.14 −0.01 −4.18 | 0.03 | 0.00 |
| Cu19 | 4.33 | −3.30 0.84 −2.69 | 0.31 | 0.20 |
| Cu15 | 4.59 | −4.56 0.48 0.18 | 0.16 | 0.14 |

VASP's levels round the last filled one were these, in eV.

```
 spin component 1
 k-point     1 :       0.2300   -0.2300   -0.3330
  band No.  band energies     occupation
    252       0.7214      1.00000
    253       0.7776      1.00000
    254       0.8081      1.00000
    255       0.8190      1.00000
    256       0.8725      1.00000
    257       0.9819      1.00000
    258       1.7511      0.00000
    259       1.8319      0.00000
    260       2.3245      0.00000
    261       2.5605      0.00000
    262       2.8297      0.00000
    263       3.0630      0.00000
 spin component 2
 k-point     1 :       0.2300   -0.2300   -0.3330
  band No.  band energies     occupation
    251       0.7625      1.00000
    252       0.8227      1.00000
    253       0.8957      1.00000
    254       0.9437      1.00000
    255       0.9841      1.00000
    256       1.0946      0.99788
    257       1.1755      0.00212
    258       1.7620      0.00000
    259       1.8458      0.00000
    260       2.3316      0.00000
    261       2.5664      0.00000
    262       2.8348      0.00000
```

The mean potential at the atoms differs from the perfect cell's so that +0.107 eV is added to each, and the perfect cell's highest filled level, 1.404 eV, is taken away. The shares are from VASP's projections on the atoms.

| Spin | Band | Level (eV) | Filling | Atoms spanned | Largest shares |
|---|---|---|---|---|---|
| up | 257 | −0.32 | 1.00 | 7.3 | Cu16 30%, Cu13 13%, Pd57 11% |
| up | 258 | 0.45 | 0.00 | 5 | Pd57 39%, Pd56 15%, Br32 8% |
| down | 256 | −0.20 | 1.00 | 9.1 | Cu16 23%, Cu19 18%, Cu13 8% |
| down | 257 | −0.12 | 0.00 | 10.5 | Cu19 21%, Cu15 15%, Cu14 10% |

The orbital that holds the hole, or part of it, spans 10.5 atoms and lies near the valence band's edge, so the hole has gone to the band. From this start the defect doesn't localise that carrier, so this isn't counted as a charge state of its own. The carrier is taken as free, which leaves out any weaker binding.

##### Charge −1

VASP printed this energy after each step of the relaxation, in eV, and then these last iterations.

```
   1 F= -.98910053E+03 E0= -.98910053E+03  d E =-.373536E-19
   1 F= -.98921410E+03 E0= -.98921410E+03  d E =-.989214E+03
   2 F= -.98923559E+03 E0= -.98923559E+03  d E =-.989236E+03
   3 F= -.98924364E+03 E0= -.98924364E+03  d E =-.989244E+03
   4 F= -.98924882E+03 E0= -.98924882E+03  d E =-.989249E+03
   5 F= -.98925076E+03 E0= -.98925076E+03  d E =-.989251E+03
   6 F= -.98925226E+03 E0= -.98925226E+03  d E =-.989252E+03
   7 F= -.98925239E+03 E0= -.98925239E+03  d E =-.989252E+03
   1 F= -.98925285E+03 E0= -.98925285E+03  d E =-.105630E-24

       N       E                     dE             d eps       ncg     rms          rms(c)
...
DAV:   2    -0.989269795205E+03    0.50326E-01   -0.24808E-01   696   0.206E+00    0.114E+00
DAV:   3    -0.989252740690E+03    0.17055E-01   -0.76597E-02   752   0.151E+00    0.527E-01
DAV:   4    -0.989253713704E+03   -0.97301E-03   -0.41672E-02   832   0.195E+00    0.359E-01
DAV:   5    -0.989252974587E+03    0.73912E-03   -0.10741E-02   728   0.125E+00    0.190E-01
DAV:   6    -0.989252945018E+03    0.29569E-04   -0.18643E-03   624   0.275E-01    0.110E-01
DAV:   7    -0.989252847272E+03    0.97746E-04   -0.82162E-04   448   0.325E-01
   1 F= -.98925285E+03 E0= -.98925285E+03  d E =-.105630E-24

  free  energy   TOTEN  =      -989.25284727 eV
  energy  without entropy=     -989.25284727  energy(sigma->0) =     -989.25284727
```

At this charge every ion could keep its nominal one. It started from the perfect crystal's positions, slightly shaken. In 9 steps F fell by 0.15 eV, E0 ended at −989.2528 eV, and the largest force ended at 0.030 eV/Å. Its electrons are even in number, and this run had no unpaired spins. The relaxation and the second sampling of k took 24 min of wall time on 16 CPU cores.

Its atoms are Na 1 to 10, Cu 11 to 19, Br 20 to 55, Pd 56 to 57 and Hg 58 to 63. These are the relaxed atoms nearest to the defect, and any others that moved far.

| Atom | From the defect (Å) | Offset x, y, z (Å) | Moved (Å) |
|---|---|---|---|
| Na10 (the defect's) | 0.00 | 0.00 0.00 0.00 | 0.04 |
| Br35 | 2.87 | −2.64 −1.01 0.48 | 0.06 |
| Br49 | 2.88 | −1.16 1.63 −2.07 | 0.04 |
| Br52 | 2.90 | −0.26 2.03 2.06 | 0.10 |
| Br45 | 2.91 | 0.51 −1.98 −2.08 | 0.04 |
| Br38 | 2.93 | 2.77 0.79 −0.57 | 0.07 |
| Br48 | 2.98 | 1.11 −1.80 2.10 | 0.09 |
| Hg60 | 3.61 | 2.95 0.87 1.90 | 0.23 |
| Na7 | 3.90 | −1.26 3.69 −0.10 | 0.09 |
| Na9 | 4.01 | 1.55 −3.70 0.03 | 0.08 |
| Na4 | 4.10 | 0.04 0.03 4.10 | 0.04 |
| Hg58 | 4.13 | −2.01 −2.64 −2.46 | 0.18 |
| Na3 | 4.16 | −0.13 −0.02 −4.16 | 0.05 |
| Cu19 | 4.40 | −3.23 0.74 −2.89 | 0.10 |

VASP's levels round the last filled one were these, in eV.

```
 k-point     1 :       0.2300   -0.2300   -0.3330
  band No.  band energies     occupation
    252       1.0295      2.00000
    253       1.0533      2.00000
    254       1.1164      2.00000
    255       1.1840      2.00000
    256       1.2869      2.00000
    257       1.3891      2.00000
    258       1.7813      0.00000
    259       1.8590      0.00000
    260       2.2987      0.00000
    261       2.4968      0.00000
    262       2.7796      0.00000
    263       3.0256      0.00000
```

The mean potential at the atoms differs from the perfect cell's so that +0.058 eV is added to each, and the perfect cell's highest filled level, 1.404 eV, is taken away. The shares are from VASP's projections on the atoms.

| Band | Level (eV) | Filling | Atoms spanned | Largest shares |
|---|---|---|---|---|
| 257 | 0.04 | 1.00 | 2.8 | Cu19 56%, Cu15 18%, Br28 5% |
| 258 | 0.44 | 0.00 | 4.7 | Pd57 41%, Pd56 13%, Br22 8% |

VASP's potentials at the atoms were these, in eV.

```
       1 -52.4912       2 -52.5382       3 -52.2658       4 -52.3576       5 -52.3922
       6 -52.7085       7 -52.2367       8 -52.4526       9 -52.4088      10 -52.1007
      11 -73.6927      12 -73.9788      13 -73.7875      14 -73.8118      15 -73.4700
      16 -73.7524      17 -74.3860      18 -74.3264      19 -73.3887      20 -69.2147
      21 -69.0128      22 -69.3548      23 -69.1601      24 -69.5429      25 -69.2655
      26 -69.1977      27 -68.8573      28 -69.3232      29 -69.3266      30 -69.2131
      31 -69.3566      32 -69.4973      33 -69.0212      34 -69.2094      35 -68.8926
      36 -69.6723      37 -68.6605      38 -68.8513      39 -69.4003      40 -68.9344
      41 -69.2935      42 -68.8193      43 -69.4113      44 -68.7620      45 -68.9275
      46 -68.8889      47 -69.0954      48 -68.2871      49 -68.3385      50 -68.9162
      51 -69.1728      52 -68.3271      53 -69.3078      54 -69.2424      55 -69.2109
      56 -83.9695      57 -84.0886      58 -47.3016      59 -47.3555      60 -47.4134
      61 -47.2992      62 -47.3657      63 -47.3483
```

The point-charge model gives +0.177 eV for the images. Beyond 5.95 Å the 33 far atoms' potentials differ from the model's by +0.043 V, with a scatter of 0.048 V. So E_corr = 0.177 − (−1)(0.043) = +0.221 eV.

E_defect − E_perfect = −989.2528 − (−996.5568) = 7.304 eV.

With the second sampling of k the same atoms gave this.

```
   1 F= -.98935175E+03 E0= -.98935175E+03  d E =-.375261E-15
```

There the difference is −989.3518 − (−996.6593) = 7.308 eV. The error bar is √(0.004² + 0.048² + 0.001²), which is rounded to 0.05 eV.

Against the pure elements, with E_F = 0, E_f = 7.304 + (0.221) − (−3.274) + (−6.751) + (−1)(0.554) = 3.49 ± 0.05 eV. It becomes 3.49 − (−3.03) + (−5.71) = 0.81 eV when fixed by the rival phases.

##### Its transition levels

Only charge −1 counts as a state of its own, so no level is found.

#### The Na-on-Cu antisite, on site Cu6

##### Charge 0

VASP printed this energy after each step of the relaxation, in eV, and then these last iterations.

```
   1 F= -.99205567E+03 E0= -.99205567E+03  d E =-.553737E-17
   1 F= -.99216572E+03 E0= -.99216572E+03  d E =-.992166E+03
   2 F= -.99219208E+03 E0= -.99219208E+03  d E =-.992192E+03
   3 F= -.99219928E+03 E0= -.99219928E+03  d E =-.992199E+03
   4 F= -.99220318E+03 E0= -.99220318E+03  d E =-.992203E+03
   5 F= -.99220609E+03 E0= -.99220609E+03  d E =-.992206E+03
   6 F= -.99220757E+03 E0= -.99220757E+03  d E =-.992208E+03
   7 F= -.99220882E+03 E0= -.99220882E+03  d E =-.992209E+03
   8 F= -.99220862E+03 E0= -.99220862E+03  d E =-.992209E+03
   9 F= -.99221112E+03 E0= -.99221112E+03  d E =-.992211E+03
  10 F= -.99221202E+03 E0= -.99221202E+03  d E =-.992212E+03
   1 F= -.99221275E+03 E0= -.99221275E+03  d E =-.125515E-14

       N       E                     dE             d eps       ncg     rms          rms(c)
...
DAV:   3    -0.992215041643E+03    0.20463E-01   -0.13168E-01   704   0.331E+00    0.734E-01
DAV:   4    -0.992212265833E+03    0.27758E-02   -0.66719E-02   784   0.273E+00    0.402E-01
DAV:   5    -0.992212961591E+03   -0.69576E-03   -0.13939E-02   800   0.781E-01    0.194E-01
DAV:   6    -0.992212886190E+03    0.75401E-04   -0.25024E-03   664   0.454E-01    0.138E-01
DAV:   7    -0.992212747516E+03    0.13867E-03   -0.11223E-03   488   0.393E-01    0.508E-02
DAV:   8    -0.992212753224E+03   -0.57081E-05   -0.36533E-04   368   0.121E-01
   1 F= -.99221275E+03 E0= -.99221275E+03  d E =-.125515E-14

  free  energy   TOTEN  =      -992.21275322 eV
  energy  without entropy=     -992.21275322  energy(sigma->0) =     -992.21275322
```

At this charge every ion could keep its nominal one. It started from PET-MAD's structure, slightly shaken. In 12 steps F fell by 0.16 eV, E0 ended at −992.2128 eV, and the largest force ended at 0.031 eV/Å. Its electrons are even in number, and this run had no unpaired spins. The relaxation and the second sampling of k took 20 min of wall time on 16 CPU cores.

Its atoms are Na 1 to 10, Ca 11, Cu 12 to 19, Br 20 to 55, Pd 56 to 57 and Hg 58 to 63. These are the relaxed atoms nearest to the defect, and any others that moved far.

| Atom | From the defect (Å) | Offset x, y, z (Å) | Moved (Å) |
|---|---|---|---|
| Na10 (the defect's) | 0.00 | 0.00 0.00 0.00 | 2.10 |
| Br30 | 2.81 | 2.77 0.18 −0.41 | 0.23 |
| Br41 | 2.88 | −0.92 1.49 −2.28 | 0.10 |
| Br27 | 2.88 | −2.65 −1.11 0.15 | 0.09 |
| Br32 | 2.92 | −0.65 1.87 2.15 | 0.19 |
| Br40 | 2.98 | 0.72 −1.93 2.15 | 0.14 |
| Br37 | 3.16 | 0.34 −2.25 −2.19 | 0.12 |
| Hg61 | 3.61 | −2.47 −1.18 −2.36 | 0.13 |
| Pd57 | 3.80 | 1.70 2.66 2.12 | 0.08 |
| Hg59 | 4.07 | 3.22 −1.14 2.21 | 0.13 |
| Na8 | 4.07 | 1.25 −3.87 0.12 | 0.13 |
| Br22 | 4.12 | 1.13 3.96 0.14 | 0.15 |
| Na3 | 4.23 | −0.27 −0.09 4.22 | 0.11 |
| Cu15 | 4.41 | 3.70 −1.30 −2.01 | 0.37 |

VASP's levels round the last filled one were these, in eV.

```
 k-point     1 :       0.2300   -0.2300   -0.3330
  band No.  band energies     occupation
    251       1.0685      2.00000
    252       1.0964      2.00000
    253       1.1563      2.00000
    254       1.2345      2.00000
    255       1.3270      2.00000
    256       1.3883      2.00000
    257       1.9710      0.00000
    258       2.1122      0.00000
    259       2.3322      0.00000
    260       2.5366      0.00000
    261       2.8380      0.00000
    262       3.0174      0.00000
```

The mean potential at the atoms differs from the perfect cell's so that −0.003 eV is added to each, and the perfect cell's highest filled level, 1.404 eV, is taken away. The shares are from VASP's projections on the atoms.

| Band | Level (eV) | Filling | Atoms spanned | Largest shares |
|---|---|---|---|---|
| 256 | −0.02 | 1.00 | 2.9 | Cu19 56%, Cu16 17%, Br28 5% |
| 257 | 0.56 | 0.00 | 3.7 | Pd56 49%, Br21 9%, Br55 9% |

E_defect − E_perfect = −992.2128 − (−996.5568) = 4.344 eV.

With the second sampling of k the same atoms gave this.

```
   1 F= -.99231635E+03 E0= -.99231635E+03  d E =-.622105E-59
```

There the difference is −992.3164 − (−996.6593) = 4.343 eV. The error bar is √(0.001² + 0.001²), which is rounded to 0.01 eV.

Against the pure elements, with E_F = 0, E_f = 4.344 − (−3.274) + (−10.538) = −2.92 ± 0.01 eV. It becomes −2.92 − (−3.03) + (−0.02) = 0.09 eV when fixed by the rival phases.

##### Its transition levels

Only charge 0 counts as a state of its own, so no level is found.

#### The Na-on-Hg antisite, on site Hg6

##### Charge 0

VASP printed this energy after each step of the relaxation, in eV, and then these last iterations.

```
   1 F= -.95274543E+03 E0= -.95274528E+03  d E =-.294923E-03  mag=     1.0001
   1 F= -.95314670E+03 E0= -.95314660E+03  d E =-.953147E+03  mag=    -1.0101
   2 F= -.95329305E+03 E0= -.95329300E+03  d E =-.953293E+03  mag=    -1.0055
   3 F= -.95336628E+03 E0= -.95336626E+03  d E =-.953366E+03  mag=    -1.0005
   4 F= -.95339650E+03 E0= -.95339649E+03  d E =-.953397E+03  mag=    -0.9986
   5 F= -.95340913E+03 E0= -.95340912E+03  d E =-.953409E+03  mag=    -1.0006
   6 F= -.95341531E+03 E0= -.95341529E+03  d E =-.953415E+03  mag=    -1.0003
   7 F= -.95341811E+03 E0= -.95341809E+03  d E =-.953418E+03  mag=    -0.9990
   8 F= -.95341830E+03 E0= -.95341828E+03  d E =-.953418E+03  mag=    -1.0009
   9 F= -.95342181E+03 E0= -.95342179E+03  d E =-.953422E+03  mag=    -0.9991
  10 F= -.95341549E+03 E0= -.95341547E+03  d E =-.953415E+03  mag=    -0.9993
  11 F= -.95342349E+03 E0= -.95342347E+03  d E =-.953423E+03  mag=    -0.9992
  12 F= -.95342415E+03 E0= -.95342413E+03  d E =-.953424E+03  mag=    -0.9998
  13 F= -.95342524E+03 E0= -.95342522E+03  d E =-.953425E+03  mag=    -1.0004
  14 F= -.95342544E+03 E0= -.95342542E+03  d E =-.953425E+03  mag=    -1.0016
  15 F= -.95342642E+03 E0= -.95342640E+03  d E =-.953426E+03  mag=    -0.9993
   1 F= -.95342663E+03 E0= -.95342661E+03  d E =-.451772E-04  mag=    -1.0000

       N       E                     dE             d eps       ncg     rms          rms(c)
...
DAV:   8    -0.953427714757E+03   -0.75167E-02   -0.61009E-02  1528   0.200E+00    0.581E-01
DAV:   9    -0.953427484880E+03    0.22988E-03   -0.17211E-02  1352   0.137E+00    0.645E-01
DAV:  10    -0.953426456888E+03    0.10280E-02   -0.10549E-02  1256   0.929E-01    0.451E-01
DAV:  11    -0.953426770390E+03   -0.31350E-03   -0.12059E-02  1192   0.615E-01    0.459E-01
DAV:  12    -0.953426539392E+03    0.23100E-03   -0.40486E-03  1232   0.480E-01    0.150E-01
DAV:  13    -0.953426634191E+03   -0.94798E-04   -0.71087E-04   784   0.168E-01
   1 F= -.95342663E+03 E0= -.95342661E+03  d E =-.451772E-04  mag=    -1.0000

  free  energy   TOTEN  =      -953.42663419 eV
  energy  without entropy=     -953.42658901  energy(sigma->0) =     -953.42661160
```

It started from PET-MAD's structure, with the bonds round one or two ions bent to hold the extra charge, slightly shaken. In 17 steps F fell by 0.68 eV, E0 ended at −953.4266 eV, and the largest force ended at 0.028 eV/Å. The cell's moment is −1.00 μB. The relaxation and the second sampling of k took 31 min of wall time on 16 CPU cores.

Its atoms are Na 1 to 10, Ca 11, Cu 12 to 20, Br 21 to 56, Pd 57 to 58 and Hg 59 to 63. These are the relaxed atoms nearest to the defect, and any others that moved far or hold much spin, with the moments that VASP found in their spheres.

| Atom | From the defect (Å) | Offset x, y, z (Å) | Moved (Å) | Moment (μB) |
|---|---|---|---|---|
| Na10 (the defect's) | 0.00 | 0.00 0.00 0.00 | 0.14 | 0.00 |
| Br54 | 2.77 | 2.52 1.00 0.55 | 0.18 | −0.02 |
| Br55 | 2.82 | 0.71 −2.08 −1.77 | 0.08 | −0.01 |
| Br47 | 2.82 | −0.92 1.79 −1.98 | 0.19 | 0.00 |
| Br21 | 2.84 | −2.59 −1.08 0.47 | 0.09 | −0.01 |
| Br44 | 3.09 | −0.80 1.74 2.42 | 0.21 | −0.01 |
| Cu19 | 3.20 | −1.68 −0.57 2.66 | 0.37 | −0.08 |
| Br40 | 3.42 | 0.53 −1.86 2.82 | 0.21 | −0.02 |
| Na1 | 3.91 | −3.52 0.69 −1.56 | 0.12 | 0.00 |
| Na6 | 3.98 | −2.05 −3.02 −1.58 | 0.09 | 0.00 |
| Hg59 | 4.00 | −1.59 3.67 −0.23 | 0.30 | 0.00 |
| Na7 | 4.21 | 3.31 −1.00 2.40 | 0.08 | 0.00 |
| Cu20 | 4.22 | 1.30 −4.00 −0.31 | 0.17 | −0.13 |
| Cu15 | 4.26 | 0.28 0.11 4.25 | 0.18 | −0.11 |
| Cu14 | 4.56 | 4.01 1.86 −1.09 | 0.30 | −0.14 |
| Cu16 | 5.07 | 0.02 −4.27 2.73 | 0.17 | −0.10 |

VASP's levels round the last filled one were these, in eV.

```
 spin component 1
 k-point     1 :       0.2300   -0.2300   -0.3330
  band No.  band energies     occupation
    250       0.8798      1.00000
    251       0.9545      1.00000
    252       1.0040      1.00000
    253       1.0374      1.00000
    254       1.1777      1.00000
    255       1.2235      0.99955
    256       1.3175      0.00045
    257       1.7872      0.00000
    258       1.9025      0.00000
    259       2.4720      0.00000
    260       2.8300      0.00000
    261       3.0362      0.00000
 spin component 2
 k-point     1 :       0.2300   -0.2300   -0.3330
  band No.  band energies     occupation
    251       0.8372      1.00000
    252       0.8925      1.00000
    253       0.9316      1.00000
    254       0.9603      1.00000
    255       0.9954      1.00000
    256       1.0625      1.00000
    257       1.7726      0.00000
    258       1.8795      0.00000
    259       2.4659      0.00000
    260       2.8255      0.00000
    261       3.0347      0.00000
    262       3.1117      0.00000
```

The mean potential at the atoms differs from the perfect cell's so that +0.053 eV is added to each, and the perfect cell's highest filled level, 1.404 eV, is taken away. The shares are from VASP's projections on the atoms.

| Spin | Band | Level (eV) | Filling | Atoms spanned | Largest shares |
|---|---|---|---|---|---|
| up | 255 | −0.13 | 1.00 | 7.5 | Cu20 30%, Cu14 16%, Cu16 6% |
| up | 256 | −0.03 | 0.00 | 12.2 | Cu14 14%, Cu20 13%, Cu15 11% |
| down | 256 | −0.29 | 1.00 | 10.1 | Cu17 24%, Cu14 10%, Pd58 9% |
| down | 257 | 0.42 | 0.00 | 4.7 | Pd58 41%, Pd57 13%, Br33 8% |

The orbital that holds the hole, or part of it, spans 12.2 atoms and lies near the valence band's edge, so the hole has gone to the band. From this start the defect doesn't localise that carrier, so this isn't counted as a charge state of its own. The carrier is taken as free, which leaves out any weaker binding.

##### Charge −1

VASP printed this energy after each step of the relaxation, in eV, and then these last iterations.

```
   1 F= -.95177433E+03 E0= -.95177433E+03  d E =-.587088E-40
   1 F= -.95194372E+03 E0= -.95194372E+03  d E =-.951944E+03
   2 F= -.95199394E+03 E0= -.95199394E+03  d E =-.951994E+03
   3 F= -.95201285E+03 E0= -.95201285E+03  d E =-.952013E+03
   4 F= -.95198107E+03 E0= -.95198107E+03  d E =-.951981E+03
   5 F= -.95202589E+03 E0= -.95202589E+03  d E =-.952026E+03
   6 F= -.95203045E+03 E0= -.95203045E+03  d E =-.952030E+03
   7 F= -.95203421E+03 E0= -.95203421E+03  d E =-.952034E+03
   8 F= -.95203672E+03 E0= -.95203672E+03  d E =-.952037E+03
   9 F= -.95203787E+03 E0= -.95203787E+03  d E =-.952038E+03
  10 F= -.95204024E+03 E0= -.95204024E+03  d E =-.952040E+03
   1 F= -.95204089E+03 E0= -.95204089E+03  d E =-.561172E-36

       N       E                     dE             d eps       ncg     rms          rms(c)
...
DAV:   3    -0.952042819335E+03    0.31556E-01   -0.15913E-01   712   0.295E+00    0.785E-01
DAV:   4    -0.952042443884E+03    0.37545E-03   -0.89801E-02   832   0.317E+00    0.552E-01
DAV:   5    -0.952040977814E+03    0.14661E-02   -0.22187E-02   760   0.146E+00    0.236E-01
DAV:   6    -0.952041086242E+03   -0.10843E-03   -0.52047E-03   688   0.535E-01    0.177E-01
DAV:   7    -0.952040888575E+03    0.19767E-03   -0.20056E-03   624   0.467E-01    0.640E-02
DAV:   8    -0.952040885980E+03    0.25947E-05   -0.44027E-04   376   0.178E-01
   1 F= -.95204089E+03 E0= -.95204089E+03  d E =-.561172E-36

  free  energy   TOTEN  =      -952.04088598 eV
  energy  without entropy=     -952.04088598  energy(sigma->0) =     -952.04088598
```

At this charge every ion could keep its nominal one. It started from the perfect crystal's positions, slightly shaken. In 12 steps F fell by 0.27 eV, E0 ended at −952.0409 eV, and the largest force ended at 0.028 eV/Å. Its electrons are even in number, and this run had no unpaired spins. The relaxation and the second sampling of k took 11 min of wall time on 16 CPU cores.

Its atoms are Na 1 to 10, Ca 11, Cu 12 to 20, Br 21 to 56, Pd 57 to 58 and Hg 59 to 63. These are the relaxed atoms nearest to the defect, and any others that moved far.

| Atom | From the defect (Å) | Offset x, y, z (Å) | Moved (Å) |
|---|---|---|---|
| Na10 (the defect's) | 0.00 | 0.00 0.00 0.00 | 0.11 |
| Br54 | 2.74 | 2.51 0.96 0.53 | 0.15 |
| Br21 | 2.82 | −2.58 −1.06 0.42 | 0.09 |
| Br47 | 2.82 | −0.88 1.82 −1.97 | 0.13 |
| Br55 | 2.83 | 0.74 −2.04 −1.82 | 0.07 |
| Br44 | 3.11 | −0.82 1.75 2.44 | 0.16 |
| Cu19 | 3.16 | −1.65 −0.62 2.62 | 0.36 |
| Br40 | 3.45 | 0.54 −1.87 2.85 | 0.14 |
| Na1 | 3.94 | −3.52 0.76 −1.60 | 0.09 |
| Na6 | 3.97 | −2.00 −3.04 −1.58 | 0.07 |
| Hg59 | 4.00 | −1.57 3.67 −0.16 | 0.24 |
| Na7 | 4.17 | 3.28 −1.04 2.37 | 0.05 |
| Na9 | 4.26 | 1.94 2.85 2.51 | 0.05 |
| Cu20 | 4.27 | 1.31 −4.03 −0.48 | 0.06 |

VASP's levels round the last filled one were these, in eV.

```
 k-point     1 :       0.2300   -0.2300   -0.3330
  band No.  band energies     occupation
    251       1.1481      2.00000
    252       1.2269      2.00000
    253       1.2676      2.00000
    254       1.3271      2.00000
    255       1.4069      2.00000
    256       1.4395      2.00000
    257       1.8176      0.00000
    258       1.9513      0.00000
    259       2.4108      0.00000
    260       2.7731      0.00000
    261       2.9739      0.00000
    262       3.0830      0.00000
```

The mean potential at the atoms differs from the perfect cell's so that +0.005 eV is added to each, and the perfect cell's highest filled level, 1.404 eV, is taken away. The shares are from VASP's projections on the atoms.

| Band | Level (eV) | Filling | Atoms spanned | Largest shares |
|---|---|---|---|---|
| 256 | 0.04 | 1.00 | 5.2 | Cu20 39%, Cu16 14%, Cu12 7% |
| 257 | 0.42 | 0.00 | 3.8 | Pd58 48%, Br33 9%, Br23 9% |

VASP's potentials at the atoms were these, in eV.

```
       1 -52.2752       2 -52.5943       3 -52.3354       4 -52.4324       5 -52.4461
       6 -52.5089       7 -52.2458       8 -52.4319       9 -52.3709      10 -52.0863
      11 -52.0201      12 -73.6303      13 -73.8778      14 -73.5060      15 -73.7769
      16 -73.4475      17 -73.7515      18 -74.3325      19 -73.5602      20 -73.2835
      21 -68.2907      22 -68.9382      23 -69.3118      24 -69.1419      25 -69.4158
      26 -69.1781      27 -69.1439      28 -68.9724      29 -69.2239      30 -69.2578
      31 -69.2093      32 -69.3263      33 -69.4965      34 -69.1072      35 -69.2249
      36 -69.0911      37 -69.5040      38 -68.9530      39 -69.2364      40 -69.2790
      41 -68.8908      42 -69.3069      43 -68.8579      44 -69.3307      45 -68.7849
      46 -69.0461      47 -68.5115      48 -69.0002      49 -68.6534      50 -68.7161
      51 -68.8241      52 -69.1306      53 -68.7081      54 -68.3781      55 -68.7993
      56 -69.0965      57 -83.8747      58 -84.0391      59 -47.1933      60 -47.2874
      61 -47.5305      62 -47.4305      63 -47.4020
```

The point-charge model gives +0.177 eV for the images. Beyond 5.95 Å the 33 far atoms' potentials differ from the model's by +0.036 V, with a scatter of 0.035 V. So E_corr = 0.177 − (−1)(0.036) = +0.213 eV.

E_defect − E_perfect = −952.0409 − (−996.5568) = 44.516 eV.

With the second sampling of k the same atoms gave this.

```
   1 F= -.95213113E+03 E0= -.95213113E+03  d E =-.713173E-33
```

There the difference is −952.1311 − (−996.6593) = 44.528 eV. The error bar is √(0.012² + 0.035² + 0.001²), which is rounded to 0.04 eV.

Against the pure elements, with E_F = 0, E_f = 44.516 + (0.213) − (−3.274) + (−49.055) + (−1)(0.554) = −1.61 ± 0.04 eV. It becomes −1.61 − (−3.03) + (−0.40) = 1.02 eV when fixed by the rival phases.

##### Its transition levels

Only charge −1 counts as a state of its own, so no level is found.

#### The Na-on-Pd antisite, on site Pd1

##### Charge 0

VASP printed this energy after each step of the relaxation, in eV, and then these last iterations.

```
   1 F= -.97806393E+03 E0= -.97806151E+03  d E =-.484032E-02  mag=     0.9999
   1 F= -.97961576E+03 E0= -.97961337E+03  d E =-.478872E-02  mag=     1.0000
   1 F= -.97985057E+03 E0= -.97984801E+03  d E =-.512812E-02  mag=     0.9986
   1 F= -.97996799E+03 E0= -.97996514E+03  d E =-.569987E-02  mag=     0.9998
   1 F= -.98000882E+03 E0= -.98000570E+03  d E =-.624364E-02  mag=     1.0001
   1 F= -.98002545E+03 E0= -.98002220E+03  d E =-.650144E-02  mag=     1.0000
   1 F= -.98003341E+03 E0= -.98002988E+03  d E =-.706813E-02  mag=     1.0000
   1 F= -.98003753E+03 E0= -.98003364E+03  d E =-.777647E-02  mag=     1.0000

       N       E                     dE             d eps       ncg     rms          rms(c)
...
DAV:  11    -0.980037746844E+03   -0.14751E-02   -0.17490E-02  1392   0.144E+00    0.896E-01
DAV:  12    -0.980037423278E+03    0.32357E-03   -0.63374E-03  1360   0.672E-01    0.734E-01
DAV:  13    -0.980037294960E+03    0.12832E-03   -0.31081E-03  1208   0.575E-01    0.819E-01
DAV:  14    -0.980036296518E+03    0.99844E-03   -0.25878E-03  1176   0.650E-01    0.274E-01
DAV:  15    -0.980037524520E+03   -0.12280E-02   -0.16976E-03  1104   0.323E-01    0.323E-01
DAV:  16    -0.980037531159E+03   -0.66391E-05   -0.86491E-04   960   0.269E-01
   1 F= -.98003753E+03 E0= -.98003364E+03  d E =-.777647E-02  mag=     1.0000

  free  energy   TOTEN  =      -980.03753116 eV
  energy  without entropy=     -980.02975468  energy(sigma->0) =     -980.03364292
```

It started from PET-MAD's structure, with the bonds round one or two ions bent to hold the extra charge, slightly shaken. In 8 steps F fell by 1.97 eV, E0 ended at −980.0336 eV, and the largest force ended at 0.045 eV/Å. The cell's moment is 1.00 μB. The relaxation and the second sampling of k took 120 min of wall time on 16 CPU cores.

Its atoms are Na 1 to 10, Ca 11, Cu 12 to 20, Br 21 to 56, Pd 57 and Hg 58 to 63. These are the relaxed atoms nearest to the defect, and any others that moved far or hold much spin, with the moments that VASP found in their spheres.

| Atom | From the defect (Å) | Offset x, y, z (Å) | Moved (Å) | Moment (μB) |
|---|---|---|---|---|
| Na10 (the defect's) | 0.00 | 0.00 0.00 0.00 | 0.26 | 0.00 |
| Br22 | 2.75 | 2.54 1.03 0.09 | 0.37 | 0.00 |
| Br37 | 2.90 | −2.80 −0.63 0.37 | 0.28 | 0.01 |
| Br27 | 2.92 | −0.72 1.98 −2.03 | 0.42 | 0.01 |
| Cu14 | 2.92 | −1.55 −0.24 2.47 | 0.53 | 0.14 |
| Br23 | 2.94 | 0.67 −2.18 −1.87 | 0.12 | 0.01 |
| Br56 | 2.95 | 0.35 −1.68 2.39 | 0.44 | 0.04 |
| Br48 | 3.26 | −0.76 2.07 2.40 | 0.69 | 0.02 |
| Pd57 | 3.80 | 1.20 −3.61 0.11 | 0.08 | 0.05 |
| Na1 | 3.80 | 3.01 −0.74 2.20 | 0.09 | 0.00 |
| Na4 | 3.86 | 3.26 −0.77 −1.93 | 0.12 | 0.00 |
| Na5 | 4.02 | 2.00 2.98 −1.81 | 0.10 | 0.00 |
| Na8 | 4.10 | −3.42 1.31 −1.85 | 0.10 | 0.00 |
| Cu13 | 4.23 | −2.96 −3.00 0.25 | 0.14 | 0.04 |
| Cu17 | 5.12 | 0.22 −4.56 −2.33 | 0.33 | 0.07 |
| Cu15 | 5.41 | −1.07 3.67 −3.83 | 0.57 | 0.15 |
| Cu20 | 7.74 | −3.97 −5.64 3.50 | 0.17 | 0.14 |

These pairs are much closer than any of their kind in the perfect crystal: Cu–Na at 2.92 Å.

VASP's levels round the last filled one were these, in eV.

```
 spin component 1
 k-point     1 :       0.2300   -0.2300   -0.3330
  band No.  band energies     occupation
    252       0.7354      1.00000
    253       0.7789      1.00000
    254       0.8632      1.00000
    255       0.9116      1.00000
    256       0.9250      1.00000
    257       0.9625      1.00000
    258       1.6471      0.00000
    259       2.2864      0.00000
    260       2.5375      0.00000
    261       2.7575      0.00000
    262       3.0065      0.00000
    263       3.0499      0.00000
 spin component 2
 k-point     1 :       0.2300   -0.2300   -0.3330
  band No.  band energies     occupation
    251       0.8083      1.00000
    252       0.8386      1.00000
    253       0.9045      1.00000
    254       0.9849      1.00000
    255       1.0818      1.00000
    256       1.1719      0.80589
    257       1.1963      0.19411
    258       1.6752      0.00000
    259       2.2930      0.00000
    260       2.5417      0.00000
    261       2.7625      0.00000
    262       3.0080      0.00000
```

The mean potential at the atoms differs from the perfect cell's so that +0.070 eV is added to each, and the perfect cell's highest filled level, 1.404 eV, is taken away. The shares are from VASP's projections on the atoms.

| Spin | Band | Level (eV) | Filling | Atoms spanned | Largest shares |
|---|---|---|---|---|---|
| up | 257 | −0.37 | 1.00 | 7.9 | Cu12 28%, Cu16 14%, Cu18 10% |
| up | 258 | 0.31 | 0.00 | 3.3 | Pd57 51%, Br33 10%, Br23 10% |
| down | 256 | −0.16 | 0.81 | 10.8 | Cu20 17%, Cu15 15%, Cu14 13% |
| down | 257 | −0.14 | 0.19 | 10.8 | Cu15 16%, Cu14 16%, Cu20 14% |
| down | 258 | 0.34 | 0.00 | 3.4 | Pd57 51%, Br33 10%, Br23 10% |

The orbital that holds the hole, or part of it, spans 10.8 atoms and lies near the valence band's edge, so the hole has gone to the band. From this start the defect doesn't localise that carrier, so this isn't counted as a charge state of its own. The carrier is taken as free, which leaves out any weaker binding.

##### Charge −1

VASP printed this energy after each step of the relaxation, in eV, and then these last iterations.

```
   1 F= -.97745341E+03 E0= -.97745341E+03  d E =-.137147E-60
   1 F= -.97835104E+03 E0= -.97835104E+03  d E =-.978351E+03
   2 F= -.97856730E+03 E0= -.97856730E+03  d E =-.978567E+03
   3 F= -.97862586E+03 E0= -.97862586E+03  d E =-.978626E+03
   4 F= -.97864614E+03 E0= -.97864614E+03  d E =-.978646E+03
   5 F= -.97866423E+03 E0= -.97866423E+03  d E =-.978664E+03
   6 F= -.97867831E+03 E0= -.97867831E+03  d E =-.978678E+03
   7 F= -.97870118E+03 E0= -.97870118E+03  d E =-.978701E+03
   8 F= -.97872721E+03 E0= -.97872721E+03  d E =-.978727E+03
   9 F= -.97874060E+03 E0= -.97874060E+03  d E =-.978741E+03
  10 F= -.97874848E+03 E0= -.97874848E+03  d E =-.978748E+03
  11 F= -.97875208E+03 E0= -.97875208E+03  d E =-.978752E+03
  12 F= -.97875664E+03 E0= -.97875664E+03  d E =-.978757E+03
  13 F= -.97875769E+03 E0= -.97875769E+03  d E =-.978758E+03
  14 F= -.97875878E+03 E0= -.97875878E+03  d E =-.978759E+03
   1 F= -.97875934E+03 E0= -.97875934E+03  d E =-.351182E-16

       N       E                     dE             d eps       ncg     rms          rms(c)
...
DAV:   3    -0.978763894146E+03    0.45136E-01   -0.19763E-01   784   0.293E+00    0.881E-01
DAV:   4    -0.978762289772E+03    0.16044E-02   -0.12420E-01   784   0.325E+00    0.675E-01
DAV:   5    -0.978759527253E+03    0.27625E-02   -0.31995E-02   784   0.166E+00    0.266E-01
DAV:   6    -0.978759740573E+03   -0.21332E-03   -0.86191E-03   688   0.646E-01    0.213E-01
DAV:   7    -0.978759371949E+03    0.36862E-03   -0.29624E-03   656   0.543E-01    0.832E-02
DAV:   8    -0.978759337569E+03    0.34380E-04   -0.67657E-04   424   0.186E-01
   1 F= -.97875934E+03 E0= -.97875934E+03  d E =-.351182E-16

  free  energy   TOTEN  =      -978.75933757 eV
  energy  without entropy=     -978.75933757  energy(sigma->0) =     -978.75933757
```

At this charge every ion could keep its nominal one. It started from the perfect crystal's positions, slightly shaken. In 16 steps F fell by 1.31 eV, E0 ended at −978.7593 eV, and the largest force ended at 0.031 eV/Å. Its electrons are even in number, and this run had no unpaired spins. The relaxation and the second sampling of k took 19 min of wall time on 16 CPU cores.

Its atoms are Na 1 to 10, Ca 11, Cu 12 to 20, Br 21 to 56, Pd 57 and Hg 58 to 63. These are the relaxed atoms nearest to the defect, and any others that moved far.

| Atom | From the defect (Å) | Offset x, y, z (Å) | Moved (Å) |
|---|---|---|---|
| Na10 (the defect's) | 0.00 | 0.00 0.00 0.00 | 0.28 |
| Br22 | 2.75 | 2.54 1.05 0.08 | 0.38 |
| Br37 | 2.87 | −2.78 −0.62 0.32 | 0.25 |
| Cu14 | 2.92 | −1.57 −0.19 2.45 | 0.52 |
| Br56 | 2.93 | 0.34 −1.63 2.41 | 0.45 |
| Br27 | 2.94 | −0.71 2.01 −2.03 | 0.41 |
| Br23 | 2.95 | 0.66 −2.17 −1.88 | 0.10 |
| Br48 | 3.32 | −0.84 2.17 2.37 | 0.63 |
| Pd57 | 3.80 | 1.20 −3.60 0.09 | 0.06 |
| Na1 | 3.80 | 3.01 −0.74 2.20 | 0.07 |
| Na4 | 3.83 | 3.20 −0.76 −1.96 | 0.07 |
| Na5 | 4.04 | 1.99 3.01 −1.83 | 0.10 |
| Na8 | 4.08 | −3.41 1.27 −1.86 | 0.16 |
| Cu13 | 4.23 | −2.98 −2.99 0.23 | 0.16 |
| Cu12 | 4.99 | 0.72 2.88 4.01 | 0.31 |
| Cu17 | 5.13 | 0.13 −4.58 −2.31 | 0.41 |
| Cu15 | 5.47 | −1.06 3.72 −3.87 | 0.54 |

These pairs are much closer than any of their kind in the perfect crystal: Cu–Na at 2.92 Å.

VASP's levels round the last filled one were these, in eV.

```
 k-point     1 :       0.2300   -0.2300   -0.3330
  band No.  band energies     occupation
    252       1.0673      2.00000
    253       1.1306      2.00000
    254       1.2282      2.00000
    255       1.3057      2.00000
    256       1.3560      2.00000
    257       1.3793      2.00000
    258       1.7275      0.00000
    259       2.2709      0.00000
    260       2.5366      0.00000
    261       2.7352      0.00000
    262       2.9441      0.00000
    263       3.0377      0.00000
```

The mean potential at the atoms differs from the perfect cell's so that +0.023 eV is added to each, and the perfect cell's highest filled level, 1.404 eV, is taken away. The shares are from VASP's projections on the atoms.

| Band | Level (eV) | Filling | Atoms spanned | Largest shares |
|---|---|---|---|---|
| 257 | 0.00 | 1.00 | 7 | Cu15 25%, Cu20 24%, Cu16 9% |
| 258 | 0.35 | 0.00 | 3.4 | Pd57 51%, Br33 9%, Br23 9% |

VASP's potentials at the atoms were these, in eV.

```
       1 -52.2045       2 -52.5569       3 -52.4064       4 -52.2624       5 -52.2567
       6 -52.6237       7 -52.3867       8 -52.3581       9 -52.5160      10 -52.1218
      11 -52.0873      12 -73.6764      13 -73.8661      14 -73.4152      15 -73.4611
      16 -73.5798      17 -73.7510      18 -74.4404      19 -74.2060      20 -73.4224
      21 -69.1751      22 -67.7836      23 -69.3337      24 -69.1048      25 -69.4652
      26 -69.0936      27 -68.7367      28 -68.9418      29 -69.3249      30 -69.2611
      31 -68.9474      32 -69.3571      33 -69.7303      34 -69.1557      35 -69.2748
      36 -69.1922      37 -68.7696      38 -68.8964      39 -69.3202      40 -69.4581
      41 -68.8004      42 -69.3307      43 -68.9580      44 -69.3075      45 -68.7911
      46 -69.1592      47 -68.9923      48 -68.9406      49 -68.6899      50 -68.7976
      51 -68.9610      52 -69.1571      53 -68.6976      54 -69.3895      55 -69.2700
      56 -68.0807      57 -83.9959      58 -47.3355      59 -47.1894      60 -47.5716
      61 -47.4468      62 -47.4203      63 -47.3463
```

The point-charge model gives +0.177 eV for the images. Beyond 5.95 Å the 36 far atoms' potentials differ from the model's by +0.040 V, with a scatter of 0.067 V. So E_corr = 0.177 − (−1)(0.040) = +0.217 eV.

E_defect − E_perfect = −978.7593 − (−996.5568) = 17.797 eV.

With the second sampling of k the same atoms gave this.

```
   1 F= -.97885655E+03 E0= -.97885655E+03  d E =-.455225E-17
```

There the difference is −978.8565 − (−996.6593) = 17.803 eV. The error bar is √(0.005² + 0.067² + 0.001²), which is rounded to 0.07 eV.

Against the pure elements, with E_F = 0, E_f = 17.797 + (0.217) − (−3.274) + (−22.691) + (−1)(0.554) = −1.96 ± 0.07 eV. It becomes −1.96 − (−3.03) + (−0.05) = 1.02 eV when fixed by the rival phases.

##### Its transition levels

Only charge −1 counts as a state of its own, so no level is found.

#### The Ca vacancy, on site Ca1

##### Charge 0

VASP printed this energy after each step of the relaxation, in eV, and then these last iterations.

```
   1 F= -.98318574E+03 E0= -.98318529E+03  d E =-.903143E-03  mag=     2.0022
   1 F= -.98360113E+03 E0= -.98360109E+03  d E =-.790555E-04  mag=     2.0000
   1 F= -.98366118E+03 E0= -.98366118E+03  d E =-.158573E-04  mag=     2.0021
   1 F= -.98369573E+03 E0= -.98369573E+03  d E =-.421544E-05  mag=     1.9992
   1 F= -.98371667E+03 E0= -.98371666E+03  d E =-.186420E-05  mag=     2.0138
   1 F= -.98373431E+03 E0= -.98373431E+03  d E =-.641247E-06  mag=     2.0034
   1 F= -.98374469E+03 E0= -.98374469E+03  d E =-.127465E-05  mag=     2.0094
   1 F= -.98375849E+03 E0= -.98375849E+03  d E =-.214367E-05  mag=     1.9774
   1 F= -.98358526E+03 E0= -.98358043E+03  d E =-.966580E-02  mag=     0.0034
   1 F= -.98360151E+03 E0= -.98359723E+03  d E =-.856022E-02  mag=    -0.0008
   1 F= -.98362255E+03 E0= -.98362077E+03  d E =-.355215E-02  mag=     0.0406
   1 F= -.98363770E+03 E0= -.98363659E+03  d E =-.221257E-02  mag=    -0.0152
   1 F= -.98365548E+03 E0= -.98365520E+03  d E =-.542184E-03  mag=    -0.0089
   1 F= -.98367008E+03 E0= -.98366965E+03  d E =-.863648E-03  mag=     0.0091
   1 F= -.98377404E+03 E0= -.98377316E+03  d E =-.176523E-02  mag=    -0.0336
   1 F= -.98368024E+03 E0= -.98367943E+03  d E =-.163047E-02  mag=     0.0056
   1 F= -.98381043E+03 E0= -.98381043E+03  d E =-.537000E-05  mag=    -0.0000
   1 F= -.98381817E+03 E0= -.98381817E+03  d E =-.616631E-05  mag=     0.0003
   1 F= -.98382299E+03 E0= -.98382296E+03  d E =-.558832E-04  mag=     0.0216

       N       E                     dE             d eps       ncg     rms          rms(c)
...
DAV:  13    -0.983816230068E+03    0.34166E-02   -0.37726E-03  1288   0.357E-01    0.205E+00
DAV:  14    -0.983817821014E+03   -0.15909E-02   -0.10305E-02  1424   0.114E+00    0.163E+00
DAV:  15    -0.983820528244E+03   -0.27072E-02   -0.20707E-02  1576   0.159E+00    0.104E+00
DAV:  16    -0.983821703946E+03   -0.11757E-02   -0.14981E-02  1448   0.113E+00    0.530E-01
DAV:  17    -0.983822954690E+03   -0.12507E-02   -0.31593E-03  1352   0.279E-01    0.521E-01
DAV:  18    -0.983822989500E+03   -0.34810E-04   -0.74763E-04   736   0.265E-01
   1 F= -.98382299E+03 E0= -.98382296E+03  d E =-.558832E-04  mag=     0.0216

  free  energy   TOTEN  =      -983.82298950 eV
  energy  without entropy=     -983.82293362  energy(sigma->0) =     -983.82296156
```

It started from PET-MAD's structure, with the bonds round one or two ions bent to hold the extra charge, slightly shaken. In 19 steps F fell by 0.64 eV, E0 ended at −983.8230 eV, and the largest force ended at 0.051 eV/Å. The cell's moment is 0.00 μB. The relaxation and the second sampling of k took 291 min of wall time on 16 CPU cores.

Its atoms are Na 1 to 9, Cu 10 to 18, Br 19 to 54, Pd 55 to 56 and Hg 57 to 62. These are the relaxed atoms nearest to the defect, and any others that moved far or hold much spin, with the moments that VASP found in their spheres.

| Atom | From the defect (Å) | Offset x, y, z (Å) | Moved (Å) | Moment (μB) |
|---|---|---|---|---|
| Br34 | 2.64 | −2.43 −0.97 0.35 | 0.25 | 0.04 |
| Br48 | 2.87 | −1.15 1.60 −2.09 | 0.06 | 0.04 |
| Br47 | 2.94 | 0.85 −1.89 2.08 | 0.25 | 0.00 |
| Br51 | 2.95 | −0.22 2.09 2.07 | 0.14 | 0.00 |
| Br37 | 2.97 | 2.76 0.77 −0.79 | 0.17 | 0.01 |
| Br44 | 3.03 | 0.51 −2.04 −2.18 | 0.14 | 0.00 |
| Hg59 | 3.09 | 2.55 0.59 1.65 | 0.78 | 0.00 |
| Na7 | 3.79 | −1.16 3.61 −0.15 | 0.22 | 0.00 |
| Na9 | 3.90 | 1.58 −3.57 −0.02 | 0.17 | 0.00 |
| Na4 | 4.01 | −0.05 0.02 4.01 | 0.15 | 0.00 |
| Hg57 | 4.11 | −1.98 −2.59 −2.51 | 0.19 | 0.00 |
| Na3 | 4.16 | −0.10 −0.06 −4.16 | 0.11 | 0.00 |
| Cu18 | 4.17 | −3.30 0.76 −2.43 | 0.57 | 0.30 |
| Cu14 | 4.24 | −4.20 0.56 0.08 | 0.47 | 0.18 |
| Br22 | 5.07 | 2.81 0.68 4.17 | 0.38 | 0.00 |
| Br49 | 5.30 | −2.91 −0.85 −4.35 | 0.30 | 0.04 |
| Cu15 | 5.67 | −2.50 −3.62 3.57 | 0.20 | −0.15 |
| Br32 | 6.00 | −5.64 0.19 2.04 | 0.39 | 0.02 |
| Hg61 | 6.49 | 5.56 −2.32 2.41 | 0.63 | 0.00 |
| Br19 | 6.65 | 4.95 3.93 −2.08 | 0.32 | −0.01 |
| Br45 | 6.69 | −1.43 −4.63 −4.61 | 0.35 | 0.00 |
| Cu13 | 6.71 | −0.03 −6.50 1.66 | 0.19 | −0.14 |
| Cu12 | 6.97 | 3.45 −4.77 −3.72 | 0.10 | −0.12 |
| Hg62 | 7.04 | −0.37 −6.38 −2.97 | 0.55 | 0.00 |
| Cu17 | 7.17 | 5.67 4.37 0.26 | 0.43 | −0.10 |

VASP's levels round the last filled one were these, in eV.

```
 spin component 1
 k-point     1 :       0.2300   -0.2300   -0.3330
  band No.  band energies     occupation
    248       0.5014      1.00000
    249       0.5417      1.00000
    250       0.6040      1.00000
    251       0.6490      1.00000
    252       0.7016      1.00000
    253       0.8521      0.99944
    254       0.9644      0.00000
    255       1.5606      0.00000
    256       1.6496      0.00000
    257       2.3656      0.00000
    258       2.6147      0.00000
    259       2.7882      0.00000
 spin component 2
 k-point     1 :       0.2300   -0.2300   -0.3330
  band No.  band energies     occupation
    248       0.4889      1.00000
    249       0.5219      1.00000
    250       0.5874      1.00000
    251       0.6294      1.00000
    252       0.6503      1.00000
    253       0.7224      1.00000
    254       0.9443      0.00056
    255       1.5277      0.00000
    256       1.6246      0.00000
    257       2.3675      0.00000
    258       2.6168      0.00000
    259       2.7905      0.00000
```

The mean potential at the atoms differs from the perfect cell's so that +0.235 eV is added to each, and the perfect cell's highest filled level, 1.404 eV, is taken away. The shares are from VASP's projections on the atoms.

| Spin | Band | Level (eV) | Filling | Atoms spanned | Largest shares |
|---|---|---|---|---|---|
| up | 253 | −0.32 | 1.00 | 8.9 | Cu17 21%, Cu13 18%, Cu12 13% |
| up | 254 | −0.21 | 0.00 | 10.6 | Cu13 17%, Cu15 15%, Cu12 13% |
| up | 255 | 0.39 | 0.00 | 5.9 | Pd56 30%, Pd55 24%, Br31 6% |
| down | 253 | −0.45 | 1.00 | 7.3 | Cu10 33%, Cu12 8%, Cu16 6% |
| down | 254 | −0.23 | 0.00 | 6.1 | Cu18 32%, Cu14 21%, Cu10 7% |
| down | 255 | 0.36 | 0.00 | 5.8 | Pd56 32%, Pd55 22%, Br31 7% |

The orbital that holds the hole, or part of it, spans 6.1 atoms and lies near the valence band's edge, so the hole has gone to the band. From this start the defect doesn't localise that carrier, so this isn't counted as a charge state of its own. The carrier is taken as free, which leaves out any weaker binding.

##### Charge −1

VASP printed this energy after each step of the relaxation, in eV, and then these last iterations.

```
   1 F= -.98196120E+03 E0= -.98195912E+03  d E =-.414924E-02  mag=     0.9998
   1 F= -.98254502E+03 E0= -.98254097E+03  d E =-.982545E+03  mag=    -0.5884
   2 F= -.98266409E+03 E0= -.98266070E+03  d E =-.982664E+03  mag=    -0.5941
   3 F= -.98269148E+03 E0= -.98268665E+03  d E =-.982691E+03  mag=    -0.0921
   4 F= -.98273288E+03 E0= -.98273173E+03  d E =-.982733E+03  mag=    -0.3932
   5 F= -.98274200E+03 E0= -.98274104E+03  d E =-.982742E+03  mag=    -0.4713
   6 F= -.98275667E+03 E0= -.98275407E+03  d E =-.982757E+03  mag=    -0.7084
   7 F= -.98276496E+03 E0= -.98276101E+03  d E =-.982765E+03  mag=    -0.4854
   8 F= -.98277065E+03 E0= -.98276547E+03  d E =-.982771E+03  mag=    -0.3702
   9 F= -.98277007E+03 E0= -.98276494E+03  d E =-.982770E+03  mag=    -0.2505
  10 F= -.98276592E+03 E0= -.98276061E+03  d E =-.982766E+03  mag=    -0.1573
  11 F= -.98277753E+03 E0= -.98277229E+03  d E =-.982778E+03  mag=    -0.2797
  12 F= -.98278034E+03 E0= -.98277511E+03  d E =-.982780E+03  mag=    -0.3274
  13 F= -.98278874E+03 E0= -.98278485E+03  d E =-.982789E+03  mag=    -0.5414
  14 F= -.98278629E+03 E0= -.98278152E+03  d E =-.982786E+03  mag=    -0.4136
  15 F= -.98278025E+03 E0= -.98277490E+03  d E =-.982780E+03  mag=    -0.2183
  16 F= -.98275853E+03 E0= -.98275598E+03  d E =-.982759E+03  mag=    -0.7300
  17 F= -.98276876E+03 E0= -.98276314E+03  d E =-.982769E+03  mag=    -0.2682
  18 F= -.98280188E+03 E0= -.98279823E+03  d E =-.982802E+03  mag=    -0.7190
  19 F= -.98279355E+03 E0= -.98278891E+03  d E =-.982794E+03  mag=    -0.4041
  20 F= -.98278466E+03 E0= -.98278038E+03  d E =-.982785E+03  mag=    -0.2971
  21 F= -.98279313E+03 E0= -.98278930E+03  d E =-.982793E+03  mag=    -0.3939
  22 F= -.98280692E+03 E0= -.98280562E+03  d E =-.982807E+03  mag=    -0.6980
  23 F= -.98276270E+03 E0= -.98276254E+03  d E =-.982763E+03  mag=    -0.9612
  24 F= -.98280889E+03 E0= -.98280889E+03  d E =-.982809E+03  mag=    -0.6881
  25 F= -.98280467E+03 E0= -.98280467E+03  d E =-.982805E+03  mag=    -0.5014
  26 F= -.98282454E+03 E0= -.98282449E+03  d E =-.982825E+03  mag=    -1.0009
  27 F= -.98283003E+03 E0= -.98283000E+03  d E =-.982830E+03  mag=    -1.0000
  28 F= -.98283284E+03 E0= -.98283283E+03  d E =-.982833E+03  mag=    -0.9994
  29 F= -.98283330E+03 E0= -.98283329E+03  d E =-.982833E+03  mag=    -1.0031
  30 F= -.98277461E+03 E0= -.98277461E+03  d E =-.982775E+03  mag=    -0.9976
  31 F= -.98267496E+03 E0= -.98267496E+03  d E =-.982675E+03  mag=    -0.9971
  32 F= -.98278538E+03 E0= -.98278538E+03  d E =-.982785E+03  mag=    -0.9953
  33 F= -.98280515E+03 E0= -.98280514E+03  d E =-.982805E+03  mag=    -0.9998
  34 F= -.98279954E+03 E0= -.98279952E+03  d E =-.982800E+03  mag=    -1.0011
   1 F= -.98279955E+03 E0= -.98279954E+03  d E =-.300930E-04  mag=    -1.0000
   1 F= -.98283310E+03 E0= -.98283309E+03  d E =-.265232E-04  mag=    -1.0008

       N       E                     dE             d eps       ncg     rms          rms(c)
...
DAV:  15    -0.982837582574E+03   -0.28315E-02   -0.10245E-02  1408   0.762E-01    0.103E+00
DAV:  16    -0.982835228375E+03    0.23542E-02   -0.63838E-03  1408   0.100E+00    0.758E-01
DAV:  17    -0.982832808256E+03    0.24201E-02   -0.87965E-03  1408   0.112E+00    0.479E-01
DAV:  18    -0.982832949006E+03   -0.14075E-03   -0.53166E-03  1232   0.625E-01    0.337E-01
DAV:  19    -0.982832980230E+03   -0.31224E-04   -0.24370E-03  1288   0.337E-01    0.180E-01
DAV:  20    -0.982833103266E+03   -0.12304E-03   -0.99218E-04  1152   0.134E-01
   1 F= -.98283310E+03 E0= -.98283309E+03  d E =-.265232E-04  mag=    -1.0008

  free  energy   TOTEN  =      -982.83310327 eV
  energy  without entropy=     -982.83307674  energy(sigma->0) =     -982.83309000
```

It started from the perfect crystal's positions, with the bonds round one or two ions bent to hold the extra charge, slightly shaken. In 37 steps F fell by 0.87 eV, E0 ended at −982.8331 eV, and the largest force ended at 0.086 eV/Å. The cell's moment is −1.00 μB. The relaxation and the second sampling of k took 146 min of wall time on 16 CPU cores.

Its atoms are Na 1 to 9, Cu 10 to 18, Br 19 to 54, Pd 55 to 56 and Hg 57 to 62. These are the relaxed atoms nearest to the defect, and any others that moved far or hold much spin, with the moments that VASP found in their spheres.

| Atom | From the defect (Å) | Offset x, y, z (Å) | Moved (Å) | Moment (μB) |
|---|---|---|---|---|
| Br34 | 2.62 | −2.41 −0.94 0.37 | 0.26 | −0.02 |
| Br48 | 2.89 | −1.15 1.60 −2.11 | 0.07 | −0.03 |
| Br51 | 2.94 | −0.21 2.09 2.06 | 0.14 | 0.00 |
| Br37 | 2.96 | 2.75 0.81 −0.74 | 0.12 | 0.00 |
| Br47 | 2.99 | 1.02 −1.85 2.11 | 0.13 | 0.00 |
| Br44 | 3.00 | 0.57 −2.00 −2.16 | 0.12 | 0.00 |
| Hg59 | 3.18 | 2.59 0.71 1.70 | 0.67 | 0.00 |
| Na7 | 3.79 | −1.16 3.61 −0.16 | 0.23 | 0.00 |
| Na9 | 3.90 | 1.56 −3.57 −0.01 | 0.16 | 0.00 |
| Na4 | 4.00 | −0.04 0.02 4.00 | 0.15 | 0.00 |
| Hg57 | 4.04 | −1.93 −2.59 −2.44 | 0.24 | 0.00 |
| Na3 | 4.17 | −0.10 −0.06 −4.16 | 0.11 | 0.00 |
| Cu18 | 4.23 | −3.30 0.80 −2.52 | 0.48 | −0.26 |
| Cu14 | 4.29 | −4.26 0.51 0.04 | 0.44 | −0.17 |
| Br32 | 6.05 | −5.70 0.17 2.02 | 0.34 | −0.02 |
| Hg61 | 6.29 | 5.33 −2.32 2.39 | 0.45 | 0.00 |
| Cu13 | 6.64 | −0.01 −6.42 1.70 | 0.20 | −0.10 |

VASP's levels round the last filled one were these, in eV.

```
 spin component 1
 k-point     1 :       0.2300   -0.2300   -0.3330
  band No.  band energies     occupation
    248       0.6495      1.00000
    249       0.7615      1.00000
    250       0.7898      1.00000
    251       0.8454      1.00000
    252       0.8801      1.00000
    253       0.9752      0.99975
    254       1.0736      0.00025
    255       1.6549      0.00000
    256       1.7323      0.00000
    257       2.2414      0.00000
    258       2.5165      0.00000
    259       2.7381      0.00000
 spin component 2
 k-point     1 :       0.2300   -0.2300   -0.3330
  band No.  band energies     occupation
    249       0.6533      1.00000
    250       0.7103      1.00000
    251       0.7380      1.00000
    252       0.7454      1.00000
    253       0.8136      1.00000
    254       0.9135      1.00000
    255       1.6498      0.00000
    256       1.7241      0.00000
    257       2.2347      0.00000
    258       2.5102      0.00000
    259       2.7323      0.00000
    260       2.9119      0.00000
```

The mean potential at the atoms differs from the perfect cell's so that +0.187 eV is added to each, and the perfect cell's highest filled level, 1.404 eV, is taken away. The shares are from VASP's projections on the atoms.

| Spin | Band | Level (eV) | Filling | Atoms spanned | Largest shares |
|---|---|---|---|---|---|
| up | 253 | −0.24 | 1.00 | 8.4 | Cu15 27%, Cu12 15%, Pd56 7% |
| up | 254 | −0.14 | 0.00 | 8 | Cu18 27%, Cu14 18%, Cu13 11% |
| down | 254 | −0.30 | 1.00 | 6.4 | Cu15 31%, Cu12 19%, Pd56 9% |
| down | 255 | 0.43 | 0.00 | 5.6 | Pd56 33%, Pd55 21%, Br21 6% |

The orbital that holds the hole, or part of it, spans 8 atoms and lies near the valence band's edge, so the hole has gone to the band. From this start the defect doesn't localise that carrier, so this isn't counted as a charge state of its own. The carrier is taken as free, which leaves out any weaker binding.

##### Charge −2

VASP printed this energy after each step of the relaxation, in eV, and then these last iterations.

```
   1 F= -.98094209E+03 E0= -.98094209E+03  d E =-.259754E-11
   1 F= -.98142566E+03 E0= -.98142566E+03  d E =-.981426E+03
   2 F= -.98153422E+03 E0= -.98153422E+03  d E =-.981534E+03
   3 F= -.98157496E+03 E0= -.98157496E+03  d E =-.981575E+03
   4 F= -.98160030E+03 E0= -.98160030E+03  d E =-.981600E+03
   5 F= -.98161352E+03 E0= -.98161352E+03  d E =-.981614E+03
   6 F= -.98162256E+03 E0= -.98162256E+03  d E =-.981623E+03
   7 F= -.98162693E+03 E0= -.98162693E+03  d E =-.981627E+03
   8 F= -.98163068E+03 E0= -.98163068E+03  d E =-.981631E+03
   9 F= -.98163525E+03 E0= -.98163525E+03  d E =-.981635E+03
  10 F= -.98163839E+03 E0= -.98163839E+03  d E =-.981638E+03
  11 F= -.98164245E+03 E0= -.98164245E+03  d E =-.981642E+03
  12 F= -.98164685E+03 E0= -.98164685E+03  d E =-.981647E+03
  13 F= -.98162938E+03 E0= -.98162938E+03  d E =-.981629E+03
  14 F= -.98165228E+03 E0= -.98165228E+03  d E =-.981652E+03
  15 F= -.98164664E+03 E0= -.98164664E+03  d E =-.981647E+03
  16 F= -.98165098E+03 E0= -.98165098E+03  d E =-.981651E+03
  17 F= -.98161894E+03 E0= -.98161894E+03  d E =-.981619E+03
  18 F= -.98165740E+03 E0= -.98165740E+03  d E =-.981657E+03
  19 F= -.98166699E+03 E0= -.98166699E+03  d E =-.981667E+03
  20 F= -.98162037E+03 E0= -.98162037E+03  d E =-.981620E+03
  21 F= -.98167573E+03 E0= -.98167573E+03  d E =-.981676E+03
  22 F= -.98168754E+03 E0= -.98168754E+03  d E =-.981688E+03
  23 F= -.98168505E+03 E0= -.98168505E+03  d E =-.981685E+03
  24 F= -.98169653E+03 E0= -.98169653E+03  d E =-.981697E+03
  25 F= -.98169991E+03 E0= -.98169991E+03  d E =-.981700E+03
  26 F= -.98169576E+03 E0= -.98169576E+03  d E =-.981696E+03
  27 F= -.98170236E+03 E0= -.98170236E+03  d E =-.981702E+03
  28 F= -.98170229E+03 E0= -.98170229E+03  d E =-.981702E+03
  29 F= -.98170542E+03 E0= -.98170542E+03  d E =-.981705E+03
   1 F= -.98170573E+03 E0= -.98170573E+03  d E =-.488181E-11

       N       E                     dE             d eps       ncg     rms          rms(c)
...
DAV:   4    -0.981708561472E+03    0.32024E-02   -0.20477E-01   768   0.526E+00    0.823E-01
DAV:   5    -0.981706187715E+03    0.23738E-02   -0.59110E-02   776   0.255E+00    0.356E-01
DAV:   6    -0.981706301420E+03   -0.11371E-03   -0.13481E-02   720   0.996E-01    0.269E-01
DAV:   7    -0.981705675677E+03    0.62574E-03   -0.54491E-03   664   0.810E-01    0.896E-02
DAV:   8    -0.981705742688E+03   -0.67011E-04   -0.12530E-03   656   0.214E-01    0.473E-02
DAV:   9    -0.981705730201E+03    0.12487E-04   -0.19123E-04   336   0.145E-01
   1 F= -.98170573E+03 E0= -.98170573E+03  d E =-.488181E-11

  free  energy   TOTEN  =      -981.70573020 eV
  energy  without entropy=     -981.70573020  energy(sigma->0) =     -981.70573020
```

At this charge every ion could keep its nominal one. It started from the perfect crystal's positions, slightly shaken. In 31 steps F fell by 0.76 eV, E0 ended at −981.7057 eV, and the largest force ended at 0.025 eV/Å. Its electrons are even in number, and this run had no unpaired spins. The relaxation and the second sampling of k took 58 min of wall time on 16 CPU cores.

Its atoms are Na 1 to 9, Cu 10 to 18, Br 19 to 54, Pd 55 to 56 and Hg 57 to 62. These are the relaxed atoms nearest to the defect, and any others that moved far.

| Atom | From the defect (Å) | Offset x, y, z (Å) | Moved (Å) |
|---|---|---|---|
| Br34 | 2.72 | −2.49 −0.82 0.72 | 0.38 |
| Br48 | 2.75 | −1.07 1.45 −2.07 | 0.21 |
| Br51 | 2.92 | −0.21 2.07 2.05 | 0.14 |
| Br37 | 2.99 | 2.80 0.76 −0.71 | 0.12 |
| Br47 | 3.09 | 1.22 −1.86 2.15 | 0.23 |
| Br44 | 3.19 | 0.52 −2.17 −2.27 | 0.28 |
| Hg59 | 3.31 | 2.68 0.87 1.73 | 0.52 |
| Hg57 | 3.35 | −2.04 −1.72 −2.03 | 1.19 |
| Na7 | 3.74 | −1.21 3.54 −0.16 | 0.27 |
| Na9 | 3.93 | 1.51 −3.63 −0.01 | 0.14 |
| Na4 | 4.01 | 0.03 0.00 4.01 | 0.11 |
| Na3 | 4.22 | −0.02 −0.13 −4.22 | 0.17 |
| Cu18 | 4.31 | −3.15 0.62 −2.88 | 0.22 |
| Cu16 | 4.38 | −3.24 −2.95 −0.03 | 0.39 |

VASP's levels round the last filled one were these, in eV.

```
 k-point     1 :       0.2300   -0.2300   -0.3330
  band No.  band energies     occupation
    249       0.8088      2.00000
    250       0.9130      2.00000
    251       0.9525      2.00000
    252       1.0077      2.00000
    253       1.0432      2.00000
    254       1.1404      2.00000
    255       1.6559      0.00000
    256       1.7290      0.00000
    257       2.2174      0.00000
    258       2.3441      0.00000
    259       2.6296      0.00000
    260       2.8602      0.00000
```

The mean potential at the atoms differs from the perfect cell's so that +0.149 eV is added to each, and the perfect cell's highest filled level, 1.404 eV, is taken away. The shares are from VASP's projections on the atoms.

| Band | Level (eV) | Filling | Atoms spanned | Largest shares |
|---|---|---|---|---|
| 254 | −0.11 | 1.00 | 5.3 | Cu13 32%, Cu14 27%, Cu10 8% |
| 255 | 0.40 | 0.00 | 5.8 | Pd55 34%, Pd56 19%, Br20 7% |

VASP's potentials at the atoms were these, in eV.

```
       1 -52.5768       2 -52.6325       3 -52.3551       4 -52.4893       5 -52.5208
       6 -52.9126       7 -52.3362       8 -52.5786       9 -52.4570      10 -73.8061
      11 -74.1149      12 -73.9196      13 -73.8144      14 -73.6310      15 -73.8573
      16 -74.5865      17 -74.4387      18 -74.1714      19 -69.2431      20 -69.1917
      21 -69.5337      22 -69.1569      23 -69.3752      24 -69.4881      25 -69.3645
      26 -68.9606      27 -69.5142      28 -69.4072      29 -69.3068      30 -69.4899
      31 -69.5620      32 -68.9942      33 -69.3885      34 -69.3212      35 -69.8345
      36 -68.6670      37 -68.5775      38 -69.4239      39 -69.1360      40 -69.2601
      41 -68.8966      42 -69.4029      43 -68.8420      44 -68.6995      45 -68.6216
      46 -69.2454      47 -68.2521      48 -68.3943      49 -68.8290      50 -69.3438
      51 -68.2844      52 -69.4078      53 -69.2330      54 -69.3900      55 -84.1719
      56 -84.2042      57 -47.3592      58 -47.5752      59 -47.3288      60 -47.3834
      61 -47.5130      62 -47.4025
```

The point-charge model gives +0.710 eV for the images. Beyond 5.95 Å the 32 far atoms' potentials differ from the model's by +0.070 V, with a scatter of 0.138 V. So E_corr = 0.710 − (−2)(0.070) = +0.849 eV.

E_defect − E_perfect = −981.7057 − (−996.5568) = 14.851 eV.

With the second sampling of k the same atoms gave this.

```
   1 F= -.98180635E+03 E0= -.98180635E+03  d E =-.309036E-21
```

There the difference is −981.8063 − (−996.6593) = 14.853 eV. The error bar is √(0.002² + 0.276² + 0.001²), which is rounded to 0.28 eV.

Against the pure elements, with E_F = 0, E_f = 14.851 + (0.849) + (−6.751) + (−2)(0.554) = 7.84 ± 0.28 eV. It becomes 7.84 + (−5.71) = 2.14 eV when fixed by the rival phases.

##### Its transition levels

Only charge −2 counts as a state of its own, so no level is found.

#### The Ca interstitial, from void 5

##### Charge +2, from the atoms of charge +1

VASP printed this energy after each step of the relaxation, in eV, and then these last iterations.

```
   1 F= -.10107273E+04 E0= -.10107272E+04  d E =-.288729E-03
   1 F= -.10109575E+04 E0= -.10109575E+04  d E =-.101096E+04
   2 F= -.10110046E+04 E0= -.10110046E+04  d E =-.101100E+04
   3 F= -.10110285E+04 E0= -.10110285E+04  d E =-.101103E+04
   4 F= -.10110401E+04 E0= -.10110401E+04  d E =-.101104E+04
   5 F= -.10110494E+04 E0= -.10110494E+04  d E =-.101105E+04
   6 F= -.10110528E+04 E0= -.10110528E+04  d E =-.101105E+04
   7 F= -.10110571E+04 E0= -.10110571E+04  d E =-.101106E+04
   8 F= -.10110602E+04 E0= -.10110602E+04  d E =-.101106E+04
   9 F= -.10110621E+04 E0= -.10110621E+04  d E =-.101106E+04
  10 F= -.10110625E+04 E0= -.10110625E+04  d E =-.101106E+04
  11 F= -.10110614E+04 E0= -.10110614E+04  d E =-.101106E+04
  12 F= -.10110658E+04 E0= -.10110658E+04  d E =-.101107E+04
  13 F= -.10110672E+04 E0= -.10110672E+04  d E =-.101107E+04
   1 F= -.10110677E+04 E0= -.10110677E+04  d E =-.472518E-26

       N       E                     dE             d eps       ncg     rms          rms(c)
...
DAV:   3    -0.101106896715E+04    0.12946E-01   -0.11164E-01   792   0.307E+00    0.635E-01
DAV:   4    -0.101106697333E+04    0.19938E-02   -0.47243E-02   848   0.209E+00    0.318E-01
DAV:   5    -0.101106788416E+04   -0.91083E-03   -0.12024E-02   856   0.673E-01    0.187E-01
DAV:   6    -0.101106786484E+04    0.19328E-04   -0.29453E-03   664   0.573E-01    0.139E-01
DAV:   7    -0.101106768632E+04    0.17851E-03   -0.81365E-04   400   0.332E-01    0.471E-02
DAV:   8    -0.101106772509E+04   -0.38770E-04   -0.80283E-04   568   0.113E-01
   1 F= -.10110677E+04 E0= -.10110677E+04  d E =-.472518E-26

  free  energy   TOTEN  =     -1011.06772509 eV
  energy  without entropy=    -1011.06772509  energy(sigma->0) =    -1011.06772509
```

At this charge every ion could keep its nominal one. It started from an earlier relaxed structure of charge +1, whose atoms had ended in other places. In 15 steps F fell by 0.34 eV, E0 ended at −1011.0677 eV, and the largest force ended at 0.027 eV/Å. Its electrons are even in number, and this run had no unpaired spins. The relaxation and the second sampling of k took 53 min of wall time on 16 CPU cores.

Its atoms are Na 1 to 9, Ca 10 to 11, Cu 12 to 20, Br 21 to 56, Pd 57 to 58 and Hg 59 to 64. These are the relaxed atoms nearest to the defect, and any others that moved far.

| Atom | From the defect (Å) | Offset x, y, z (Å) | Moved (Å) |
|---|---|---|---|
| Ca11 (the defect's) | 0.00 | 0.00 0.00 0.00 |  |
| Br42 | 2.85 | −0.92 1.55 −2.21 | 0.09 |
| Br31 | 2.86 | 2.81 0.33 −0.41 | 0.31 |
| Br28 | 2.89 | −2.67 −1.10 0.19 | 0.12 |
| Br41 | 2.93 | 0.76 −1.86 2.13 | 0.23 |
| Br33 | 2.95 | −0.65 1.87 2.19 | 0.18 |
| Br38 | 2.98 | 0.36 −2.14 −2.05 | 0.25 |
| Hg62 | 3.67 | −2.58 −1.16 −2.34 | 0.22 |
| Cu17 | 3.76 | 2.45 2.62 −1.12 | 1.86 |
| Pd58 | 3.83 | 1.69 2.69 2.13 | 0.06 |
| Br23 | 4.16 | 1.06 4.02 0.13 | 0.12 |
| Na8 | 4.16 | 1.27 −3.96 0.18 | 0.25 |
| Na3 | 4.32 | −0.23 −0.05 4.31 | 0.16 |
| Hg60 | 4.35 | 3.35 −1.31 2.46 | 0.27 |
| Na2 | 5.62 | 5.33 1.75 0.18 | 0.34 |

These pairs are much closer than any of their kind in the perfect crystal: Cu–Ca at 3.76 Å and Pd–Ca at 3.83 Å.

VASP's levels round the last filled one were these, in eV.

```
 k-point     1 :       0.2300   -0.2300   -0.3330
  band No.  band energies     occupation
    257       1.2776      2.00000
    258       1.3159      2.00000
    259       1.4016      2.00000
    260       1.4734      2.00000
    261       1.5818      2.00000
    262       1.6878      2.00000
    263       2.0180      0.00000
    264       2.1840      0.00000
    265       2.5678      0.00000
    266       2.8249      0.00000
    267       2.9599      0.00000
    268       3.1573      0.00000
```

The mean potential at the atoms differs from the perfect cell's so that −0.133 eV is added to each, and the perfect cell's highest filled level, 1.404 eV, is taken away. The shares are from VASP's projections on the atoms.

| Band | Level (eV) | Filling | Atoms spanned | Largest shares |
|---|---|---|---|---|
| 262 | 0.15 | 1.00 | 3 | Cu20 54%, Cu16 19%, Br29 5% |
| 263 | 0.48 | 0.00 | 3.5 | Pd58 50%, Br23 10%, Br30 9% |

VASP's potentials at the atoms were these, in eV.

```
       1 -52.0419       2 -52.3321       3 -52.0055       4 -52.1263       5 -52.1949
       6 -52.1803       7 -51.9290       8 -52.1509       9 -52.1178      10 -51.7785
      11 -52.2307      12 -73.3760      13 -73.7332      14 -73.4837      15 -73.6022
      16 -73.1766      17 -73.7275      18 -74.0913      19 -73.9379      20 -73.0751
      21 -68.9103      22 -68.6347      23 -69.2263      24 -68.9605      25 -69.2591
      26 -68.8462      27 -69.0053      28 -69.3366      29 -68.9668      30 -69.0091
      31 -69.4342      32 -69.1222      33 -69.5218      34 -68.8030      35 -68.9696
      36 -68.8545      37 -69.3570      38 -68.7830      39 -69.0209      40 -69.0613
      41 -69.1068      42 -68.8505      43 -68.7276      44 -69.1334      45 -68.6588
      46 -68.8291      47 -68.6333      48 -68.9752      49 -69.0502      50 -68.4026
      51 -68.6184      52 -68.8844      53 -68.4322      54 -68.9926      55 -68.9110
      56 -68.8798      57 -83.6831      58 -83.8629      59 -46.9443      60 -47.0674
      61 -47.3480      62 -47.3353      63 -47.0813      64 -46.9628
```

The point-charge model gives +0.710 eV for the images. Beyond 5.95 Å the 33 far atoms' potentials differ from the model's by −0.067 V, with a scatter of 0.143 V. So E_corr = 0.710 − (+2)(−0.067) = +0.843 eV.

E_defect − E_perfect = −1011.0677 − (−996.5568) = −14.511 eV.

With the second sampling of k the same atoms gave this.

```
   1 F= -.10111660E+04 E0= -.10111660E+04  d E =-.412679E-20
```

There the difference is −1011.1660 − (−996.6593) = −14.507 eV. The error bar is √(0.004² + 0.285² + 0.001²), which is rounded to 0.29 eV.

Against the pure elements, with E_F = 0, E_f = −14.511 + (0.843) − (−6.751) + (+2)(0.554) = −5.81 ± 0.29 eV. It becomes −5.81 − (−5.71) = −0.10 eV when fixed by the rival phases.

Another start, from void 6, ended at nearly the same energy, in 26 min of wall time on 16 CPU cores.

```
1 F= -.10110482E+04 E0= -.10110482E+04  d E =-.491508E-49
```

##### Charge +2, another start

VASP printed this energy after each step of the relaxation, in eV, and then these last iterations.

```
   1 F= -.10106631E+04 E0= -.10106631E+04  d E =-.368669E-06
   1 F= -.10108432E+04 E0= -.10108432E+04  d E =-.101084E+04
   2 F= -.10108960E+04 E0= -.10108960E+04  d E =-.101090E+04
   3 F= -.10109217E+04 E0= -.10109217E+04  d E =-.101092E+04
   4 F= -.10109364E+04 E0= -.10109364E+04  d E =-.101094E+04
   5 F= -.10109472E+04 E0= -.10109472E+04  d E =-.101095E+04
   6 F= -.10109616E+04 E0= -.10109616E+04  d E =-.101096E+04
   7 F= -.10109760E+04 E0= -.10109760E+04  d E =-.101098E+04
   8 F= -.10109822E+04 E0= -.10109822E+04  d E =-.101098E+04
   9 F= -.10109947E+04 E0= -.10109947E+04  d E =-.101099E+04
  10 F= -.10110038E+04 E0= -.10110038E+04  d E =-.101100E+04
  11 F= -.10110089E+04 E0= -.10110089E+04  d E =-.101101E+04
  12 F= -.10110119E+04 E0= -.10110119E+04  d E =-.101101E+04
  13 F= -.10110095E+04 E0= -.10110095E+04  d E =-.101101E+04
  14 F= -.10110129E+04 E0= -.10110129E+04  d E =-.101101E+04
  15 F= -.10110123E+04 E0= -.10110123E+04  d E =-.101101E+04
  16 F= -.10110161E+04 E0= -.10110161E+04  d E =-.101102E+04
  17 F= -.10110136E+04 E0= -.10110136E+04  d E =-.101101E+04
  18 F= -.10110177E+04 E0= -.10110177E+04  d E =-.101102E+04
   1 F= -.10110185E+04 E0= -.10110185E+04  d E =-.208675E-11

       N       E                     dE             d eps       ncg     rms          rms(c)
...
DAV:   3    -0.101102136230E+04    0.32461E-01   -0.20126E-01   752   0.361E+00    0.840E-01
DAV:   4    -0.101101904766E+04    0.23146E-02   -0.10693E-01   864   0.357E+00    0.522E-01
DAV:   5    -0.101101875662E+04    0.29103E-03   -0.26795E-02   824   0.133E+00    0.257E-01
DAV:   6    -0.101101880016E+04   -0.43535E-04   -0.56322E-03   704   0.534E-01    0.199E-01
DAV:   7    -0.101101853391E+04    0.26625E-03   -0.23030E-03   664   0.435E-01    0.629E-02
DAV:   8    -0.101101853207E+04    0.18425E-05   -0.49317E-04   400   0.197E-01
   1 F= -.10110185E+04 E0= -.10110185E+04  d E =-.208675E-11

  free  energy   TOTEN  =     -1011.01853207 eV
  energy  without entropy=    -1011.01853207  energy(sigma->0) =    -1011.01853207
```

At this charge every ion could keep its nominal one. It started from PET-MAD's structure, slightly shaken. In 20 steps F fell by 0.36 eV, E0 ended at −1011.0185 eV, and the largest force ended at 0.035 eV/Å. Its electrons are even in number, and this run had no unpaired spins. The relaxation and the second sampling of k took 30 min of wall time on 16 CPU cores.

Its atoms are Na 1 to 9, Ca 10 to 11, Cu 12 to 20, Br 21 to 56, Pd 57 to 58 and Hg 59 to 64. These are the relaxed atoms nearest to the defect, and any others that moved far.

| Atom | From the defect (Å) | Offset x, y, z (Å) | Moved (Å) |
|---|---|---|---|
| Ca11 (the defect's) | 0.00 | 0.00 0.00 0.00 |  |
| Br31 | 2.84 | 2.74 0.56 −0.51 | 0.34 |
| Br28 | 2.87 | −2.67 −1.03 0.16 | 0.15 |
| Br42 | 2.87 | −0.88 1.64 −2.19 | 0.08 |
| Br41 | 2.91 | 0.81 −1.81 2.12 | 0.17 |
| Br33 | 2.95 | −0.59 1.96 2.13 | 0.16 |
| Br38 | 2.96 | 0.37 −2.07 −2.08 | 0.25 |
| Cu17 | 3.37 | 1.46 2.49 −1.74 | 1.40 |
| Hg62 | 3.70 | −2.59 −1.17 −2.37 | 0.28 |
| Pd58 | 3.89 | 1.77 2.76 2.10 | 0.09 |
| Na8 | 4.12 | 1.29 −3.91 0.11 | 0.28 |
| Br23 | 4.23 | 1.19 4.06 0.09 | 0.16 |
| Na3 | 4.26 | −0.20 0.05 4.26 | 0.14 |
| Hg60 | 4.26 | 3.36 −1.16 2.36 | 0.18 |

These pairs are much closer than any of their kind in the perfect crystal: Cu–Ca at 3.37 Å and Pd–Ca at 3.89 Å.

VASP's levels round the last filled one were these, in eV.

```
 k-point     1 :       0.2300   -0.2300   -0.3330
  band No.  band energies     occupation
    257       1.2860      2.00000
    258       1.3165      2.00000
    259       1.4141      2.00000
    260       1.4660      2.00000
    261       1.5733      2.00000
    262       1.6359      2.00000
    263       2.0733      0.00000
    264       2.1988      0.00000
    265       2.5582      0.00000
    266       2.8065      0.00000
    267       2.9394      0.00000
    268       3.1532      0.00000
```

The mean potential at the atoms differs from the perfect cell's so that −0.133 eV is added to each, and the perfect cell's highest filled level, 1.404 eV, is taken away. The shares are from VASP's projections on the atoms.

| Band | Level (eV) | Filling | Atoms spanned | Largest shares |
|---|---|---|---|---|
| 262 | 0.10 | 1.00 | 2.8 | Cu20 57%, Cu16 18%, Br29 5% |
| 263 | 0.54 | 0.00 | 3.5 | Pd58 50%, Br23 10%, Br30 9% |

VASP's potentials at the atoms were these, in eV.

```
       1 -52.0477       2 -52.2375       3 -52.0295       4 -52.0036       5 -52.1578
       6 -52.2038       7 -51.9597       8 -52.1384       9 -52.0964      10 -51.7569
      11 -52.1678      12 -73.4312      13 -73.7216      14 -73.4756      15 -73.5994
      16 -73.1970      17 -73.5651      18 -74.2076      19 -73.8716      20 -73.0821
      21 -68.9571      22 -68.6084      23 -69.0302      24 -68.9293      25 -69.3332
      26 -68.9184      27 -69.0003      28 -69.3662      29 -69.0001      30 -68.9574
      31 -69.2297      32 -69.1823      33 -69.4821      34 -68.7877      35 -69.0380
      36 -69.0433      37 -69.3244      38 -68.7945      39 -68.9911      40 -69.1199
      41 -69.2126      42 -69.0864      43 -68.7406      44 -69.2568      45 -68.5883
      46 -68.9082      47 -68.6670      48 -68.9637      49 -68.4809      50 -68.4165
      51 -68.6670      52 -68.8625      53 -68.4623      54 -69.0239      55 -68.9370
      56 -68.8676      57 -83.6593      58 -83.8024      59 -47.0307      60 -47.1206
      61 -47.3081      62 -47.3633      63 -47.1761      64 -46.9953
```

The point-charge model gives +0.710 eV for the images. Beyond 5.95 Å the 33 far atoms' potentials differ from the model's by −0.071 V, with a scatter of 0.080 V. So E_corr = 0.710 − (+2)(−0.071) = +0.853 eV.

E_defect − E_perfect = −1011.0185 − (−996.5568) = −14.462 eV.

With the second sampling of k the same atoms gave this.

```
   1 F= -.10111213E+04 E0= -.10111213E+04  d E =-.561450E-14
```

There the difference is −1011.1213 − (−996.6593) = −14.462 eV. The error bar is √(0.000² + 0.159² + 0.001²), which is rounded to 0.16 eV.

Against the pure elements, with E_F = 0, E_f = −14.462 + (0.853) − (−6.751) + (+2)(0.554) = −5.75 ± 0.16 eV. It becomes −5.75 − (−5.71) = −0.04 eV when fixed by the rival phases. The first start shown for this charge has a formation energy lower by 0.059 eV, and that one counts.

##### Charge +1

VASP printed this energy after each step of the relaxation, in eV, and then these last iterations.

```
   1 F= -.10084786E+04 E0= -.10084785E+04  d E =-.122646E-03  mag=     0.9956
   1 F= -.10089204E+04 E0= -.10089204E+04  d E =-.100892E+04  mag=     0.9152
   2 F= -.10090467E+04 E0= -.10090467E+04  d E =-.100905E+04  mag=     0.9832
   3 F= -.10090833E+04 E0= -.10090833E+04  d E =-.100908E+04  mag=     0.9998
   4 F= -.10090970E+04 E0= -.10090970E+04  d E =-.100910E+04  mag=     1.0002
   5 F= -.10091062E+04 E0= -.10091062E+04  d E =-.100911E+04  mag=     1.0001
   6 F= -.10091109E+04 E0= -.10091109E+04  d E =-.100911E+04  mag=     0.9997
   7 F= -.10091132E+04 E0= -.10091132E+04  d E =-.100911E+04  mag=     0.9996
   8 F= -.10091178E+04 E0= -.10091178E+04  d E =-.100912E+04  mag=     0.9998
   9 F= -.10091090E+04 E0= -.10091090E+04  d E =-.100911E+04  mag=     1.0005
  10 F= -.10091247E+04 E0= -.10091247E+04  d E =-.100912E+04  mag=     0.9997
  11 F= -.10091271E+04 E0= -.10091271E+04  d E =-.100913E+04  mag=     1.0004
  12 F= -.10091341E+04 E0= -.10091341E+04  d E =-.100913E+04  mag=     0.9998
  13 F= -.10091494E+04 E0= -.10091494E+04  d E =-.100915E+04  mag=     0.9999
  14 F= -.10091478E+04 E0= -.10091478E+04  d E =-.100915E+04  mag=     0.9997
  15 F= -.10091810E+04 E0= -.10091810E+04  d E =-.100918E+04  mag=     0.9996
  16 F= -.10092008E+04 E0= -.10092008E+04  d E =-.100920E+04  mag=     0.9999
  17 F= -.10091995E+04 E0= -.10091995E+04  d E =-.100920E+04  mag=     1.0002
  18 F= -.10092164E+04 E0= -.10092164E+04  d E =-.100922E+04  mag=     1.0002
  19 F= -.10092224E+04 E0= -.10092224E+04  d E =-.100922E+04  mag=     1.0001
  20 F= -.10092261E+04 E0= -.10092261E+04  d E =-.100923E+04  mag=     1.0004
  21 F= -.10092274E+04 E0= -.10092274E+04  d E =-.100923E+04  mag=     0.9998
   1 F= -.10092289E+04 E0= -.10092289E+04  d E =-.457406E-20  mag=     1.0000

       N       E                     dE             d eps       ncg     rms          rms(c)
...
DAV:   3    -0.100922971138E+04    0.31447E-01   -0.12828E-01  1536   0.197E+00    0.582E-01
DAV:   4    -0.100923019636E+04   -0.48498E-03   -0.70048E-02  1744   0.242E+00    0.433E-01
DAV:   5    -0.100922926695E+04    0.92942E-03   -0.19705E-02  1664   0.139E+00    0.248E-01
DAV:   6    -0.100922913067E+04    0.13628E-03   -0.31491E-03  1368   0.401E-01    0.157E-01
DAV:   7    -0.100922894033E+04    0.19034E-03   -0.17613E-03  1280   0.404E-01    0.512E-02
DAV:   8    -0.100922892580E+04    0.14523E-04   -0.53958E-04   832   0.192E-01
   1 F= -.10092289E+04 E0= -.10092289E+04  d E =-.457406E-20  mag=     1.0000

  free  energy   TOTEN  =     -1009.22892580 eV
  energy  without entropy=    -1009.22892580  energy(sigma->0) =    -1009.22892580
```

It has 1 electron more than the nominal charges would give. It started from PET-MAD's structure, with the bonds round one or two ions bent to hold the extra charge, slightly shaken. In 23 steps F fell by 0.75 eV, E0 ended at −1009.2289 eV, and the largest force ended at 0.036 eV/Å. The cell's moment is 1.00 μB. The relaxation and the second sampling of k took 63 min of wall time on 16 CPU cores.

Its atoms are Na 1 to 9, Ca 10 to 11, Cu 12 to 20, Br 21 to 56, Pd 57 to 58 and Hg 59 to 64. These are the relaxed atoms nearest to the defect, and any others that moved far or hold much spin, with the moments that VASP found in their spheres.

| Atom | From the defect (Å) | Offset x, y, z (Å) | Moved (Å) | Moment (μB) |
|---|---|---|---|---|
| Ca11 (the defect's) | 0.00 | 0.00 0.00 0.00 |  | 0.00 |
| Br33 | 2.85 | −0.75 1.74 2.13 | 0.19 | 0.06 |
| Br31 | 2.86 | 2.82 0.16 −0.45 | 0.30 | 0.00 |
| Br42 | 2.87 | −0.96 1.47 −2.28 | 0.12 | 0.00 |
| Br41 | 2.92 | 0.70 −1.95 2.06 | 0.24 | 0.00 |
| Br28 | 2.92 | −2.68 −1.15 0.11 | 0.12 | 0.00 |
| Br38 | 3.06 | 0.34 −2.20 −2.10 | 0.28 | 0.00 |
| Cu17 | 3.49 | 2.36 2.47 −0.70 | 1.67 | 0.00 |
| Pd58 | 3.68 | 1.73 2.59 1.97 | 0.12 | 0.68 |
| Hg62 | 3.73 | −2.57 −1.24 −2.41 | 0.21 | 0.00 |
| Na8 | 4.24 | 1.26 −4.04 0.13 | 0.23 | 0.00 |
| Na3 | 4.24 | −0.24 −0.12 4.23 | 0.14 | 0.00 |
| Br23 | 4.26 | 0.93 4.16 −0.04 | 0.25 | 0.06 |
| Hg60 | 4.30 | 3.28 −1.24 2.49 | 0.25 | 0.00 |
| Na2 | 5.56 | 5.30 1.66 0.15 | 0.33 | 0.00 |
| Br49 | 5.92 | 4.33 3.53 −1.96 | 0.31 | 0.00 |

These pairs are much closer than any of their kind in the perfect crystal: Cu–Ca at 3.49 Å and Pd–Ca at 3.68 Å.

VASP's levels round the last filled one were these, in eV.

```
 spin component 1
 k-point     1 :       0.2300   -0.2300   -0.3330
  band No.  band energies     occupation
    258       1.3252      1.00000
    259       1.4001      1.00000
    260       1.4236      1.00000
    261       1.5206      1.00000
    262       1.6171      1.00000
    263       1.6755      1.00000
    264       2.1750      0.00000
    265       2.5078      0.00000
    266       2.7425      0.00000
    267       2.9434      0.00000
    268       3.0941      0.00000
    269       3.2295      0.00000
 spin component 2
 k-point     1 :       0.2300   -0.2300   -0.3330
  band No.  band energies     occupation
    257       1.2883      1.00000
    258       1.3360      1.00000
    259       1.4259      1.00000
    260       1.5002      1.00000
    261       1.5973      1.00000
    262       1.6409      1.00000
    263       2.1808      0.00000
    264       2.5074      0.00000
    265       2.7383      0.00000
    266       2.8310      0.00000
    267       2.9769      0.00000
    268       3.1336      0.00000
```

The mean potential at the atoms differs from the perfect cell's so that −0.159 eV is added to each, and the perfect cell's highest filled level, 1.404 eV, is taken away. The shares are from VASP's projections on the atoms.

| Spin | Band | Level (eV) | Filling | Atoms spanned | Largest shares |
|---|---|---|---|---|---|
| up | 263 | 0.11 | 1.00 | 6.8 | Pd58 30%, Cu20 19%, Cu16 6% |
| up | 264 | 0.61 | 0.00 | 3.5 | Pd57 50%, Br22 9%, Br56 9% |
| down | 262 | 0.08 | 1.00 | 3.4 | Cu20 52%, Cu16 14%, Br29 5% |
| down | 263 | 0.62 | 0.00 | 3.4 | Pd57 51%, Br22 9%, Br56 9% |

VASP's potentials at the atoms were these, in eV.

```
       1 -52.0362       2 -52.2939       3 -51.9841       4 -52.0089       5 -52.2549
       6 -52.1017       7 -52.0599       8 -52.2132       9 -52.2457      10 -51.8746
      11 -52.1661      12 -73.4225      13 -73.6102      14 -73.5194      15 -73.7104
      16 -73.2689      17 -73.7159      18 -74.1809      19 -74.0500      20 -73.1192
      21 -68.9458      22 -68.6101      23 -68.4686      24 -69.0355      25 -69.2491
      26 -68.7294      27 -68.9300      28 -69.3760      29 -69.0210      30 -68.3858
      31 -69.5507      32 -69.1513      33 -68.9040      34 -68.8819      35 -69.0435
      36 -68.8653      37 -69.3454      38 -68.8532      39 -69.1321      40 -69.1803
      41 -68.9678      42 -68.9447      43 -68.8365      44 -69.2205      45 -68.7611
      46 -68.8590      47 -68.7138      48 -68.9720      49 -68.9111      50 -68.4630
      51 -68.6773      52 -68.5435      53 -68.5088      54 -69.0387      55 -69.0083
      56 -68.8685      57 -83.6001      58 -82.5395      59 -47.0023      60 -46.9710
      61 -47.4601      62 -47.4325      63 -47.1809      64 -47.0400
```

The point-charge model gives +0.177 eV for the images. Beyond 5.95 Å the 32 far atoms' potentials differ from the model's by −0.115 V, with a scatter of 0.102 V. So E_corr = 0.177 − (+1)(−0.115) = +0.292 eV.

E_defect − E_perfect = −1009.2289 − (−996.5568) = −12.672 eV.

With the second sampling of k the same atoms gave this.

```
   1 F= -.10093180E+04 E0= -.10093180E+04  d E =-.481123E-21  mag=     1.0000
```

There the difference is −1009.3180 − (−996.6593) = −12.659 eV. The error bar is √(0.013² + 0.102² + 0.001²), which is rounded to 0.10 eV.

Against the pure elements, with E_F = 0, E_f = −12.672 + (0.292) − (−6.751) + (+1)(0.554) = −5.08 ± 0.10 eV. It becomes −5.08 − (−5.71) = 0.63 eV when fixed by the rival phases.

Another start, from the atoms of charge +2, ended at nearly the same energy, in 47 min of wall time on 16 CPU cores.

```
1 F= -.10092229E+04 E0= -.10092229E+04  d E =-.140205E-38  mag=     1.0000
```

##### Charge 0, from void 6

VASP printed this energy after each step of the relaxation, in eV, and then these last iterations.

```
   1 F= -.10064546E+04 E0= -.10064542E+04  d E =-.809979E-03  mag=     0.0000
   1 F= -.10068952E+04 E0= -.10068951E+04  d E =-.100690E+04  mag=     0.0000
   2 F= -.10069511E+04 E0= -.10069510E+04  d E =-.100695E+04  mag=     0.0000
   3 F= -.10069907E+04 E0= -.10069906E+04  d E =-.100699E+04  mag=    -0.0000
   4 F= -.10070056E+04 E0= -.10070056E+04  d E =-.100701E+04  mag=     0.0000
   5 F= -.10067424E+04 E0= -.10067423E+04  d E =-.100674E+04  mag=     0.0000
   6 F= -.10070161E+04 E0= -.10070160E+04  d E =-.100702E+04  mag=     0.0000
   7 F= -.10070269E+04 E0= -.10070268E+04  d E =-.100703E+04  mag=     0.0000
   8 F= -.10068791E+04 E0= -.10068787E+04  d E =-.100688E+04  mag=    -0.0000
   9 F= -.10070361E+04 E0= -.10070360E+04  d E =-.100704E+04  mag=    -0.0000
  10 F= -.10070651E+04 E0= -.10070650E+04  d E =-.100707E+04  mag=    -0.0000
  11 F= -.10070445E+04 E0= -.10070445E+04  d E =-.100704E+04  mag=     0.0000
  12 F= -.10070818E+04 E0= -.10070818E+04  d E =-.100708E+04  mag=    -0.0000
  13 F= -.10071183E+04 E0= -.10071183E+04  d E =-.100712E+04  mag=    -0.0000
  14 F= -.10071330E+04 E0= -.10071330E+04  d E =-.100713E+04  mag=    -0.0000
  15 F= -.10071101E+04 E0= -.10071101E+04  d E =-.100711E+04  mag=     0.0000
  16 F= -.10071601E+04 E0= -.10071601E+04  d E =-.100716E+04  mag=     0.0000
  17 F= -.10071704E+04 E0= -.10071704E+04  d E =-.100717E+04  mag=     0.0000
  18 F= -.10071760E+04 E0= -.10071760E+04  d E =-.100718E+04  mag=     0.0000
  19 F= -.10069335E+04 E0= -.10069335E+04  d E =-.100693E+04  mag=    -0.0000
  20 F= -.10071737E+04 E0= -.10071737E+04  d E =-.100717E+04  mag=     0.0000
  21 F= -.10071805E+04 E0= -.10071805E+04  d E =-.100718E+04  mag=     0.0000
  22 F= -.10071749E+04 E0= -.10071749E+04  d E =-.100717E+04  mag=     0.0000
  23 F= -.10071880E+04 E0= -.10071880E+04  d E =-.100719E+04  mag=     0.0000
  24 F= -.10071012E+04 E0= -.10071012E+04  d E =-.100710E+04  mag=     0.0000
  25 F= -.10071926E+04 E0= -.10071926E+04  d E =-.100719E+04  mag=     0.0000
  26 F= -.10071987E+04 E0= -.10071987E+04  d E =-.100720E+04  mag=     0.0000
  27 F= -.10071710E+04 E0= -.10071710E+04  d E =-.100717E+04  mag=     0.0000
  28 F= -.10071975E+04 E0= -.10071975E+04  d E =-.100720E+04  mag=     0.0000
  29 F= -.10072033E+04 E0= -.10072033E+04  d E =-.100720E+04  mag=     0.0000
  30 F= -.10072048E+04 E0= -.10072048E+04  d E =-.100720E+04  mag=     0.0000
  31 F= -.10071268E+04 E0= -.10071268E+04  d E =-.100713E+04  mag=     0.0000
  32 F= -.10072078E+04 E0= -.10072078E+04  d E =-.100721E+04  mag=     0.0000
  33 F= -.10072201E+04 E0= -.10072201E+04  d E =-.100722E+04  mag=     0.0000
  34 F= -.10071413E+04 E0= -.10071413E+04  d E =-.100714E+04  mag=    -0.0000
  35 F= -.10072362E+04 E0= -.10072362E+04  d E =-.100724E+04  mag=     0.0000
  36 F= -.10072413E+04 E0= -.10072413E+04  d E =-.100724E+04  mag=    -0.0000
  37 F= -.10072047E+04 E0= -.10072047E+04  d E =-.100720E+04  mag=     0.0000
  38 F= -.10072436E+04 E0= -.10072436E+04  d E =-.100724E+04  mag=     0.0000
  39 F= -.10072454E+04 E0= -.10072454E+04  d E =-.100725E+04  mag=    -0.0000
  40 F= -.10072434E+04 E0= -.10072434E+04  d E =-.100724E+04  mag=    -0.0000
  41 F= -.10071828E+04 E0= -.10071828E+04  d E =-.100718E+04  mag=    -0.0000
  42 F= -.10072414E+04 E0= -.10072414E+04  d E =-.100724E+04  mag=    -0.0000
  43 F= -.10072451E+04 E0= -.10072451E+04  d E =-.100725E+04  mag=    -0.0000
   1 F= -.10072466E+04 E0= -.10072466E+04  d E =-.100605E-12  mag=    -0.0000

       N       E                     dE             d eps       ncg     rms          rms(c)
DAV:   1    -0.100724662910E+04   -0.10072E+04   -0.45165E-04   552   0.801E-02    0.459E-02
DAV:   2    -0.100724663752E+04   -0.84173E-05   -0.89208E-05   552   0.306E-02    0.394E-02
DAV:   3    -0.100724663809E+04   -0.57797E-06   -0.45862E-05   552   0.152E-02
   1 F= -.10072466E+04 E0= -.10072466E+04  d E =-.100605E-12  mag=    -0.0000

  free  energy   TOTEN  =     -1007.24663809 eV
  energy  without entropy=    -1007.24663809  energy(sigma->0) =    -1007.24663809
```

It started from PET-OMat's structure, with the bonds round one or two ions bent to hold the extra charge, slightly shaken. In 45 steps F fell by 0.79 eV, E0 ended at −1007.2466 eV, and the largest force ended at 0.112 eV/Å. The cell's moment is 0.00 μB. The relaxation and the second sampling of k took 169 min of wall time on 16 CPU cores.

Its atoms are Na 1 to 9, Ca 10 to 11, Cu 12 to 20, Br 21 to 56, Pd 57 to 58 and Hg 59 to 64. These are the relaxed atoms nearest to the defect, and any others that moved far or hold much spin, with the moments that VASP found in their spheres.

| Atom | From the defect (Å) | Offset x, y, z (Å) | Moved (Å) | Moment (μB) |
|---|---|---|---|---|
| Ca11 (the defect's) | 0.00 | 0.00 0.00 0.00 |  | 0.00 |
| Br48 | 2.84 | −2.78 −0.35 0.46 | 0.22 | 0.00 |
| Br22 | 2.87 | 0.69 −1.91 −2.03 | 0.12 | 0.04 |
| Br25 | 2.90 | 0.82 −1.86 2.06 | 0.17 | 0.00 |
| Br51 | 2.90 | 2.72 0.99 −0.14 | 0.21 | 0.00 |
| Br26 | 2.91 | −0.71 1.92 −2.07 | 0.01 | 0.00 |
| Br29 | 2.96 | −0.28 2.15 2.01 | 0.40 | 0.00 |
| Cu12 | 3.64 | −2.38 0.94 2.58 | 1.93 | 0.00 |
| Cu14 | 3.97 | −2.84 −2.75 0.29 | 0.23 | 0.01 |
| Pd57 | 3.98 | −1.74 −2.90 −2.09 | 0.09 | 0.66 |
| Hg59 | 4.12 | 3.60 −1.09 1.68 | 0.48 | 0.00 |
| Cu20 | 4.16 | 2.62 3.08 0.96 | 0.51 | 0.00 |
| Na1 | 4.17 | 1.48 −3.90 −0.01 | 0.17 | 0.00 |
| Na5 | 4.22 | 0.33 0.02 −4.20 | 0.11 | 0.00 |
| Hg60 | 4.27 | −3.45 1.26 −2.18 | 0.52 | 0.00 |
| Br27 | 4.76 | −2.35 −0.96 −4.04 | 0.37 | 0.04 |
| Cu16 | 5.01 | 0.77 2.62 4.19 | 0.30 | 0.00 |
| Br36 | 5.15 | 2.68 1.10 4.25 | 0.39 | 0.00 |
| Cu15 | 6.60 | −2.66 0.63 −6.00 | 0.65 | 0.02 |
| Br23 | 6.60 | −1.07 −4.93 −4.27 | 0.37 | −0.06 |
| Pd58 | 6.82 | −0.39 −6.45 −2.16 | 0.18 | −0.69 |
| Cu17 | 8.27 | −5.55 4.17 −4.50 | 0.40 | 0.00 |

These pairs are much closer than any of their kind in the perfect crystal: Cu–Ca at 3.64 Å and Pd–Ca at 3.98 Å.

VASP's levels round the last filled one were these, in eV.

```
 spin component 1
 k-point     1 :       0.2300   -0.2300   -0.3330
  band No.  band energies     occupation
    258       1.3687      1.00000
    259       1.3986      1.00000
    260       1.4405      1.00000
    261       1.4767      1.00000
    262       1.7049      1.00000
    263       1.9750      1.00000
    264       2.3452      0.00000
    265       2.5635      0.00000
    266       2.7960      0.00000
    267       2.9515      0.00000
    268       3.0955      0.00000
    269       3.1565      0.00000
 spin component 2
 k-point     1 :       0.2300   -0.2300   -0.3330
  band No.  band energies     occupation
    258       1.3225      1.00000
    259       1.3640      1.00000
    260       1.4242      1.00000
    261       1.5706      1.00000
    262       1.7953      1.00000
    263       1.9108      1.00000
    264       2.3325      0.00000
    265       2.5529      0.00000
    266       2.6827      0.00000
    267       2.8834      0.00000
    268       2.9932      0.00000
    269       3.1374      0.00000
```

The mean potential at the atoms differs from the perfect cell's so that −0.203 eV is added to each, and the perfect cell's highest filled level, 1.404 eV, is taken away. The shares are from VASP's projections on the atoms.

| Spin | Band | Level (eV) | Filling | Atoms spanned | Largest shares |
|---|---|---|---|---|---|
| up | 263 | 0.37 | 1.00 | 4.5 | Pd58 35%, Cu17 29%, Pd57 7% |
| up | 264 | 0.74 | 0.00 | 11.5 | Hg59 24%, Cu18 8%, Br47 8% |
| down | 262 | 0.19 | 1.00 | 5.9 | Pd58 35%, Cu13 11%, Br23 10% |
| down | 263 | 0.30 | 1.00 | 6.8 | Cu17 24%, Pd57 20%, Pd58 19% |
| down | 264 | 0.73 | 0.00 | 12 | Hg59 23%, Hg64 8%, Cu18 7% |

The orbital that holds the electron, or part of it, spans 4.5 atoms and lies near the conduction band's edge, so the electron has gone to the band. From this start the defect doesn't localise that carrier, so this isn't counted as a charge state of its own. The carrier is taken as free, which leaves out any weaker binding.

##### Charge 0, another start

VASP printed this energy after each step of the relaxation, in eV, and then these last iterations.

```
   1 F= -.10059215E+04 E0= -.10059119E+04  d E =-.191332E-01  mag=    -0.0191
   1 F= -.10063563E+04 E0= -.10063468E+04  d E =-.100636E+04  mag=     0.0027
   2 F= -.10064647E+04 E0= -.10064554E+04  d E =-.100646E+04  mag=     0.0174
   3 F= -.10065019E+04 E0= -.10064922E+04  d E =-.100650E+04  mag=     0.0095
   4 F= -.10065243E+04 E0= -.10065150E+04  d E =-.100652E+04  mag=     0.0786
   5 F= -.10065375E+04 E0= -.10065282E+04  d E =-.100654E+04  mag=     0.1046
   6 F= -.10065439E+04 E0= -.10065348E+04  d E =-.100654E+04  mag=     0.1068
   7 F= -.10065476E+04 E0= -.10065384E+04  d E =-.100655E+04  mag=     0.0991
   8 F= -.10065508E+04 E0= -.10065415E+04  d E =-.100655E+04  mag=     0.1096
   9 F= -.10065559E+04 E0= -.10065469E+04  d E =-.100656E+04  mag=     0.1320
  10 F= -.10065613E+04 E0= -.10065522E+04  d E =-.100656E+04  mag=     0.1047
  11 F= -.10065754E+04 E0= -.10065669E+04  d E =-.100658E+04  mag=     0.0127
  12 F= -.10065785E+04 E0= -.10065739E+04  d E =-.100658E+04  mag=     0.0075
  13 F= -.10066008E+04 E0= -.10065954E+04  d E =-.100660E+04  mag=     0.0017
  14 F= -.10066133E+04 E0= -.10066091E+04  d E =-.100661E+04  mag=     0.0056
  15 F= -.10066243E+04 E0= -.10066204E+04  d E =-.100662E+04  mag=     0.0112
  16 F= -.10065786E+04 E0= -.10065766E+04  d E =-.100658E+04  mag=    -0.0006
  17 F= -.10066323E+04 E0= -.10066291E+04  d E =-.100663E+04  mag=     0.0010
  18 F= -.10066408E+04 E0= -.10066377E+04  d E =-.100664E+04  mag=    -0.0009
  19 F= -.10066475E+04 E0= -.10066441E+04  d E =-.100665E+04  mag=    -0.0006
  20 F= -.10066552E+04 E0= -.10066509E+04  d E =-.100666E+04  mag=    -0.0097
  21 F= -.10066605E+04 E0= -.10066558E+04  d E =-.100666E+04  mag=    -0.0013
  22 F= -.10066650E+04 E0= -.10066598E+04  d E =-.100666E+04  mag=     0.0002
  23 F= -.10066636E+04 E0= -.10066573E+04  d E =-.100666E+04  mag=     0.0184
  24 F= -.10066697E+04 E0= -.10066635E+04  d E =-.100667E+04  mag=     0.0058
  25 F= -.10066701E+04 E0= -.10066646E+04  d E =-.100667E+04  mag=     0.0010
   1 F= -.10066718E+04 E0= -.10066657E+04  d E =-.121826E-01  mag=    -0.0029

       N       E                     dE             d eps       ncg     rms          rms(c)
...
DAV:  15    -0.100667096007E+04   -0.66870E-02   -0.21324E-03  1256   0.171E-01    0.150E+00
DAV:  16    -0.100666860960E+04    0.23505E-02   -0.16799E-02   688   0.117E-01    0.218E-01
DAV:  17    -0.100667212324E+04   -0.35136E-02   -0.45001E-03  1088   0.121E-01    0.520E-01
DAV:  18    -0.100667166721E+04    0.45603E-03   -0.37121E-04   744   0.423E-02    0.365E-01
DAV:  19    -0.100667180138E+04   -0.13417E-03   -0.61994E-05   576   0.372E-02    0.298E-01
DAV:  20    -0.100667182845E+04   -0.27072E-04   -0.68150E-04   576   0.428E-02
   1 F= -.10066718E+04 E0= -.10066657E+04  d E =-.121826E-01  mag=    -0.0029

  free  energy   TOTEN  =     -1006.67182845 eV
  energy  without entropy=    -1006.65964588  energy(sigma->0) =    -1006.66573716
```

It started from PET-MAD's structure, with the bonds round one or two ions bent to hold the extra charge, slightly shaken. In 27 steps F fell by 0.75 eV, E0 ended at −1006.6657 eV, and the largest force ended at 0.020 eV/Å. The cell's moment is 0.00 μB. The relaxation and the second sampling of k took 58 min of wall time on 16 CPU cores.

Its atoms are Na 1 to 9, Ca 10 to 11, Cu 12 to 20, Br 21 to 56, Pd 57 to 58 and Hg 59 to 64. These are the relaxed atoms nearest to the defect, and any others that moved far or hold much spin, with the moments that VASP found in their spheres.

| Atom | From the defect (Å) | Offset x, y, z (Å) | Moved (Å) | Moment (μB) |
|---|---|---|---|---|
| Ca11 (the defect's) | 0.00 | 0.00 0.00 0.00 |  | 0.00 |
| Br33 | 2.84 | −0.77 1.77 2.09 | 0.20 | 0.00 |
| Br31 | 2.86 | 2.80 0.22 −0.50 | 0.30 | 0.00 |
| Br42 | 2.89 | −0.93 1.47 −2.30 | 0.10 | 0.00 |
| Br41 | 2.90 | 0.65 −1.96 2.03 | 0.24 | 0.00 |
| Br28 | 2.93 | −2.69 −1.16 0.10 | 0.10 | 0.00 |
| Br38 | 3.09 | 0.36 −2.20 −2.13 | 0.29 | 0.00 |
| Cu17 | 3.46 | 2.27 2.52 −0.67 | 1.61 | 0.00 |
| Pd58 | 3.65 | 1.71 2.59 1.93 | 0.11 | 0.00 |
| Hg62 | 3.74 | −2.57 −1.26 −2.42 | 0.19 | 0.00 |
| Na3 | 4.21 | −0.24 −0.13 4.20 | 0.14 | 0.00 |
| Na8 | 4.27 | 1.24 −4.08 0.16 | 0.29 | 0.00 |
| Hg60 | 4.30 | 3.33 −1.38 2.36 | 0.24 | 0.00 |
| Br23 | 4.34 | 0.88 4.25 −0.06 | 0.34 | 0.00 |
| Br52 | 4.65 | 2.37 0.92 3.89 | 0.32 | 0.00 |
| Na2 | 5.54 | 5.27 1.70 0.12 | 0.31 | 0.00 |
| Br49 | 5.92 | 4.30 3.56 −1.99 | 0.33 | 0.00 |
| Br56 | 6.26 | 0.81 4.62 4.14 | 0.35 | 0.00 |
| Cu14 | 7.72 | 3.59 −5.08 4.57 | 0.43 | 0.00 |

These pairs are much closer than any of their kind in the perfect crystal: Cu–Ca at 3.46 Å and Pd–Ca at 3.65 Å.

VASP's levels round the last filled one were these, in eV. The second spin's were the same.

```
 spin component 1
 k-point     1 :       0.2300   -0.2300   -0.3330
  band No.  band energies     occupation
    258       1.3288      1.00000
    259       1.4119      1.00000
    260       1.4553      1.00000
    261       1.6055      1.00000
    262       1.7469      1.00000
    263       2.3016      0.86735
    264       2.3332      0.13155
    265       2.4543      0.00000
    266       2.6489      0.00000
    267       2.8818      0.00000
    268       3.0140      0.00000
    269       3.1720      0.00000
```

The mean potential at the atoms differs from the perfect cell's so that −0.188 eV is added to each, and the perfect cell's highest filled level, 1.404 eV, is taken away. The shares are from VASP's projections on the atoms.

| Band | Level (eV) | Filling | Atoms spanned | Largest shares |
|---|---|---|---|---|
| 262 | 0.16 | 1.00 | 6.4 | Pd58 24%, Pd57 24%, Cu14 16% |
| 263 | 0.71 | 0.87 | 4.8 | Pd58 39%, Pd57 22%, Br30 4% |
| 264 | 0.74 | 0.13 | 7.6 | Pd58 25%, Pd57 23%, Hg64 4% |

The orbital that holds the electron, or part of it, spans 4.8 atoms and lies near the conduction band's edge, so the electron has gone to the band. From this start the defect doesn't localise that carrier, so this isn't counted as a charge state of its own. The carrier is taken as free, which leaves out any weaker binding.

##### Its transition levels

Its lowest states cross where E_F = (−5.08 − (−5.81))/1 = 0.73 eV, from +2 to +1.

#### The Ca-on-Na antisite, on site Na8

##### Charge +1, from Na3

VASP printed this energy after each step of the relaxation, in eV, and then these last iterations.

```
   1 F= -.10036161E+04 E0= -.10036161E+04  d E =-.911970E-33
   1 F= -.10037120E+04 E0= -.10037120E+04  d E =-.100371E+04
   2 F= -.10037326E+04 E0= -.10037326E+04  d E =-.100373E+04
   3 F= -.10037424E+04 E0= -.10037424E+04  d E =-.100374E+04
   4 F= -.10037463E+04 E0= -.10037463E+04  d E =-.100375E+04
   5 F= -.10037483E+04 E0= -.10037483E+04  d E =-.100375E+04
   1 F= -.10037489E+04 E0= -.10037489E+04  d E =-.185190E-37

       N       E                     dE             d eps       ncg     rms          rms(c)
...
DAV:   2    -0.100376732910E+04    0.44141E-01   -0.21121E-01   752   0.202E+00    0.891E-01
DAV:   3    -0.100375013610E+04    0.17193E-01   -0.67232E-02   744   0.167E+00    0.433E-01
DAV:   4    -0.100374988175E+04    0.25435E-03   -0.39793E-02   864   0.187E+00    0.329E-01
DAV:   5    -0.100374906978E+04    0.81198E-03   -0.11313E-02   840   0.108E+00    0.161E-01
DAV:   6    -0.100374903457E+04    0.35206E-04   -0.22764E-03   672   0.237E-01    0.108E-01
DAV:   7    -0.100374894140E+04    0.93171E-04   -0.75796E-04   376   0.326E-01
   1 F= -.10037489E+04 E0= -.10037489E+04  d E =-.185190E-37

  free  energy   TOTEN  =     -1003.74894140 eV
  energy  without entropy=    -1003.74894140  energy(sigma->0) =    -1003.74894140
```

At this charge every ion could keep its nominal one. It started from the perfect crystal's positions, slightly shaken. In 7 steps F fell by 0.13 eV, E0 ended at −1003.7489 eV, and the largest force ended at 0.028 eV/Å. Its electrons are even in number, and this run had no unpaired spins. The relaxation and the second sampling of k took 10 min of wall time on 16 CPU cores.

Its atoms are Na 1 to 8, Ca 9 to 10, Cu 11 to 19, Br 20 to 55, Pd 56 to 57 and Hg 58 to 63. These are the relaxed atoms nearest to the defect, and any others that moved far.

| Atom | From the defect (Å) | Offset x, y, z (Å) | Moved (Å) |
|---|---|---|---|
| Ca9 (the defect's) | 0.00 | 0.00 0.00 0.00 | 0.03 |
| Br50 | 2.85 | −2.62 −1.10 −0.24 | 0.06 |
| Br51 | 2.87 | 2.54 1.32 −0.06 | 0.03 |
| Br40 | 2.88 | 1.07 −1.96 −1.82 | 0.02 |
| Br32 | 2.89 | −0.37 1.91 −2.14 | 0.05 |
| Br49 | 2.90 | −0.99 1.63 2.17 | 0.03 |
| Br45 | 2.95 | 0.64 −1.92 2.14 | 0.06 |
| Cu19 | 3.46 | −3.13 0.74 1.27 | 0.04 |
| Hg58 | 3.89 | −1.87 −2.95 1.71 | 0.18 |
| Pd57 | 3.95 | 1.99 2.74 −2.04 | 0.02 |
| Hg59 | 4.25 | 3.60 −1.29 −1.85 | 0.18 |
| Ca10 | 4.31 | 0.14 −0.01 4.31 | 0.06 |
| Cu12 | 4.49 | −2.15 3.51 −1.79 | 0.09 |
| Br27 | 4.62 | −2.28 −1.05 −3.88 | 0.02 |

These pairs are much closer than any of their kind in the perfect crystal: Ca–Cu at 3.46 Å, Ca–Pd at 3.95 Å and Ca–Ca at 4.31 Å.

VASP's levels round the last filled one were these, in eV.

```
 k-point     1 :       0.2300   -0.2300   -0.3330
  band No.  band energies     occupation
    254       1.1125      2.00000
    255       1.2130      2.00000
    256       1.2567      2.00000
    257       1.3081      2.00000
    258       1.3769      2.00000
    259       1.4482      2.00000
    260       1.8832      0.00000
    261       2.0605      0.00000
    262       2.3243      0.00000
    263       2.5675      0.00000
    264       2.8709      0.00000
    265       3.1369      0.00000
```

The mean potential at the atoms differs from the perfect cell's so that −0.055 eV is added to each, and the perfect cell's highest filled level, 1.404 eV, is taken away. The shares are from VASP's projections on the atoms.

| Band | Level (eV) | Filling | Atoms spanned | Largest shares |
|---|---|---|---|---|
| 259 | −0.01 | 1.00 | 6.4 | Cu15 32%, Cu14 16%, Cu11 12% |
| 260 | 0.42 | 0.00 | 3.4 | Pd57 51%, Br22 11%, Br29 9% |

VASP's potentials at the atoms were these, in eV.

```
       1 -52.2110       2 -52.2906       3 -52.1279       4 -52.1407       5 -52.4443
       6 -52.1412       7 -52.2430       8 -52.2750       9 -52.1536      10 -51.9039
      11 -73.5352      12 -73.8140      13 -73.6065      14 -73.6416      15 -73.3259
      16 -73.5883      17 -74.3156      18 -74.1736      19 -73.4261      20 -69.0276
      21 -68.7652      22 -69.1969      23 -68.8626      24 -69.3999      25 -68.9966
      26 -69.1225      27 -68.6394      28 -69.1413      29 -69.1147      30 -69.0164
      31 -69.1348      32 -69.5517      33 -68.8967      34 -68.9869      35 -68.9458
      36 -69.4073      37 -68.5833      38 -69.0168      39 -69.2589      40 -68.9997
      41 -69.1134      42 -68.6280      43 -69.2827      44 -68.5759      45 -69.2856
      46 -68.9055      47 -68.9816      48 -68.4018      49 -68.9852      50 -69.0918
      51 -69.2290      52 -68.4417      53 -69.1361      54 -69.1516      55 -69.0027
      56 -83.7928      57 -83.9441      58 -47.2463      59 -47.1727      60 -47.2578
      61 -47.0924      62 -47.1147      63 -47.1563
```

The point-charge model gives +0.177 eV for the images. Beyond 5.95 Å the 35 far atoms' potentials differ from the model's by −0.044 V, with a scatter of 0.046 V. So E_corr = 0.177 − (+1)(−0.044) = +0.222 eV.

E_defect − E_perfect = −1003.7489 − (−996.5568) = −7.192 eV.

With the second sampling of k the same atoms gave this.

```
   1 F= -.10038499E+04 E0= -.10038499E+04  d E =-.439312E-40
```

There the difference is −1003.8499 − (−996.6593) = −7.191 eV. The error bar is √(0.002² + 0.046² + 0.001²), which is rounded to 0.05 eV.

Against the pure elements, with E_F = 0, E_f = −7.192 + (0.222) + (−3.274) − (−6.751) + (+1)(0.554) = −2.94 ± 0.05 eV. It becomes −2.94 + (−3.03) − (−5.71) = −0.26 eV when fixed by the rival phases.

##### Charge +1, another start

VASP printed this energy after each step of the relaxation, in eV, and then these last iterations.

```
   1 F= -.10035361E+04 E0= -.10035361E+04  d E =-.134560E-13
   1 F= -.10036621E+04 E0= -.10036621E+04  d E =-.100366E+04
   2 F= -.10036892E+04 E0= -.10036892E+04  d E =-.100369E+04
   3 F= -.10036973E+04 E0= -.10036973E+04  d E =-.100370E+04
   4 F= -.10037018E+04 E0= -.10037018E+04  d E =-.100370E+04
   5 F= -.10037047E+04 E0= -.10037047E+04  d E =-.100370E+04
   6 F= -.10037062E+04 E0= -.10037062E+04  d E =-.100371E+04
   7 F= -.10037078E+04 E0= -.10037078E+04  d E =-.100371E+04
   1 F= -.10037080E+04 E0= -.10037080E+04  d E =-.449202E-17

       N       E                     dE             d eps       ncg     rms          rms(c)
...
DAV:   4    -0.100371238487E+04    0.39026E-02   -0.36650E-01   832   0.627E+00    0.108E+00
DAV:   5    -0.100370895940E+04    0.34255E-02   -0.10628E-01   880   0.293E+00    0.523E-01
DAV:   6    -0.100370883481E+04    0.12459E-03   -0.21533E-02   752   0.113E+00    0.369E-01
DAV:   7    -0.100370793780E+04    0.89700E-03   -0.10868E-02   768   0.108E+00    0.133E-01
DAV:   8    -0.100370797218E+04   -0.34381E-04   -0.26827E-03   688   0.401E-01    0.671E-02
DAV:   9    -0.100370796824E+04    0.39471E-05   -0.44262E-04   376   0.196E-01
   1 F= -.10037080E+04 E0= -.10037080E+04  d E =-.449202E-17

  free  energy   TOTEN  =     -1003.70796824 eV
  energy  without entropy=    -1003.70796824  energy(sigma->0) =    -1003.70796824
```

At this charge every ion could keep its nominal one. It started from the perfect crystal's positions, slightly shaken. In 9 steps F fell by 0.17 eV, E0 ended at −1003.7080 eV, and the largest force ended at 0.033 eV/Å. Its electrons are even in number, and this run had no unpaired spins. The relaxation and the second sampling of k took 36 min of wall time on 16 CPU cores.

Its atoms are Na 1 to 8, Ca 9 to 10, Cu 11 to 19, Br 20 to 55, Pd 56 to 57 and Hg 58 to 63. These are the relaxed atoms nearest to the defect, and any others that moved far.

| Atom | From the defect (Å) | Offset x, y, z (Å) | Moved (Å) |
|---|---|---|---|
| Ca9 (the defect's) | 0.00 | 0.00 0.00 0.00 | 0.10 |
| Br26 | 2.84 | 2.81 0.36 0.17 | 0.07 |
| Br40 | 2.87 | −0.55 1.74 2.21 | 0.07 |
| Br23 | 2.88 | −2.63 −1.18 0.18 | 0.04 |
| Br37 | 2.90 | −0.94 1.44 −2.33 | 0.08 |
| Br33 | 2.94 | 0.47 −2.16 −1.94 | 0.06 |
| Br36 | 3.02 | 0.82 −1.90 2.20 | 0.06 |
| Hg60 | 3.58 | −2.34 −1.32 −2.36 | 0.19 |
| Hg59 | 4.02 | 1.87 2.71 2.32 | 0.10 |
| Pd56 | 4.03 | 3.22 −1.15 2.13 | 0.02 |
| Br30 | 4.13 | 1.24 3.92 −0.40 | 0.08 |
| Cu14 | 4.26 | 2.28 2.80 −2.27 | 0.06 |
| Br39 | 4.49 | 2.53 0.77 −3.63 | 0.06 |
| Cu15 | 4.55 | 1.88 −1.63 −3.81 | 0.02 |

These pairs are much closer than any of their kind in the perfect crystal: Ca–Pd at 4.03 Å.

VASP's levels round the last filled one were these, in eV.

```
 k-point     1 :       0.2300   -0.2300   -0.3330
  band No.  band energies     occupation
    254       1.1840      2.00000
    255       1.2444      2.00000
    256       1.2928      2.00000
    257       1.3430      2.00000
    258       1.4541      2.00000
    259       1.5110      2.00000
    260       1.9450      0.00000
    261       2.0324      0.00000
    262       2.4486      0.00000
    263       2.6711      0.00000
    264       2.8637      0.00000
    265       2.9658      0.00000
```

The mean potential at the atoms differs from the perfect cell's so that −0.059 eV is added to each, and the perfect cell's highest filled level, 1.404 eV, is taken away. The shares are from VASP's projections on the atoms.

| Band | Level (eV) | Filling | Atoms spanned | Largest shares |
|---|---|---|---|---|
| 259 | 0.05 | 1.00 | 2.8 | Cu19 58%, Cu15 15%, Br28 5% |
| 260 | 0.48 | 0.00 | 4.3 | Pd56 44%, Br21 9%, Br55 9% |

VASP's potentials at the atoms were these, in eV.

```
       1 -52.1992       2 -52.3508       3 -52.1528       4 -52.2480       5 -52.2402
       6 -52.3888       7 -52.0834       8 -52.2327       9 -52.2697      10 -51.8212
      11 -73.4994      12 -73.7900      13 -73.6349      14 -73.6604      15 -73.3414
      16 -73.5387      17 -74.2012      18 -74.1348      19 -73.2146      20 -69.0003
      21 -68.8224      22 -69.0920      23 -69.3247      24 -69.3790      25 -69.0085
      26 -69.2612      27 -68.7495      28 -69.0914      29 -69.0664      30 -69.0756
      31 -69.2317      32 -69.2769      33 -69.0856      34 -69.0613      35 -68.9260
      36 -69.5858      37 -68.7705      38 -69.0929      39 -69.2593      40 -69.0514
      41 -69.1307      42 -68.6983      43 -69.1901      44 -68.6267      45 -68.9797
      46 -68.7647      47 -68.9663      48 -68.5022      49 -68.5209      50 -68.7458
      51 -69.0668      52 -68.4943      53 -69.0966      54 -69.0498      55 -69.0705
      56 -83.8455      57 -83.8712      58 -47.0999      59 -47.1985      60 -47.4688
      61 -47.2001      62 -47.2390      63 -47.1008
```

The point-charge model gives +0.177 eV for the images. Beyond 5.95 Å the 34 far atoms' potentials differ from the model's by −0.043 V, with a scatter of 0.043 V. So E_corr = 0.177 − (+1)(−0.043) = +0.220 eV.

E_defect − E_perfect = −1003.7080 − (−996.5568) = −7.151 eV.

With the second sampling of k the same atoms gave this.

```
   1 F= -.10038105E+04 E0= -.10038105E+04  d E =-.918949E-28
```

There the difference is −1003.8105 − (−996.6593) = −7.151 eV. The error bar is √(0.000² + 0.043² + 0.001²), which is rounded to 0.05 eV.

Against the pure elements, with E_F = 0, E_f = −7.151 + (0.220) + (−3.274) − (−6.751) + (+1)(0.554) = −2.90 ± 0.05 eV. It becomes −2.90 + (−3.03) − (−5.71) = −0.22 eV when fixed by the rival phases. The first start shown for this charge has a formation energy lower by 0.039 eV, and that one counts.

##### Charge 0, from Na3

VASP printed this energy after each step of the relaxation, in eV, and then these last iterations.

```
   1 F= -.10014880E+04 E0= -.10014844E+04  d E =-.709167E-02  mag=     1.0046
   1 F= -.10018186E+04 E0= -.10018160E+04  d E =-.100182E+04  mag=    -0.7129
   2 F= -.10019590E+04 E0= -.10019552E+04  d E =-.100196E+04  mag=    -0.7853
   3 F= -.10017868E+04 E0= -.10017868E+04  d E =-.100179E+04  mag=    -1.0005
   4 F= -.10019553E+04 E0= -.10019553E+04  d E =-.100196E+04  mag=    -1.0012
   5 F= -.10019727E+04 E0= -.10019727E+04  d E =-.100197E+04  mag=    -0.9996
   6 F= -.10019839E+04 E0= -.10019839E+04  d E =-.100198E+04  mag=    -1.0006
   7 F= -.10019915E+04 E0= -.10019915E+04  d E =-.100199E+04  mag=    -0.9994
   8 F= -.10019968E+04 E0= -.10019968E+04  d E =-.100200E+04  mag=    -0.9996
   9 F= -.10019992E+04 E0= -.10019992E+04  d E =-.100200E+04  mag=    -1.0009
  10 F= -.10019975E+04 E0= -.10019975E+04  d E =-.100200E+04  mag=    -1.0004
  11 F= -.10020012E+04 E0= -.10020012E+04  d E =-.100200E+04  mag=    -1.0005
  12 F= -.10020029E+04 E0= -.10020029E+04  d E =-.100200E+04  mag=    -1.0005
  13 F= -.10020046E+04 E0= -.10020046E+04  d E =-.100200E+04  mag=    -1.0001
  14 F= -.10020040E+04 E0= -.10020040E+04  d E =-.100200E+04  mag=    -0.9999
  15 F= -.10020057E+04 E0= -.10020057E+04  d E =-.100201E+04  mag=    -1.0001
   1 F= -.10020056E+04 E0= -.10020056E+04  d E =-.535733E-16  mag=    -1.0000

       N       E                     dE             d eps       ncg     rms          rms(c)
...
DAV:   3    -0.100200564372E+04    0.29631E-01   -0.14583E-01  1512   0.254E+00    0.831E-01
DAV:   4    -0.100200660275E+04   -0.95903E-03   -0.95386E-02  1664   0.279E+00    0.507E-01
DAV:   5    -0.100200609605E+04    0.50670E-03   -0.24010E-02  1664   0.150E+00    0.284E-01
DAV:   6    -0.100200595492E+04    0.14113E-03   -0.47325E-03  1344   0.604E-01    0.198E-01
DAV:   7    -0.100200564015E+04    0.31477E-03   -0.27381E-03  1328   0.543E-01    0.699E-02
DAV:   8    -0.100200563396E+04    0.61942E-05   -0.57778E-04   832   0.153E-01
   1 F= -.10020056E+04 E0= -.10020056E+04  d E =-.535733E-16  mag=    -1.0000

  free  energy   TOTEN  =     -1002.00563396 eV
  energy  without entropy=    -1002.00563396  energy(sigma->0) =    -1002.00563396
```

It has 1 electron more than the nominal charges would give. It started from PET-OMat's structure, with the bonds round one or two ions bent to hold the extra charge, slightly shaken. In 17 steps F fell by 0.52 eV, E0 ended at −1002.0056 eV, and the largest force ended at 0.025 eV/Å. The cell's moment is −1.00 μB. The relaxation and the second sampling of k took 73 min of wall time on 16 CPU cores.

Its atoms are Na 1 to 8, Ca 9 to 10, Cu 11 to 19, Br 20 to 55, Pd 56 to 57 and Hg 58 to 63. These are the relaxed atoms nearest to the defect, and any others that moved far or hold much spin, with the moments that VASP found in their spheres.

| Atom | From the defect (Å) | Offset x, y, z (Å) | Moved (Å) | Moment (μB) |
|---|---|---|---|---|
| Ca9 (the defect's) | 0.00 | 0.00 0.00 0.00 | 0.11 | 0.00 |
| Br51 | 2.83 | 2.60 1.11 0.06 | 0.16 | −0.05 |
| Br32 | 2.83 | −0.51 1.78 −2.14 | 0.18 | −0.06 |
| Br50 | 2.88 | −2.63 −1.16 −0.17 | 0.05 | 0.00 |
| Br40 | 2.89 | 1.02 −2.07 −1.74 | 0.05 | 0.00 |
| Br49 | 2.91 | −1.01 1.59 2.22 | 0.06 | 0.00 |
| Br45 | 3.01 | 0.61 −1.98 2.18 | 0.09 | 0.00 |
| Cu19 | 3.49 | −3.16 0.69 1.31 | 0.04 | 0.00 |
| Pd57 | 3.88 | 1.96 2.67 −2.02 | 0.05 | −0.69 |
| Hg58 | 3.98 | −1.90 −3.03 1.74 | 0.18 | 0.00 |
| Hg59 | 4.11 | 3.52 −1.26 −1.71 | 0.07 | 0.00 |
| Ca10 | 4.35 | 0.09 −0.08 4.35 | 0.06 | 0.00 |
| Cu12 | 4.47 | −2.24 3.42 −1.81 | 0.19 | −0.01 |
| Br27 | 4.62 | −2.32 −1.14 −3.83 | 0.03 | 0.00 |
| Cu16 | 5.16 | 1.46 1.95 −4.55 | 0.33 | −0.01 |
| Hg62 | 6.97 | −2.70 2.77 −5.80 | 0.32 | 0.00 |

These pairs are much closer than any of their kind in the perfect crystal: Ca–Cu at 3.49 Å, Ca–Pd at 3.88 Å and Ca–Ca at 4.35 Å.

VASP's levels round the last filled one were these, in eV.

```
 spin component 1
 k-point     1 :       0.2300   -0.2300   -0.3330
  band No.  band energies     occupation
    254       1.1981      1.00000
    255       1.2155      1.00000
    256       1.2730      1.00000
    257       1.3280      1.00000
    258       1.3918      1.00000
    259       1.7364      1.00000
    260       2.0606      0.00000
    261       2.2926      0.00000
    262       2.4956      0.00000
    263       2.7399      0.00000
    264       2.8979      0.00000
    265       3.1160      0.00000
 spin component 2
 k-point     1 :       0.2300   -0.2300   -0.3330
  band No.  band energies     occupation
    255       1.1963      1.00000
    256       1.2403      1.00000
    257       1.3207      1.00000
    258       1.3736      1.00000
    259       1.5250      1.00000
    260       1.6338      1.00000
    261       2.0647      0.00000
    262       2.2938      0.00000
    263       2.4949      0.00000
    264       2.8464      0.00000
    265       3.0910      0.00000
    266       3.1678      0.00000
```

The mean potential at the atoms differs from the perfect cell's so that −0.089 eV is added to each, and the perfect cell's highest filled level, 1.404 eV, is taken away. The shares are from VASP's projections on the atoms.

| Spin | Band | Level (eV) | Filling | Atoms spanned | Largest shares |
|---|---|---|---|---|---|
| up | 259 | 0.24 | 1.00 | 4.1 | Pd57 36%, Cu16 33%, Br22 6% |
| up | 260 | 0.57 | 0.00 | 3.7 | Pd56 49%, Br21 9%, Br55 9% |
| down | 260 | 0.14 | 1.00 | 4.9 | Pd57 34%, Cu16 28%, Br32 7% |
| down | 261 | 0.57 | 0.00 | 3.7 | Pd56 49%, Br55 9%, Br21 9% |

E_defect − E_perfect = −1002.0056 − (−996.5568) = −5.449 eV.

With the second sampling of k the same atoms gave this.

```
   1 F= -.10020957E+04 E0= -.10020957E+04  d E =-.134146E-12  mag=    -1.0001
```

There the difference is −1002.0957 − (−996.6593) = −5.436 eV. The error bar is √(0.012² + 0.001²), which is rounded to 0.01 eV.

Against the pure elements, with E_F = 0, E_f = −5.449 + (−3.274) − (−6.751) = −1.97 ± 0.01 eV. It becomes −1.97 + (−3.03) − (−5.71) = 0.71 eV when fixed by the rival phases.

##### Charge 0, another start

VASP printed this energy after each step of the relaxation, in eV, and then these last iterations.

```
   1 F= -.10013786E+04 E0= -.10013775E+04  d E =-.206502E-02  mag=     1.0015
   1 F= -.10017213E+04 E0= -.10017209E+04  d E =-.100172E+04  mag=     1.0603
   2 F= -.10018158E+04 E0= -.10018157E+04  d E =-.100182E+04  mag=     1.0041
   3 F= -.10018377E+04 E0= -.10018377E+04  d E =-.100184E+04  mag=     1.0016
   4 F= -.10018689E+04 E0= -.10018689E+04  d E =-.100187E+04  mag=     0.9999
   5 F= -.10018855E+04 E0= -.10018855E+04  d E =-.100189E+04  mag=     1.0012
   6 F= -.10018963E+04 E0= -.10018963E+04  d E =-.100190E+04  mag=     0.9997
   7 F= -.10019007E+04 E0= -.10019007E+04  d E =-.100190E+04  mag=     1.0000
   8 F= -.10019048E+04 E0= -.10019048E+04  d E =-.100190E+04  mag=     0.9999
   9 F= -.10019055E+04 E0= -.10019055E+04  d E =-.100191E+04  mag=     0.9994
  10 F= -.10019124E+04 E0= -.10019124E+04  d E =-.100191E+04  mag=     1.0001
  11 F= -.10019187E+04 E0= -.10019187E+04  d E =-.100192E+04  mag=     0.9998
  12 F= -.10019168E+04 E0= -.10019168E+04  d E =-.100192E+04  mag=     0.9998
  13 F= -.10019199E+04 E0= -.10019199E+04  d E =-.100192E+04  mag=     0.9999
  14 F= -.10019156E+04 E0= -.10019156E+04  d E =-.100192E+04  mag=     1.0004
  15 F= -.10019222E+04 E0= -.10019222E+04  d E =-.100192E+04  mag=     1.0000
  16 F= -.10019165E+04 E0= -.10019165E+04  d E =-.100192E+04  mag=     1.0000
  17 F= -.10019253E+04 E0= -.10019253E+04  d E =-.100193E+04  mag=     1.0000
   1 F= -.10019255E+04 E0= -.10019255E+04  d E =-.797339E-20  mag=     1.0000

       N       E                     dE             d eps       ncg     rms          rms(c)
...
DAV:   4    -0.100192381795E+04    0.21363E-01   -0.21797E-01  1688   0.500E+00    0.583E-01
DAV:   5    -0.100192602213E+04   -0.22042E-02   -0.53006E-02  1704   0.130E+00    0.322E-01
DAV:   6    -0.100192629571E+04   -0.27358E-03   -0.15339E-02  1512   0.109E+00    0.273E-01
DAV:   7    -0.100192557072E+04    0.72499E-03   -0.40492E-03  1344   0.676E-01    0.105E-01
DAV:   8    -0.100192548492E+04    0.85799E-04   -0.15988E-03  1216   0.289E-01    0.464E-02
DAV:   9    -0.100192548022E+04    0.47001E-05   -0.57691E-04   808   0.195E-01
   1 F= -.10019255E+04 E0= -.10019255E+04  d E =-.797339E-20  mag=     1.0000

  free  energy   TOTEN  =     -1001.92548022 eV
  energy  without entropy=    -1001.92548022  energy(sigma->0) =    -1001.92548022
```

It has 1 electron more than the nominal charges would give. It started from PET-MAD's structure, with the bonds round one or two ions bent to hold the extra charge, slightly shaken. In 19 steps F fell by 0.55 eV, E0 ended at −1001.9255 eV, and the largest force ended at 0.031 eV/Å. The cell's moment is 1.00 μB. The relaxation and the second sampling of k took 121 min of wall time on 16 CPU cores.

Its atoms are Na 1 to 8, Ca 9 to 10, Cu 11 to 19, Br 20 to 55, Pd 56 to 57 and Hg 58 to 63. These are the relaxed atoms nearest to the defect, and any others that moved far or hold much spin, with the moments that VASP found in their spheres.

| Atom | From the defect (Å) | Offset x, y, z (Å) | Moved (Å) | Moment (μB) |
|---|---|---|---|---|
| Ca9 (the defect's) | 0.00 | 0.00 0.00 0.00 | 0.25 | 0.00 |
| Br26 | 2.81 | 2.73 0.66 −0.02 | 0.20 | 0.05 |
| Br36 | 2.88 | 0.69 −1.80 2.14 | 0.16 | 0.05 |
| Br40 | 2.88 | −0.58 1.90 2.09 | 0.10 | 0.00 |
| Br23 | 2.89 | −2.69 −1.06 0.07 | 0.08 | 0.00 |
| Br33 | 2.92 | 0.43 −2.05 −2.04 | 0.12 | 0.00 |
| Br37 | 2.96 | −0.91 1.56 −2.35 | 0.16 | 0.00 |
| Hg60 | 3.59 | −2.38 −1.08 −2.47 | 0.15 | 0.00 |
| Hg59 | 3.92 | 1.90 2.71 2.10 | 0.13 | 0.00 |
| Pd56 | 3.92 | 3.17 −1.02 2.07 | 0.05 | 0.67 |
| Br30 | 4.34 | 1.20 4.14 −0.51 | 0.03 | 0.00 |
| Cu14 | 4.36 | 2.27 2.91 −2.32 | 0.08 | 0.01 |
| Cu15 | 4.54 | 1.87 −1.45 −3.87 | 0.05 | 0.00 |
| Br39 | 4.65 | 2.54 0.94 −3.78 | 0.08 | 0.00 |
| Cu13 | 5.22 | 2.41 −0.80 4.56 | 0.55 | 0.01 |
| Br55 | 6.18 | 3.64 −2.72 4.20 | 0.31 | 0.06 |

These pairs are much closer than any of their kind in the perfect crystal: Ca–Pd at 3.92 Å.

VASP's levels round the last filled one were these, in eV.

```
 spin component 1
 k-point     1 :       0.2300   -0.2300   -0.3330
  band No.  band energies     occupation
    255       1.2435      1.00000
    256       1.2912      1.00000
    257       1.3636      1.00000
    258       1.4527      1.00000
    259       1.5082      1.00000
    260       1.6768      1.00000
    261       2.0027      0.00000
    262       2.4046      0.00000
    263       2.6120      0.00000
    264       2.8070      0.00000
    265       2.8900      0.00000
    266       3.1143      0.00000
 spin component 2
 k-point     1 :       0.2300   -0.2300   -0.3330
  band No.  band energies     occupation
    254       1.2114      1.00000
    255       1.2739      1.00000
    256       1.3013      1.00000
    257       1.4012      1.00000
    258       1.5136      1.00000
    259       1.6472      1.00000
    260       2.0096      0.00000
    261       2.3925      0.00000
    262       2.6068      0.00000
    263       2.7582      0.00000
    264       2.8528      0.00000
    265       2.8999      0.00000
```

The mean potential at the atoms differs from the perfect cell's so that −0.091 eV is added to each, and the perfect cell's highest filled level, 1.404 eV, is taken away. The shares are from VASP's projections on the atoms.

| Spin | Band | Level (eV) | Filling | Atoms spanned | Largest shares |
|---|---|---|---|---|---|
| up | 260 | 0.18 | 1.00 | 6.1 | Pd56 35%, Cu13 13%, Br21 7% |
| up | 261 | 0.51 | 0.00 | 3.4 | Pd57 50%, Br32 10%, Br22 10% |
| down | 259 | 0.15 | 1.00 | 4.9 | Pd56 37%, Cu13 24%, Cu16 6% |
| down | 260 | 0.52 | 0.00 | 3.4 | Pd57 51%, Br32 10%, Br22 10% |

E_defect − E_perfect = −1001.9255 − (−996.5568) = −5.369 eV.

With the second sampling of k the same atoms gave this.

```
   1 F= -.10020252E+04 E0= -.10020252E+04  d E =-.798051E-14  mag=     1.0000
```

There the difference is −1002.0252 − (−996.6593) = −5.366 eV. The error bar is √(0.003² + 0.001²), which is rounded to 0.01 eV.

Against the pure elements, with E_F = 0, E_f = −5.369 + (−3.274) − (−6.751) = −1.89 ± 0.01 eV. It becomes −1.89 + (−3.03) − (−5.71) = 0.79 eV when fixed by the rival phases. The first start shown for this charge has a formation energy lower by 0.080 eV, and that one counts.

##### Charge −1

VASP printed this energy after each step of the relaxation, in eV, and then these last iterations.

```
   1 F= -.99866620E+03 E0= -.99866260E+03  d E =-.719029E-02  mag=    -0.0277
   1 F= -.99926535E+03 E0= -.99926331E+03  d E =-.999265E+03  mag=    -0.0028
   2 F= -.99939005E+03 E0= -.99938819E+03  d E =-.999390E+03  mag=    -0.0032
   3 F= -.99944109E+03 E0= -.99943900E+03  d E =-.999441E+03  mag=     0.0039
   4 F= -.99948025E+03 E0= -.99947731E+03  d E =-.999480E+03  mag=     0.0105
   5 F= -.99951401E+03 E0= -.99951012E+03  d E =-.999514E+03  mag=     0.0112
   6 F= -.99954074E+03 E0= -.99953654E+03  d E =-.999541E+03  mag=     0.0077
   7 F= -.99956692E+03 E0= -.99956304E+03  d E =-.999567E+03  mag=    -0.0204
   8 F= -.99958171E+03 E0= -.99957792E+03  d E =-.999582E+03  mag=    -0.0600
   9 F= -.99959117E+03 E0= -.99958776E+03  d E =-.999591E+03  mag=    -0.1751
  10 F= -.99959912E+03 E0= -.99959566E+03  d E =-.999599E+03  mag=    -0.2547
  11 F= -.99960341E+03 E0= -.99959977E+03  d E =-.999603E+03  mag=    -0.3064
  12 F= -.99960714E+03 E0= -.99960306E+03  d E =-.999607E+03  mag=    -0.3571
  13 F= -.99961088E+03 E0= -.99960673E+03  d E =-.999611E+03  mag=    -0.3618
  14 F= -.99961380E+03 E0= -.99960967E+03  d E =-.999614E+03  mag=    -0.3918
  15 F= -.99961632E+03 E0= -.99961217E+03  d E =-.999616E+03  mag=    -0.3998
  16 F= -.99961884E+03 E0= -.99961478E+03  d E =-.999619E+03  mag=    -0.4145
  17 F= -.99961557E+03 E0= -.99961215E+03  d E =-.999616E+03  mag=    -0.3922
  18 F= -.99962286E+03 E0= -.99961918E+03  d E =-.999623E+03  mag=    -0.3470
  19 F= -.99963607E+03 E0= -.99963266E+03  d E =-.999636E+03  mag=    -0.3030
  20 F= -.99964324E+03 E0= -.99963996E+03  d E =-.999643E+03  mag=    -0.2762
  21 F= -.99964926E+03 E0= -.99964632E+03  d E =-.999649E+03  mag=    -0.0968
  22 F= -.99965414E+03 E0= -.99965132E+03  d E =-.999654E+03  mag=    -0.0587
  23 F= -.99966173E+03 E0= -.99965868E+03  d E =-.999662E+03  mag=    -0.0550
  24 F= -.99966678E+03 E0= -.99966366E+03  d E =-.999667E+03  mag=     0.0073
  25 F= -.99966567E+03 E0= -.99966255E+03  d E =-.999666E+03  mag=     0.0176
  26 F= -.99967085E+03 E0= -.99966764E+03  d E =-.999671E+03  mag=    -0.0047
   1 F= -.99967170E+03 E0= -.99966856E+03  d E =-.628097E-02  mag=     0.0080

       N       E                     dE             d eps       ncg     rms          rms(c)
...
DAV:  14    -0.999673590801E+03   -0.68143E-02   -0.20104E-02  1424   0.536E-01    0.154E+00
DAV:  15    -0.999670349546E+03    0.32413E-02   -0.64298E-03  1048   0.283E-01    0.931E-01
DAV:  16    -0.999670557379E+03   -0.20783E-03   -0.56441E-03  1264   0.154E-01    0.375E-01
DAV:  17    -0.999671540336E+03   -0.98296E-03   -0.10755E-03   952   0.151E-01    0.146E-01
DAV:  18    -0.999671811419E+03   -0.27108E-03   -0.53587E-04   688   0.110E-01    0.262E-01
DAV:  19    -0.999671695834E+03    0.11559E-03   -0.40064E-04   632   0.818E-02
   1 F= -.99967170E+03 E0= -.99966856E+03  d E =-.628097E-02  mag=     0.0080

  free  energy   TOTEN  =      -999.67169583 eV
  energy  without entropy=     -999.66541487  energy(sigma->0) =     -999.66855535
```

It started from the perfect crystal's positions, with the bonds round one or two ions bent to hold the extra charge, slightly shaken. In 28 steps F fell by 1.01 eV, E0 ended at −999.6686 eV, and the largest force ended at 0.029 eV/Å. The cell's moment is 0.00 μB. The relaxation and the second sampling of k took 34 min of wall time on 16 CPU cores.

Its atoms are Na 1 to 8, Ca 9 to 10, Cu 11 to 19, Br 20 to 55, Pd 56 to 57 and Hg 58 to 63. These are the relaxed atoms nearest to the defect, and any others that moved far or hold much spin, with the moments that VASP found in their spheres.

| Atom | From the defect (Å) | Offset x, y, z (Å) | Moved (Å) | Moment (μB) |
|---|---|---|---|---|
| Ca9 (the defect's) | 0.00 | 0.00 0.00 0.00 | 0.26 | 0.00 |
| Br26 | 2.80 | 2.68 0.81 −0.18 | 0.41 | 0.00 |
| Br40 | 2.87 | −0.62 1.86 2.09 | 0.11 | 0.00 |
| Br36 | 2.88 | 0.71 −1.84 2.10 | 0.17 | 0.00 |
| Br23 | 2.90 | −2.71 −1.03 0.05 | 0.06 | 0.00 |
| Br33 | 2.92 | 0.42 −2.00 −2.09 | 0.11 | 0.00 |
| Br37 | 2.98 | −0.90 1.60 −2.35 | 0.16 | 0.00 |
| Hg60 | 3.61 | −2.41 −0.96 −2.50 | 0.14 | 0.00 |
| Pd56 | 3.82 | 3.10 −1.04 1.97 | 0.12 | 0.00 |
| Cu14 | 3.99 | 2.34 2.58 −1.95 | 0.56 | 0.00 |
| Hg59 | 4.03 | 1.79 2.94 2.10 | 0.18 | 0.00 |
| Br30 | 4.40 | 1.15 4.22 −0.50 | 0.09 | 0.00 |
| Cu15 | 4.57 | 1.88 −1.39 −3.92 | 0.12 | 0.00 |
| Br39 | 4.68 | 2.48 0.98 −3.84 | 0.11 | 0.00 |
| Cu13 | 5.20 | 2.56 −0.96 4.43 | 0.72 | 0.00 |
| Br53 | 6.31 | 0.71 −1.61 6.06 | 0.32 | 0.00 |
| Br55 | 6.45 | 3.68 −2.97 4.38 | 0.63 | 0.00 |

These pairs are much closer than any of their kind in the perfect crystal: Ca–Pd at 3.82 Å.

VASP's levels round the last filled one were these, in eV. The second spin's were the same.

```
 spin component 1
 k-point     1 :       0.2300   -0.2300   -0.3330
  band No.  band energies     occupation
    255       1.2748      1.00000
    256       1.3350      1.00000
    257       1.3813      1.00000
    258       1.4813      1.00000
    259       1.6408      1.00000
    260       2.0412      0.94528
    261       2.0865      0.05481
    262       2.3029      0.00000
    263       2.5015      0.00000
    264       2.7538      0.00000
    265       2.8459      0.00000
    266       3.0341      0.00000
```

The mean potential at the atoms differs from the perfect cell's so that −0.117 eV is added to each, and the perfect cell's highest filled level, 1.404 eV, is taken away. The shares are from VASP's projections on the atoms.

| Band | Level (eV) | Filling | Atoms spanned | Largest shares |
|---|---|---|---|---|
| 259 | 0.12 | 1.00 | 5.2 | Pd56 38%, Cu16 14%, Pd57 11% |
| 260 | 0.52 | 0.95 | 7.1 | Pd56 33%, Pd57 12%, Hg63 7% |
| 261 | 0.57 | 0.05 | 4.6 | Pd57 43%, Pd56 10%, Br32 7% |

The orbital that holds the electron, or part of it, spans 7.1 atoms and lies near the conduction band's edge, so the electron has gone to the band. From this start the defect doesn't localise that carrier, so this isn't counted as a charge state of its own. The carrier is taken as free, which leaves out any weaker binding.

##### Its transition levels

Its lowest states cross where E_F = (−1.97 − (−2.94))/1 = 0.97 eV, from +1 to 0.

#### The Ca-on-Cu antisite, on site Cu6

##### Charge +1

VASP printed this energy after each step of the relaxation, in eV, and then these last iterations.

```
   1 F= -.99675800E+03 E0= -.99675800E+03  d E =-.676035E-06
   1 F= -.99831457E+03 E0= -.99831457E+03  d E =-.998315E+03
   2 F= -.99865491E+03 E0= -.99865491E+03  d E =-.998655E+03
   3 F= -.99874685E+03 E0= -.99874685E+03  d E =-.998747E+03
   4 F= -.99877964E+03 E0= -.99877964E+03  d E =-.998780E+03
   5 F= -.99881320E+03 E0= -.99881320E+03  d E =-.998813E+03
   6 F= -.99885903E+03 E0= -.99885903E+03  d E =-.998859E+03
   7 F= -.99891569E+03 E0= -.99891569E+03  d E =-.998916E+03
   8 F= -.99898359E+03 E0= -.99898359E+03  d E =-.998984E+03
   9 F= -.99912380E+03 E0= -.99912380E+03  d E =-.999124E+03
  10 F= -.99923133E+03 E0= -.99923133E+03  d E =-.999231E+03
  11 F= -.99929251E+03 E0= -.99929251E+03  d E =-.999293E+03
  12 F= -.99931983E+03 E0= -.99931983E+03  d E =-.999320E+03
  13 F= -.99933004E+03 E0= -.99933004E+03  d E =-.999330E+03
  14 F= -.99935406E+03 E0= -.99935406E+03  d E =-.999354E+03
  15 F= -.99936288E+03 E0= -.99936288E+03  d E =-.999363E+03
  16 F= -.99936764E+03 E0= -.99936764E+03  d E =-.999368E+03
  17 F= -.99937098E+03 E0= -.99937098E+03  d E =-.999371E+03
  18 F= -.99937389E+03 E0= -.99937389E+03  d E =-.999374E+03
  19 F= -.99937524E+03 E0= -.99937524E+03  d E =-.999375E+03
   1 F= -.99937657E+03 E0= -.99937657E+03  d E =-.742223E-11

       N       E                     dE             d eps       ncg     rms          rms(c)
...
DAV:   3    -0.999377578003E+03    0.44256E-01   -0.19394E-01   728   0.237E+00    0.645E-01
DAV:   4    -0.999377875258E+03   -0.29726E-03   -0.86910E-02   856   0.267E+00    0.463E-01
DAV:   5    -0.999376758868E+03    0.11164E-02   -0.20392E-02   840   0.149E+00    0.256E-01
DAV:   6    -0.999376790430E+03   -0.31562E-04   -0.38622E-03   712   0.428E-01    0.159E-01
DAV:   7    -0.999376602308E+03    0.18812E-03   -0.18787E-03   600   0.491E-01    0.616E-02
DAV:   8    -0.999376570581E+03    0.31727E-04   -0.49906E-04   432   0.187E-01
   1 F= -.99937657E+03 E0= -.99937657E+03  d E =-.742223E-11

  free  energy   TOTEN  =      -999.37657058 eV
  energy  without entropy=     -999.37657058  energy(sigma->0) =     -999.37657058
```

At this charge every ion could keep its nominal one. It started from the perfect crystal's positions, slightly shaken. In 21 steps F fell by 2.62 eV, E0 ended at −999.3766 eV, and the largest force ended at 0.026 eV/Å. Its electrons are even in number, and this run had no unpaired spins. The relaxation and the second sampling of k took 15 min of wall time on 16 CPU cores.

Its atoms are Na 1 to 9, Ca 10 to 11, Cu 12 to 19, Br 20 to 55, Pd 56 to 57 and Hg 58 to 63. These are the relaxed atoms nearest to the defect, and any others that moved far.

| Atom | From the defect (Å) | Offset x, y, z (Å) | Moved (Å) |
|---|---|---|---|
| Ca11 (the defect's) | 0.00 | 0.00 0.00 0.00 | 1.58 |
| Br30 | 2.84 | 2.81 −0.30 −0.31 | 0.40 |
| Br41 | 2.85 | −1.27 1.13 −2.28 | 0.38 |
| Br32 | 2.96 | −0.85 1.36 2.48 | 0.38 |
| Br27 | 3.02 | −2.66 −1.41 0.26 | 0.22 |
| Br40 | 3.09 | 0.61 −2.16 2.12 | 0.45 |
| Br37 | 3.16 | 0.24 −2.49 −1.93 | 0.39 |
| Br22 | 3.19 | 0.97 3.04 0.17 | 0.57 |
| Pd57 | 3.47 | 1.53 2.06 2.34 | 0.21 |
| Hg61 | 3.84 | −2.65 −1.60 −2.27 | 0.21 |
| Hg59 | 4.31 | 3.18 −1.63 2.42 | 0.17 |
| Br43 | 4.42 | 2.15 0.37 −3.84 | 0.16 |
| Na8 | 4.47 | 1.09 −4.32 0.26 | 0.10 |
| Na3 | 4.50 | −0.33 −0.66 4.44 | 0.25 |
| Cu15 | 4.53 | 3.69 −1.88 −1.85 | 0.50 |
| Hg62 | 4.91 | −3.77 2.59 −1.79 | 0.39 |

These pairs are much closer than any of their kind in the perfect crystal: Ca–Pd at 3.47 Å.

VASP's levels round the last filled one were these, in eV.

```
 k-point     1 :       0.2300   -0.2300   -0.3330
  band No.  band energies     occupation
    252       1.1379      2.00000
    253       1.1629      2.00000
    254       1.2291      2.00000
    255       1.3280      2.00000
    256       1.4096      2.00000
    257       1.5132      2.00000
    258       1.9860      0.00000
    259       2.0602      0.00000
    260       2.4241      0.00000
    261       2.6813      0.00000
    262       2.8678      0.00000
    263       3.0787      0.00000
```

The mean potential at the atoms differs from the perfect cell's so that −0.056 eV is added to each, and the perfect cell's highest filled level, 1.404 eV, is taken away. The shares are from VASP's projections on the atoms.

| Band | Level (eV) | Filling | Atoms spanned | Largest shares |
|---|---|---|---|---|
| 257 | 0.05 | 1.00 | 2.6 | Cu19 58%, Cu16 18%, Br28 5% |
| 258 | 0.53 | 0.00 | 4.2 | Pd57 45%, Br22 10%, Pd56 9% |

VASP's potentials at the atoms were these, in eV.

```
       1 -52.2604       2 -52.3513       3 -52.1384       4 -52.2418       5 -52.3762
       6 -52.3287       7 -52.1032       8 -52.3225       9 -52.2359      10 -51.8680
      11 -52.3573      12 -73.5364      13 -73.8740      14 -73.6209      15 -73.8448
      16 -73.3278      17 -74.2827      18 -74.0256      19 -73.2192      20 -69.0010
      21 -68.8011      22 -68.7344      23 -69.0382      24 -69.3291      25 -68.9676
      26 -69.1118      27 -69.2749      28 -69.1149      29 -69.1093      30 -69.0132
      31 -69.2267      32 -69.5810      33 -68.8924      34 -69.0676      35 -68.9362
      36 -69.5208      37 -68.7611      38 -69.0778      39 -69.3383      40 -69.1666
      41 -68.8888      42 -68.7862      43 -69.0325      44 -68.6700      45 -68.9497
      46 -68.8002      47 -69.0500      48 -68.5327      49 -68.5331      50 -68.7806
      51 -68.9079      52 -68.4997      53 -69.1695      54 -69.0289      55 -68.9998
      56 -83.7420      57 -83.9719      58 -47.1070      59 -47.1779      60 -47.4288
      61 -47.3472      62 -47.2106      63 -47.1329
```

The point-charge model gives +0.177 eV for the images. Beyond 5.95 Å the 31 far atoms' potentials differ from the model's by −0.025 V, with a scatter of 0.060 V. So E_corr = 0.177 − (+1)(−0.025) = +0.203 eV.

E_defect − E_perfect = −999.3766 − (−996.5568) = −2.820 eV.

With the second sampling of k the same atoms gave this.

```
   1 F= -.99947784E+03 E0= -.99947784E+03  d E =-.157429E-13
```

There the difference is −999.4778 − (−996.6593) = −2.819 eV. The error bar is √(0.001² + 0.060² + 0.001²), which is rounded to 0.06 eV.

Against the pure elements, with E_F = 0, E_f = −2.820 + (0.203) − (−6.751) + (−10.538) + (+1)(0.554) = −5.85 ± 0.06 eV. It becomes −5.85 − (−5.71) + (−0.02) = −0.16 eV when fixed by the rival phases.

##### Charge 0

VASP printed this energy after each step of the relaxation, in eV, and then these last iterations.

```
   1 F= -.99701016E+03 E0= -.99700956E+03  d E =-.119952E-02  mag=     1.0013
   1 F= -.99731875E+03 E0= -.99731858E+03  d E =-.997319E+03  mag=     1.0009
   2 F= -.99739123E+03 E0= -.99739121E+03  d E =-.997391E+03  mag=     0.9995
   3 F= -.99745251E+03 E0= -.99745251E+03  d E =-.997453E+03  mag=     1.0004
   4 F= -.99746709E+03 E0= -.99746709E+03  d E =-.997467E+03  mag=     1.0001
   5 F= -.99749980E+03 E0= -.99749980E+03  d E =-.997500E+03  mag=     0.9995
   6 F= -.99750884E+03 E0= -.99750884E+03  d E =-.997509E+03  mag=     0.9998
   7 F= -.99751330E+03 E0= -.99751330E+03  d E =-.997513E+03  mag=     0.9996
   8 F= -.99751777E+03 E0= -.99751777E+03  d E =-.997518E+03  mag=     1.0000
   9 F= -.99751774E+03 E0= -.99751774E+03  d E =-.997518E+03  mag=     1.0000
  10 F= -.99752180E+03 E0= -.99752180E+03  d E =-.997522E+03  mag=     0.9998
  11 F= -.99752340E+03 E0= -.99752340E+03  d E =-.997523E+03  mag=     1.0001
  12 F= -.99752481E+03 E0= -.99752481E+03  d E =-.997525E+03  mag=     0.9999
  13 F= -.99752103E+03 E0= -.99752103E+03  d E =-.997521E+03  mag=     1.0003
  14 F= -.99752683E+03 E0= -.99752683E+03  d E =-.997527E+03  mag=     1.0001
  15 F= -.99752702E+03 E0= -.99752702E+03  d E =-.997527E+03  mag=     0.9998
  16 F= -.99752902E+03 E0= -.99752902E+03  d E =-.997529E+03  mag=     1.0000
  17 F= -.99751719E+03 E0= -.99751719E+03  d E =-.997517E+03  mag=     0.9998
  18 F= -.99753082E+03 E0= -.99753082E+03  d E =-.997531E+03  mag=     1.0001
  19 F= -.99752027E+03 E0= -.99752027E+03  d E =-.997520E+03  mag=     1.0002
   1 F= -.99752018E+03 E0= -.99752018E+03  d E =-.217108E-15  mag=     1.0000

       N       E                     dE             d eps       ncg     rms          rms(c)
DAV:   1    -0.997522159349E+03   -0.99752E+03   -0.11344E-02  1384   0.152E+00    0.305E-01
DAV:   2    -0.997521133585E+03    0.10258E-02   -0.23962E-02  1264   0.222E+00    0.225E-01
DAV:   3    -0.997520136211E+03    0.99737E-03   -0.48400E-03   976   0.889E-01    0.350E-02
DAV:   4    -0.997520181014E+03   -0.44803E-04   -0.53301E-04   848   0.123E-01
   1 F= -.99752018E+03 E0= -.99752018E+03  d E =-.217108E-15  mag=     1.0000

  free  energy   TOTEN  =      -997.52018101 eV
  energy  without entropy=     -997.52018101  energy(sigma->0) =     -997.52018101
```

It has 1 electron more than the nominal charges would give. It started from PET-MAD's structure, with the bonds round one or two ions bent to hold the extra charge, slightly shaken. In 21 steps F fell by 0.51 eV, E0 ended at −997.5202 eV, and the largest force ended at 0.061 eV/Å. The cell's moment is 1.00 μB. The relaxation and the second sampling of k took 40 min of wall time on 16 CPU cores.

Its atoms are Na 1 to 9, Ca 10 to 11, Cu 12 to 19, Br 20 to 55, Pd 56 to 57 and Hg 58 to 63. These are the relaxed atoms nearest to the defect, and any others that moved far or hold much spin, with the moments that VASP found in their spheres.

| Atom | From the defect (Å) | Offset x, y, z (Å) | Moved (Å) | Moment (μB) |
|---|---|---|---|---|
| Ca11 (the defect's) | 0.00 | 0.00 0.00 0.00 | 1.46 | 0.00 |
| Br30 | 2.85 | 2.77 −0.51 −0.45 | 0.36 | 0.00 |
| Br32 | 2.87 | −1.01 1.13 2.43 | 0.51 | 0.06 |
| Br41 | 2.88 | −1.26 0.89 −2.43 | 0.36 | 0.00 |
| Br22 | 2.97 | 0.90 2.84 −0.02 | 0.58 | 0.06 |
| Br40 | 3.11 | 0.56 −2.35 1.96 | 0.47 | 0.00 |
| Br27 | 3.12 | −2.67 −1.61 0.13 | 0.22 | 0.00 |
| Pd57 | 3.26 | 1.55 1.80 2.24 | 0.27 | 0.67 |
| Br37 | 3.46 | 0.22 −2.74 −2.10 | 0.33 | 0.00 |
| Hg61 | 3.99 | −2.62 −1.82 −2.39 | 0.18 | 0.00 |
| Hg59 | 4.23 | 3.08 −1.65 2.38 | 0.27 | 0.00 |
| Na3 | 4.40 | −0.34 −0.84 4.30 | 0.23 | 0.00 |
| Br43 | 4.54 | 2.18 0.14 −3.99 | 0.12 | 0.00 |
| Cu13 | 4.60 | −2.70 2.85 2.41 | 0.21 | 0.01 |
| Cu15 | 4.64 | 3.65 −2.04 −2.01 | 0.44 | 0.00 |
| Hg62 | 4.83 | −3.74 2.37 −1.93 | 0.36 | 0.00 |
| Br51 | 4.86 | 2.22 0.38 4.30 | 0.37 | 0.04 |
| Na4 | 5.61 | 3.15 4.64 0.08 | 0.39 | 0.00 |

These pairs are much closer than any of their kind in the perfect crystal: Ca–Pd at 3.26 Å.

VASP's levels round the last filled one were these, in eV.

```
 spin component 1
 k-point     1 :       0.2300   -0.2300   -0.3330
  band No.  band energies     occupation
    253       1.1472      1.00000
    254       1.2146      1.00000
    255       1.2790      1.00000
    256       1.3554      1.00000
    257       1.4659      1.00000
    258       1.7110      1.00000
    259       2.0574      0.00000
    260       2.3664      0.00000
    261       2.5909      0.00000
    262       2.8389      0.00000
    263       3.0477      0.00000
    264       3.1265      0.00000
 spin component 2
 k-point     1 :       0.2300   -0.2300   -0.3330
  band No.  band energies     occupation
    252       1.1238      1.00000
    253       1.1598      1.00000
    254       1.2744      1.00000
    255       1.3320      1.00000
    256       1.3928      1.00000
    257       1.4682      1.00000
    258       2.0678      0.00000
    259       2.3585      0.00000
    260       2.5935      0.00000
    261       2.8019      0.00000
    262       2.9204      0.00000
    263       3.0760      0.00000
```

The mean potential at the atoms differs from the perfect cell's so that −0.085 eV is added to each, and the perfect cell's highest filled level, 1.404 eV, is taken away. The shares are from VASP's projections on the atoms.

| Spin | Band | Level (eV) | Filling | Atoms spanned | Largest shares |
|---|---|---|---|---|---|
| up | 258 | 0.22 | 1.00 | 3.3 | Pd57 51%, Br22 11%, Br32 10% |
| up | 259 | 0.57 | 0.00 | 3.7 | Pd56 49%, Br21 9%, Br55 9% |
| down | 257 | −0.02 | 1.00 | 2.7 | Cu19 59%, Cu16 15%, Br28 5% |
| down | 258 | 0.58 | 0.00 | 3.6 | Pd56 50%, Br21 9%, Br55 9% |

E_defect − E_perfect = −997.5202 − (−996.5568) = −0.963 eV.

With the second sampling of k the same atoms gave this.

```
   1 F= -.99760791E+03 E0= -.99760791E+03  d E =-.123166E-11  mag=     1.0000
```

There the difference is −997.6079 − (−996.6593) = −0.949 eV. The error bar is √(0.015² + 0.016²), which is rounded to 0.02 eV.

Against the pure elements, with E_F = 0, E_f = −0.963 − (−6.751) + (−10.538) = −4.75 ± 0.02 eV. It becomes −4.75 − (−5.71) + (−0.02) = 0.94 eV when fixed by the rival phases.

##### Charge −1

VASP printed this energy after each step of the relaxation, in eV, and then these last iterations.

```
   1 F= -.99343593E+03 E0= -.99342869E+03  d E =-.144869E-01  mag=    -0.0048
   1 F= -.99476773E+03 E0= -.99476772E+03  d E =-.233443E-04  mag=     2.0007
   1 F= -.99500582E+03 E0= -.99500582E+03  d E =-.943420E-07  mag=    -0.0070
   1 F= -.99481218E+03 E0= -.99480654E+03  d E =-.112807E-01  mag=    -0.9993
   1 F= -.99485813E+03 E0= -.99485249E+03  d E =-.112803E-01  mag=    -1.0014
   1 F= -.99517813E+03 E0= -.99517813E+03  d E =-.290529E-41  mag=    -1.9978
   1 F= -.99521898E+03 E0= -.99521898E+03  d E =-.566279E-52  mag=    -2.0000
   1 F= -.99527310E+03 E0= -.99527310E+03  d E =-.259952E-12  mag=    -2.0000
   1 F= -.99531291E+03 E0= -.99531291E+03  d E =-.173843E-27  mag=    -1.9952
   1 F= -.99538507E+03 E0= -.99538507E+03  d E =-.300370E-47  mag=    -2.0002
   1 F= -.99490331E+03 E0= -.99489481E+03  d E =-.170156E-01  mag=     0.0008
   1 F= -.99489126E+03 E0= -.99488603E+03  d E =-.104574E-01  mag=    -0.0016
   1 F= -.99505771E+03 E0= -.99505264E+03  d E =-.101260E-01  mag=     0.0010
   1 F= -.99508697E+03 E0= -.99508105E+03  d E =-.118326E-01  mag=    -0.0021
   1 F= -.99511644E+03 E0= -.99511175E+03  d E =-.937589E-02  mag=    -0.0007
   1 F= -.99513713E+03 E0= -.99513336E+03  d E =-.753929E-02  mag=    -0.0001
   1 F= -.99515426E+03 E0= -.99515149E+03  d E =-.553633E-02  mag=     0.0009
   1 F= -.99481440E+03 E0= -.99480565E+03  d E =-.174989E-01  mag=     0.0002
   1 F= -.99538394E+03 E0= -.99538394E+03  d E =-.882275E-47  mag=    -0.0015
   1 F= -.99547820E+03 E0= -.99547820E+03  d E =-.995478E+03  mag=    -0.0001
   2 F= -.99554419E+03 E0= -.99554419E+03  d E =-.995544E+03  mag=    -0.0000
   3 F= -.99558235E+03 E0= -.99558235E+03  d E =-.995582E+03  mag=     0.0000
   4 F= -.99561380E+03 E0= -.99561380E+03  d E =-.995614E+03  mag=     0.0000
   5 F= -.99562759E+03 E0= -.99562759E+03  d E =-.995628E+03  mag=     0.0000
   6 F= -.99563940E+03 E0= -.99563940E+03  d E =-.995639E+03  mag=    -0.0000
   7 F= -.99563833E+03 E0= -.99563833E+03  d E =-.995638E+03  mag=     0.0000
   8 F= -.99564616E+03 E0= -.99564616E+03  d E =-.995646E+03  mag=    -0.0000
   9 F= -.99564511E+03 E0= -.99564511E+03  d E =-.995645E+03  mag=    -0.0000
  10 F= -.99565041E+03 E0= -.99565041E+03  d E =-.995650E+03  mag=    -0.0000
  11 F= -.99565136E+03 E0= -.99565136E+03  d E =-.995651E+03  mag=    -0.0000
  12 F= -.99565187E+03 E0= -.99565187E+03  d E =-.995652E+03  mag=     0.0000
  13 F= -.99565410E+03 E0= -.99565410E+03  d E =-.995654E+03  mag=     0.0000
  14 F= -.99561763E+03 E0= -.99561763E+03  d E =-.995618E+03  mag=     0.0000
  15 F= -.99565696E+03 E0= -.99565696E+03  d E =-.995657E+03  mag=     0.0000
  16 F= -.99565749E+03 E0= -.99565749E+03  d E =-.995657E+03  mag=     0.0000
  17 F= -.99565847E+03 E0= -.99565847E+03  d E =-.995658E+03  mag=    -0.0000
  18 F= -.99565846E+03 E0= -.99565846E+03  d E =-.995658E+03  mag=    -0.0000
  19 F= -.99565802E+03 E0= -.99565802E+03  d E =-.995658E+03  mag=    -0.0000
  20 F= -.99566132E+03 E0= -.99566132E+03  d E =-.995661E+03  mag=     0.0000
  21 F= -.99566283E+03 E0= -.99566283E+03  d E =-.995663E+03  mag=    -0.0000
   1 F= -.99566421E+03 E0= -.99566421E+03  d E =-.890053E-34  mag=     0.0000

       N       E                     dE             d eps       ncg     rms          rms(c)
...
DAV:   3    -0.995663751538E+03    0.15285E-01   -0.69786E-02  1520   0.124E+00    0.518E-01
DAV:   4    -0.995664571283E+03   -0.81974E-03   -0.36794E-02  1728   0.144E+00    0.301E-01
DAV:   5    -0.995664432968E+03    0.13831E-03   -0.98095E-03  1504   0.951E-01    0.195E-01
DAV:   6    -0.995664310052E+03    0.12292E-03   -0.17195E-03  1032   0.394E-01    0.115E-01
DAV:   7    -0.995664197605E+03    0.11245E-03   -0.12813E-03  1056   0.345E-01    0.418E-02
DAV:   8    -0.995664212689E+03   -0.15084E-04   -0.44528E-04   816   0.126E-01
   1 F= -.99566421E+03 E0= -.99566421E+03  d E =-.890053E-34  mag=     0.0000

  free  energy   TOTEN  =      -995.66421269 eV
  energy  without entropy=     -995.66421269  energy(sigma->0) =     -995.66421269
```

It has 2 electrons more than the nominal charges would give. It started from the perfect crystal's positions, with the bonds round one or two ions bent to hold the extra charge, slightly shaken. In 41 steps F fell by 2.23 eV, E0 ended at −995.6642 eV, and the largest force ended at 0.027 eV/Å. The cell's moment is 0.00 μB. The last 23 of those steps, a run of their own, and the second sampling of k took 56 min of wall time on 16 CPU cores.

Its atoms are Na 1 to 9, Ca 10 to 11, Cu 12 to 19, Br 20 to 55, Pd 56 to 57 and Hg 58 to 63. These are the relaxed atoms nearest to the defect, and any others that moved far or hold much spin, with the moments that VASP found in their spheres.

| Atom | From the defect (Å) | Offset x, y, z (Å) | Moved (Å) | Moment (μB) |
|---|---|---|---|---|
| Ca11 (the defect's) | 0.00 | 0.00 0.00 0.00 | 1.38 | 0.00 |
| Br30 | 2.84 | 2.73 −0.55 −0.54 | 0.38 | −0.01 |
| Br32 | 2.85 | −1.08 1.06 2.42 | 0.56 | 0.06 |
| Br41 | 2.89 | −1.30 0.80 −2.46 | 0.36 | 0.00 |
| Br22 | 2.97 | 0.81 2.85 −0.04 | 0.47 | 0.06 |
| Br40 | 3.11 | 0.51 −2.43 1.86 | 0.52 | 0.00 |
| Br27 | 3.15 | −2.66 −1.69 0.13 | 0.24 | 0.00 |
| Pd57 | 3.19 | 1.47 1.79 2.20 | 0.22 | 0.67 |
| Br37 | 3.61 | 0.21 −2.87 −2.17 | 0.30 | 0.00 |
| Hg61 | 4.06 | −2.66 −1.92 −2.38 | 0.13 | 0.00 |
| Hg59 | 4.23 | 3.10 −1.84 2.23 | 0.21 | 0.00 |
| Na3 | 4.38 | −0.37 −0.96 4.25 | 0.24 | 0.00 |
| Br43 | 4.54 | 2.08 0.02 −4.03 | 0.15 | 0.00 |
| Cu13 | 4.58 | −2.78 2.77 2.37 | 0.27 | 0.01 |
| Br51 | 4.71 | 2.19 0.21 4.16 | 0.35 | 0.04 |
| Cu15 | 4.82 | 3.83 −2.39 −1.70 | 0.91 | −0.02 |
| Hg62 | 4.87 | −3.83 2.26 −2.00 | 0.41 | 0.00 |
| Na4 | 5.55 | 3.14 4.58 0.07 | 0.35 | 0.00 |
| Br55 | 5.83 | 0.65 3.97 4.22 | 0.31 | −0.06 |
| Pd56 | 5.98 | 0.23 5.60 2.09 | 0.15 | −0.66 |

These pairs are much closer than any of their kind in the perfect crystal: Ca–Pd at 3.19 Å.

VASP's levels round the last filled one were these, in eV.

```
 spin component 1
 k-point     1 :       0.2300   -0.2300   -0.3330
  band No.  band energies     occupation
    253       1.2201      1.00000
    254       1.3065      1.00000
    255       1.3337      1.00000
    256       1.4371      1.00000
    257       1.6418      1.00000
    258       1.7076      1.00000
    259       2.2962      0.00000
    260       2.5011      0.00000
    261       2.7384      0.00000
    262       2.8396      0.00000
    263       3.0008      0.00000
    264       3.0681      0.00000
 spin component 2
 k-point     1 :       0.2300   -0.2300   -0.3330
  band No.  band energies     occupation
    253       1.1901      1.00000
    254       1.2781      1.00000
    255       1.3676      1.00000
    256       1.4355      1.00000
    257       1.5570      1.00000
    258       1.7389      1.00000
    259       2.2953      0.00000
    260       2.5062      0.00000
    261       2.7452      0.00000
    262       2.8800      0.00000
    263       3.0097      0.00000
    264       3.0994      0.00000
```

The mean potential at the atoms differs from the perfect cell's so that −0.125 eV is added to each, and the perfect cell's highest filled level, 1.404 eV, is taken away. The shares are from VASP's projections on the atoms.

| Spin | Band | Level (eV) | Filling | Atoms spanned | Largest shares |
|---|---|---|---|---|---|
| up | 257 | 0.11 | 1.00 | 6.5 | Pd57 24%, Pd56 22%, Cu14 19% |
| up | 258 | 0.18 | 1.00 | 7 | Pd57 25%, Pd56 22%, Cu14 14% |
| up | 259 | 0.77 | 0.00 | 14.9 | Hg58 18%, Hg63 12%, Cu17 6% |
| down | 258 | 0.21 | 1.00 | 5.6 | Pd56 38%, Cu15 9%, Cu14 9% |
| down | 259 | 0.77 | 0.00 | 14.7 | Hg58 18%, Hg63 11%, Cu17 7% |

VASP's potentials at the atoms were these, in eV.

```
       1 -52.0631       2 -52.3635       3 -52.2346       4 -52.1923       5 -52.4159
       6 -52.2750       7 -52.3214       8 -52.3616       9 -52.4965      10 -52.0149
      11 -52.1846      12 -73.6228      13 -73.5588      14 -73.4946      15 -73.5571
      16 -73.4489      17 -74.4391      18 -74.2014      19 -73.2989      20 -68.9145
      21 -68.2076      22 -68.1529      23 -69.0972      24 -69.3623      25 -68.8999
      26 -68.8718      27 -69.3172      28 -69.1981      29 -68.4196      30 -68.8760
      31 -69.3043      32 -68.9047      33 -69.0184      34 -69.2443      35 -69.0317
      36 -68.8671      37 -68.8080      38 -69.2603      39 -69.4776      40 -69.0530
      41 -69.0273      42 -68.9211      43 -69.1896      44 -68.8145      45 -69.0411
      46 -68.9103      47 -69.0352      48 -68.6413      49 -68.6561      50 -68.9194
      51 -68.6242      52 -68.6516      53 -69.0785      54 -69.1767      55 -68.3846
      56 -82.3752      57 -82.5326      58 -47.2390      59 -47.1041      60 -47.5768
      61 -47.4664      62 -47.3904      63 -47.1231
```

The point-charge model gives +0.177 eV for the images. Beyond 5.95 Å the 32 far atoms' potentials differ from the model's by −0.159 V, with a scatter of 0.307 V. So E_corr = 0.177 − (−1)(−0.159) = +0.019 eV.

E_defect − E_perfect = −995.6642 − (−996.5568) = 0.893 eV.

With the second sampling of k the same atoms gave this.

```
   1 F= -.99575214E+03 E0= -.99575214E+03  d E =-.182825E-30  mag=    -0.0000
```

There the difference is −995.7521 − (−996.6593) = 0.907 eV. The error bar is √(0.015² + 0.307² + 0.001²), which is rounded to 0.31 eV.

Against the pure elements, with E_F = 0, E_f = 0.893 + (0.019) − (−6.751) + (−10.538) + (−1)(0.554) = −3.43 ± 0.31 eV. It becomes −3.43 − (−5.71) + (−0.02) = 2.26 eV when fixed by the rival phases.

##### Its transition levels

Its lowest states cross where E_F = (−4.75 − (−5.85))/1 = 1.10 eV, from +1 to 0 and E_F = (−3.43 − (−4.75))/1 = 1.32 eV, from 0 to −1.

#### The Ca-on-Hg antisite, on site Hg6

##### Charge 0, from Hg2

VASP printed this energy after each step of the relaxation, in eV, and then these last iterations.

```
   1 F= -.95921051E+03 E0= -.95921051E+03  d E =-.449863E-17
   1 F= -.95924969E+03 E0= -.95924969E+03  d E =-.959250E+03
   2 F= -.95926059E+03 E0= -.95926059E+03  d E =-.959261E+03
   3 F= -.95926301E+03 E0= -.95926301E+03  d E =-.959263E+03
   4 F= -.95926415E+03 E0= -.95926415E+03  d E =-.959264E+03
   5 F= -.95926523E+03 E0= -.95926523E+03  d E =-.959265E+03
   6 F= -.95926606E+03 E0= -.95926606E+03  d E =-.959266E+03
   1 F= -.95926622E+03 E0= -.95926622E+03  d E =-.248615E-11

       N       E                     dE             d eps       ncg     rms          rms(c)
...
DAV:   3    -0.959271747117E+03    0.22059E-01   -0.26282E-01   800   0.532E+00    0.104E+00
DAV:   4    -0.959264253145E+03    0.74940E-02   -0.10571E-01   824   0.372E+00    0.495E-01
DAV:   5    -0.959266607540E+03   -0.23544E-02   -0.29527E-02   888   0.103E+00    0.268E-01
DAV:   6    -0.959266552580E+03    0.54961E-04   -0.73558E-03   672   0.852E-01    0.204E-01
DAV:   7    -0.959266213998E+03    0.33858E-03   -0.24979E-03   640   0.488E-01    0.795E-02
DAV:   8    -0.959266219990E+03   -0.59922E-05   -0.77352E-04   456   0.220E-01
   1 F= -.95926622E+03 E0= -.95926622E+03  d E =-.248615E-11

  free  energy   TOTEN  =      -959.26621999 eV
  energy  without entropy=     -959.26621999  energy(sigma->0) =     -959.26621999
```

At this charge every ion could keep its nominal one. It started from PET-OMat's structure, slightly shaken. In 8 steps F fell by 0.06 eV, E0 ended at −959.2662 eV, and the largest force ended at 0.031 eV/Å. Its electrons are even in number, and this run had no unpaired spins. The relaxation and the second sampling of k took 15 min of wall time on 16 CPU cores.

Its atoms are Na 1 to 9, Ca 10 to 11, Cu 12 to 20, Br 21 to 56, Pd 57 to 58 and Hg 59 to 63. These are the relaxed atoms nearest to the defect, and any others that moved far.

| Atom | From the defect (Å) | Offset x, y, z (Å) | Moved (Å) |
|---|---|---|---|
| Ca11 (the defect's) | 0.00 | 0.00 0.00 0.00 | 0.05 |
| Br41 | 2.76 | −2.60 −0.92 0.04 | 0.22 |
| Br26 | 2.81 | 2.59 1.08 −0.13 | 0.22 |
| Br48 | 2.88 | 0.57 −1.33 2.49 | 0.07 |
| Br31 | 2.97 | −0.58 1.35 −2.58 | 0.05 |
| Br27 | 2.98 | 0.86 −2.13 −1.90 | 0.17 |
| Br52 | 2.99 | −0.85 2.32 1.68 | 0.17 |
| Na8 | 3.87 | −1.97 −2.57 −2.11 | 0.12 |
| Pd57 | 4.01 | 1.38 −3.76 −0.07 | 0.03 |
| Na3 | 4.09 | −3.48 1.07 1.86 | 0.08 |
| Na6 | 4.09 | 2.07 2.93 1.97 | 0.10 |
| Pd58 | 4.14 | −1.46 3.87 −0.19 | 0.03 |
| Na2 | 4.18 | 1.96 2.94 −2.24 | 0.07 |
| Na5 | 4.18 | 3.52 −0.85 −2.09 | 0.07 |

These pairs are much closer than any of their kind in the perfect crystal: Pd–Ca at 4.01 Å.

VASP's levels round the last filled one were these, in eV.

```
 k-point     1 :       0.2300   -0.2300   -0.3330
  band No.  band energies     occupation
    252       1.0971      2.00000
    253       1.1391      2.00000
    254       1.2034      2.00000
    255       1.2522      2.00000
    256       1.3664      2.00000
    257       1.4423      2.00000
    258       1.8564      0.00000
    259       1.9421      0.00000
    260       2.3849      0.00000
    261       2.5439      0.00000
    262       2.9499      0.00000
    263       3.1034      0.00000
```

The mean potential at the atoms differs from the perfect cell's so that −0.037 eV is added to each, and the perfect cell's highest filled level, 1.404 eV, is taken away. The shares are from VASP's projections on the atoms.

| Band | Level (eV) | Filling | Atoms spanned | Largest shares |
|---|---|---|---|---|
| 257 | 0.00 | 1.00 | 3 | Cu20 54%, Cu16 17%, Cu12 6% |
| 258 | 0.42 | 0.00 | 3.9 | Pd58 47%, Br23 10%, Br33 9% |

E_defect − E_perfect = −959.2662 − (−996.5568) = 37.291 eV.

With the second sampling of k the same atoms gave this.

```
   1 F= -.95937161E+03 E0= -.95937161E+03  d E =-.329674E-17
```

There the difference is −959.3716 − (−996.6593) = 37.288 eV. The error bar is √(0.003² + 0.001²), which is rounded to 0.01 eV.

Against the pure elements, with E_F = 0, E_f = 37.291 − (−6.751) + (−49.055) = −5.01 ± 0.01 eV. It becomes −5.01 − (−5.71) + (−0.40) = 0.29 eV when fixed by the rival phases.

Another start ended at nearly the same energy, in 27 min of wall time on 16 CPU cores.

```
1 F= -.95926179E+03 E0= -.95926179E+03  d E =-.141110E-31
```

##### Its transition levels

Only charge 0 counts as a state of its own, so no level is found.

#### The Ca-on-Pd antisite, on site Pd1

##### Charge 0

VASP printed this energy after each step of the relaxation, in eV, and then these last iterations.

```
   1 F= -.98511076E+03 E0= -.98511076E+03  d E =-.656190E-17
   1 F= -.98578068E+03 E0= -.98578068E+03  d E =-.985781E+03
   2 F= -.98592021E+03 E0= -.98592021E+03  d E =-.985920E+03
   3 F= -.98598450E+03 E0= -.98598450E+03  d E =-.985984E+03
   4 F= -.98600485E+03 E0= -.98600485E+03  d E =-.986005E+03
   5 F= -.98601661E+03 E0= -.98601661E+03  d E =-.986017E+03
   6 F= -.98602275E+03 E0= -.98602275E+03  d E =-.986023E+03
   7 F= -.98602654E+03 E0= -.98602654E+03  d E =-.986027E+03
   8 F= -.98602917E+03 E0= -.98602917E+03  d E =-.986029E+03
   9 F= -.98603163E+03 E0= -.98603163E+03  d E =-.986032E+03
  10 F= -.98603375E+03 E0= -.98603375E+03  d E =-.986034E+03
  11 F= -.98603474E+03 E0= -.98603474E+03  d E =-.986035E+03
  12 F= -.98603680E+03 E0= -.98603680E+03  d E =-.986037E+03
  13 F= -.98603647E+03 E0= -.98603647E+03  d E =-.986036E+03
  14 F= -.98603786E+03 E0= -.98603786E+03  d E =-.986038E+03
  15 F= -.98603804E+03 E0= -.98603804E+03  d E =-.986038E+03
   1 F= -.98603820E+03 E0= -.98603820E+03  d E =-.560221E-13

       N       E                     dE             d eps       ncg     rms          rms(c)
...
DAV:   2    -0.986047536183E+03    0.28393E-01   -0.19193E-01   712   0.146E+00    0.871E-01
DAV:   3    -0.986038779667E+03    0.87565E-02   -0.44516E-02   744   0.115E+00    0.493E-01
DAV:   4    -0.986039183697E+03   -0.40403E-03   -0.33229E-02   864   0.140E+00    0.390E-01
DAV:   5    -0.986038353436E+03    0.83026E-03   -0.11425E-02   800   0.900E-01    0.152E-01
DAV:   6    -0.986038312264E+03    0.41172E-04   -0.21511E-03   648   0.459E-01    0.114E-01
DAV:   7    -0.986038203026E+03    0.10924E-03   -0.76376E-04   424   0.292E-01
   1 F= -.98603820E+03 E0= -.98603820E+03  d E =-.560221E-13

  free  energy   TOTEN  =      -986.03820303 eV
  energy  without entropy=     -986.03820303  energy(sigma->0) =     -986.03820303
```

It started from PET-MAD's structure, slightly shaken. In 17 steps F fell by 0.93 eV, E0 ended at −986.0382 eV, and the largest force ended at 0.038 eV/Å. Its electrons are even in number, and this run had no unpaired spins. The relaxation and the second sampling of k took 25 min of wall time on 16 CPU cores.

Its atoms are Na 1 to 9, Ca 10 to 11, Cu 12 to 20, Br 21 to 56, Pd 57 and Hg 58 to 63. These are the relaxed atoms nearest to the defect, and any others that moved far.

| Atom | From the defect (Å) | Offset x, y, z (Å) | Moved (Å) |
|---|---|---|---|
| Ca11 (the defect's) | 0.00 | 0.00 0.00 0.00 | 0.21 |
| Br22 | 2.78 | 2.60 0.97 0.02 | 0.43 |
| Br56 | 2.86 | 0.36 −1.63 2.32 | 0.37 |
| Br37 | 2.89 | −2.79 −0.70 0.26 | 0.26 |
| Br27 | 2.89 | −0.68 1.89 −2.08 | 0.37 |
| Br23 | 2.96 | 0.66 −2.16 −1.92 | 0.18 |
| Cu14 | 2.98 | −1.67 −0.28 2.45 | 0.54 |
| Br48 | 3.09 | −0.75 2.01 2.21 | 0.77 |
| Pd57 | 3.83 | 1.21 −3.64 0.02 | 0.08 |
| Na1 | 3.91 | 3.12 −0.83 2.21 | 0.06 |
| Na4 | 3.98 | 3.29 −0.87 −2.06 | 0.15 |
| Na5 | 4.11 | 2.03 3.01 −1.92 | 0.11 |
| Na8 | 4.15 | −3.43 1.29 −1.95 | 0.07 |
| Hg59 | 4.33 | −1.61 4.01 0.09 | 0.20 |
| Cu17 | 5.27 | 0.04 −4.74 −2.29 | 0.55 |
| Cu15 | 5.60 | −1.13 3.72 −4.03 | 0.41 |

These pairs are much closer than any of their kind in the perfect crystal: Cu–Ca at 2.98 Å and Ca–Pd at 3.83 Å.

VASP's levels round the last filled one were these, in eV.

```
 k-point     1 :       0.2300   -0.2300   -0.3330
  band No.  band energies     occupation
    253       1.0848      2.00000
    254       1.1374      2.00000
    255       1.2392      2.00000
    256       1.2698      2.00000
    257       1.4000      2.00000
    258       1.4866      2.00000
    259       1.6937      0.00000
    260       2.3781      0.00000
    261       2.6366      0.00000
    262       2.8410      0.00000
    263       3.0718      0.00000
    264       3.0839      0.00000
```

The mean potential at the atoms differs from the perfect cell's so that −0.030 eV is added to each, and the perfect cell's highest filled level, 1.404 eV, is taken away. The shares are from VASP's projections on the atoms.

| Band | Level (eV) | Filling | Atoms spanned | Largest shares |
|---|---|---|---|---|
| 258 | 0.05 | 1.00 | 3.5 | Cu20 50%, Cu16 16%, Cu15 8% |
| 259 | 0.26 | 0.00 | 3.4 | Pd57 51%, Br33 9%, Br30 9% |

The defect, or an ion beside it, has taken one or more electrons from the host, each of which leaves a hole. The orbital that holds the hole, or part of it, spans 3.4 atoms and lies near the valence band's edge, so the hole has gone to the band. From this start the defect doesn't localise that carrier, so this isn't counted as a charge state of its own. The carrier is taken as free, which leaves out any weaker binding.

##### Charge −1

VASP printed this energy after each step of the relaxation, in eV, and then these last iterations.

```
   1 F= -.98294106E+03 E0= -.98294083E+03  d E =-.457256E-03  mag=     1.0027
   1 F= -.98384506E+03 E0= -.98384506E+03  d E =-.983845E+03  mag=    -0.1798
   2 F= -.98422078E+03 E0= -.98422078E+03  d E =-.984221E+03  mag=    -1.0002
   3 F= -.98430586E+03 E0= -.98430586E+03  d E =-.984306E+03  mag=    -1.0001
   4 F= -.98436336E+03 E0= -.98436336E+03  d E =-.984363E+03  mag=    -1.0027
   5 F= -.98439257E+03 E0= -.98439257E+03  d E =-.984393E+03  mag=    -0.9982
   6 F= -.98441187E+03 E0= -.98441187E+03  d E =-.984412E+03  mag=    -1.0001
   7 F= -.98442539E+03 E0= -.98442539E+03  d E =-.984425E+03  mag=    -1.0001
   8 F= -.98443266E+03 E0= -.98443266E+03  d E =-.984433E+03  mag=    -1.0008
   9 F= -.98443625E+03 E0= -.98443625E+03  d E =-.984436E+03  mag=    -0.9984
   1 F= -.98443748E+03 E0= -.98443748E+03  d E =-.126289E-31  mag=    -1.0000

       N       E                     dE             d eps       ncg     rms          rms(c)
...
DAV:   3    -0.984437462549E+03    0.58975E-01   -0.39520E-01  1440   0.524E+00    0.138E+00
DAV:   4    -0.984435641556E+03    0.18210E-02   -0.19949E-01  1648   0.421E+00    0.712E-01
DAV:   5    -0.984438132086E+03   -0.24905E-02   -0.42864E-02  1640   0.160E+00    0.362E-01
DAV:   6    -0.984437786011E+03    0.34608E-03   -0.78030E-03  1392   0.700E-01    0.223E-01
DAV:   7    -0.984437486295E+03    0.29972E-03   -0.47399E-03  1384   0.620E-01    0.767E-02
DAV:   8    -0.984437483451E+03    0.28439E-05   -0.88357E-04   768   0.272E-01
   1 F= -.98443748E+03 E0= -.98443748E+03  d E =-.126289E-31  mag=    -1.0000

  free  energy   TOTEN  =      -984.43748345 eV
  energy  without entropy=     -984.43748345  energy(sigma->0) =     -984.43748345
```

It has 1 electron more than the nominal charges would give. It started from the perfect crystal's positions, with the bonds round one or two ions bent to hold the extra charge, slightly shaken. In 11 steps F fell by 1.50 eV, E0 ended at −984.4375 eV, and the largest force ended at 0.041 eV/Å. The cell's moment is −1.00 μB. The relaxation and the second sampling of k took 43 min of wall time on 16 CPU cores.

Its atoms are Na 1 to 9, Ca 10 to 11, Cu 12 to 20, Br 21 to 56, Pd 57 and Hg 58 to 63. These are the relaxed atoms nearest to the defect, and any others that moved far or hold much spin, with the moments that VASP found in their spheres.

| Atom | From the defect (Å) | Offset x, y, z (Å) | Moved (Å) | Moment (μB) |
|---|---|---|---|---|
| Ca11 (the defect's) | 0.00 | 0.00 0.00 0.00 | 0.27 | 0.00 |
| Br22 | 2.79 | 2.58 1.06 0.08 | 0.41 | 0.00 |
| Br56 | 2.87 | 0.36 −1.60 2.35 | 0.40 | 0.00 |
| Br23 | 2.87 | 0.65 −1.97 −1.99 | 0.28 | −0.06 |
| Br27 | 2.88 | −0.70 1.98 −1.96 | 0.34 | 0.00 |
| Br37 | 2.89 | −2.80 −0.64 0.33 | 0.28 | 0.00 |
| Cu14 | 2.99 | −1.64 −0.20 2.49 | 0.54 | 0.00 |
| Br48 | 3.16 | −0.73 2.09 2.26 | 0.79 | 0.00 |
| Pd57 | 3.76 | 1.27 −3.53 0.12 | 0.14 | −0.68 |
| Na1 | 3.90 | 3.12 −0.80 2.19 | 0.08 | 0.00 |
| Na4 | 3.92 | 3.30 −0.83 −1.95 | 0.16 | 0.00 |
| Na5 | 4.08 | 1.95 3.04 −1.89 | 0.03 | 0.00 |
| Na8 | 4.12 | −3.41 1.35 −1.88 | 0.09 | 0.00 |
| Cu13 | 4.29 | −3.03 −3.04 0.17 | 0.26 | −0.01 |
| Cu17 | 4.96 | 0.16 −4.45 −2.18 | 0.50 | 0.00 |
| Cu12 | 4.99 | 0.73 2.85 4.04 | 0.30 | 0.00 |

These pairs are much closer than any of their kind in the perfect crystal: Cu–Ca at 2.99 Å and Ca–Pd at 3.76 Å.

VASP's levels round the last filled one were these, in eV.

```
 spin component 1
 k-point     1 :       0.2300   -0.2300   -0.3330
  band No.  band energies     occupation
    253       1.1431      1.00000
    254       1.2038      1.00000
    255       1.2675      1.00000
    256       1.3234      1.00000
    257       1.4453      1.00000
    258       1.6103      1.00000
    259       2.2893      0.00000
    260       2.5121      0.00000
    261       2.6261      0.00000
    262       2.8109      0.00000
    263       3.0521      0.00000
    264       3.1038      0.00000
 spin component 2
 k-point     1 :       0.2300   -0.2300   -0.3330
  band No.  band energies     occupation
    254       1.1850      1.00000
    255       1.2300      1.00000
    256       1.3130      1.00000
    257       1.3995      1.00000
    258       1.4513      1.00000
    259       1.5180      1.00000
    260       2.2910      0.00000
    261       2.5107      0.00000
    262       2.7777      0.00000
    263       3.0152      0.00000
    264       3.0989      0.00000
    265       3.4198      0.00000
```

The mean potential at the atoms differs from the perfect cell's so that −0.062 eV is added to each, and the perfect cell's highest filled level, 1.404 eV, is taken away. The shares are from VASP's projections on the atoms.

| Spin | Band | Level (eV) | Filling | Atoms spanned | Largest shares |
|---|---|---|---|---|---|
| up | 258 | 0.14 | 1.00 | 3.9 | Pd57 40%, Cu17 29%, Cu14 6% |
| up | 259 | 0.82 | 0.00 | 11.8 | Hg58 23%, Hg63 10%, Cu18 7% |
| down | 259 | 0.05 | 1.00 | 7.2 | Pd57 28%, Cu13 14%, Cu17 14% |
| down | 260 | 0.83 | 0.00 | 11.9 | Hg58 22%, Hg63 10%, Cu18 7% |

VASP's potentials at the atoms were these, in eV.

```
       1 -52.2860       2 -52.4225       3 -52.2198       4 -52.1965       5 -52.2987
       6 -52.3941       7 -52.3567       8 -52.3609       9 -52.4653      10 -52.0261
      11 -51.7382      12 -73.6039      13 -73.5107      14 -73.6022      15 -73.5548
      16 -73.5239      17 -73.4082      18 -74.4192      19 -74.3380      20 -73.3433
      21 -69.1591      22 -68.2457      23 -68.8651      24 -69.0902      25 -69.4049
      26 -69.0172      27 -68.5507      28 -68.9061      29 -69.2354      30 -68.6049
      31 -68.9899      32 -69.2275      33 -69.0089      34 -69.1141      35 -69.2083
      36 -69.1545      37 -69.0233      38 -68.8405      39 -69.2602      40 -69.3960
      41 -68.7463      42 -69.3144      43 -68.9465      44 -69.3876      45 -68.7985
      46 -69.0753      47 -68.9661      48 -69.0006      49 -68.6207      50 -68.7246
      51 -68.9117      52 -68.6796      53 -68.6436      54 -69.3660      55 -69.2743
      56 -68.4731      57 -82.6206      58 -47.2756      59 -47.1233      60 -47.5237
      61 -47.4377      62 -47.3280      63 -47.3228
```

The point-charge model gives +0.177 eV for the images. Beyond 5.95 Å the 36 far atoms' potentials differ from the model's by −0.008 V, with a scatter of 0.058 V. So E_corr = 0.177 − (−1)(−0.008) = +0.170 eV.

E_defect − E_perfect = −984.4375 − (−996.5568) = 12.119 eV.

With the second sampling of k the same atoms gave this.

```
   1 F= -.98452579E+03 E0= -.98452579E+03  d E =-.431027E-40  mag=    -0.9994
```

There the difference is −984.5258 − (−996.6593) = 12.133 eV. The error bar is √(0.014² + 0.058² + 0.001²), which is rounded to 0.06 eV.

Against the pure elements, with E_F = 0, E_f = 12.119 + (0.170) − (−6.751) + (−22.691) + (−1)(0.554) = −4.20 ± 0.06 eV. It becomes −4.20 − (−5.71) + (−0.05) = 1.45 eV when fixed by the rival phases.

##### Charge −2

VASP printed this energy after each step of the relaxation, in eV, and then these last iterations.

```
   1 F= -.98079023E+03 E0= -.98079023E+03  d E =-.116607E-06  mag=     0.0000
   1 F= -.98171669E+03 E0= -.98171669E+03  d E =-.981717E+03  mag=     0.0000
   2 F= -.98201881E+03 E0= -.98201881E+03  d E =-.982019E+03  mag=    -0.0000
   3 F= -.98217573E+03 E0= -.98217573E+03  d E =-.982176E+03  mag=     0.0000
   4 F= -.98222727E+03 E0= -.98222727E+03  d E =-.982227E+03  mag=    -0.0000
   5 F= -.98232942E+03 E0= -.98232942E+03  d E =-.982329E+03  mag=    -0.0000
   6 F= -.98235999E+03 E0= -.98235999E+03  d E =-.982360E+03  mag=    -0.0000
   7 F= -.98238685E+03 E0= -.98238685E+03  d E =-.982387E+03  mag=    -0.0000
   8 F= -.98240093E+03 E0= -.98240093E+03  d E =-.982401E+03  mag=     0.0000
   9 F= -.98244076E+03 E0= -.98244076E+03  d E =-.982441E+03  mag=     0.0000
  10 F= -.98245906E+03 E0= -.98245906E+03  d E =-.982459E+03  mag=     0.0000
  11 F= -.98247394E+03 E0= -.98247394E+03  d E =-.982474E+03  mag=     0.0000
  12 F= -.98244256E+03 E0= -.98244256E+03  d E =-.982443E+03  mag=     0.0000
  13 F= -.98248404E+03 E0= -.98248404E+03  d E =-.982484E+03  mag=     0.0000
  14 F= -.98248589E+03 E0= -.98248589E+03  d E =-.982486E+03  mag=     0.0000
  15 F= -.98243383E+03 E0= -.98243383E+03  d E =-.982434E+03  mag=     0.0000
  16 F= -.98248643E+03 E0= -.98248643E+03  d E =-.982486E+03  mag=     0.0000
  17 F= -.98249007E+03 E0= -.98249007E+03  d E =-.982490E+03  mag=     0.0000
  18 F= -.98247480E+03 E0= -.98247480E+03  d E =-.982475E+03  mag=     0.0000
  19 F= -.98248239E+03 E0= -.98248239E+03  d E =-.982482E+03  mag=     0.0000
  20 F= -.98218505E+03 E0= -.98218505E+03  d E =-.982185E+03  mag=     0.0000
  21 F= -.98248275E+03 E0= -.98248275E+03  d E =-.982483E+03  mag=     0.0000
   1 F= -.98248493E+03 E0= -.98248493E+03  d E =-.100839E-42  mag=     0.0000

       N       E                     dE             d eps       ncg     rms          rms(c)
DAV:   1    -0.982484909793E+03   -0.98248E+03   -0.64952E-05   592   0.204E-01    0.174E-02
DAV:   2    -0.982484922240E+03   -0.12447E-04   -0.12643E-04   592   0.338E-02    0.130E-02
DAV:   3    -0.982484927388E+03   -0.51480E-05   -0.46317E-05   592   0.239E-02
   1 F= -.98248493E+03 E0= -.98248493E+03  d E =-.100839E-42  mag=     0.0000

  free  energy   TOTEN  =      -982.48492739 eV
  energy  without entropy=     -982.48492739  energy(sigma->0) =     -982.48492739
```

It has 2 electrons more than the nominal charges would give. It started from the perfect crystal's positions, with the bonds round one or two ions bent to hold the extra charge, slightly shaken. In 23 steps F fell by 1.69 eV, E0 ended at −982.4849 eV, and the largest force ended at 0.093 eV/Å. The cell's moment is 0.00 μB. The relaxation and the second sampling of k took 76 min of wall time on 16 CPU cores.

Its atoms are Na 1 to 9, Ca 10 to 11, Cu 12 to 20, Br 21 to 56, Pd 57 and Hg 58 to 63. These are the relaxed atoms nearest to the defect, and any others that moved far or hold much spin, with the moments that VASP found in their spheres.

| Atom | From the defect (Å) | Offset x, y, z (Å) | Moved (Å) | Moment (μB) |
|---|---|---|---|---|
| Ca11 (the defect's) | 0.00 | 0.00 0.00 0.00 | 0.34 | 0.00 |
| Br22 | 2.79 | 2.56 1.11 0.03 | 0.41 | 0.00 |
| Br23 | 2.84 | 0.69 −1.96 −1.94 | 0.21 | 0.06 |
| Br56 | 2.84 | 0.37 −1.58 2.34 | 0.47 | 0.00 |
| Br27 | 2.86 | −0.67 1.97 −1.96 | 0.22 | 0.00 |
| Br37 | 2.89 | −2.80 −0.62 0.33 | 0.31 | 0.00 |
| Cu14 | 2.99 | −1.63 −0.17 2.50 | 0.59 | 0.00 |
| Br48 | 3.15 | −0.70 2.10 2.24 | 0.84 | 0.00 |
| Pd57 | 3.74 | 1.31 −3.50 0.11 | 0.19 | 0.67 |
| Na1 | 3.89 | 3.12 −0.63 2.24 | 0.09 | 0.00 |
| Na4 | 3.93 | 3.31 −0.82 −1.96 | 0.24 | 0.00 |
| Na5 | 4.13 | 1.94 3.09 −1.93 | 0.07 | 0.00 |
| Na8 | 4.14 | −3.38 1.38 −1.95 | 0.14 | 0.00 |
| Cu13 | 4.37 | −3.13 −3.04 0.26 | 0.34 | 0.01 |
| Br30 | 4.69 | 3.82 −2.70 0.17 | 0.32 | 0.06 |
| Cu12 | 4.97 | 0.76 2.76 4.06 | 0.39 | −0.02 |
| Cu17 | 4.98 | 0.12 −4.49 −2.15 | 0.57 | 0.00 |
| Br25 | 5.23 | 2.41 1.07 4.52 | 0.38 | −0.07 |
| Br36 | 5.67 | 0.44 −1.64 −5.41 | 0.31 | −0.04 |
| Br51 | 6.26 | 4.29 4.34 1.42 | 0.45 | −0.08 |
| Br46 | 6.68 | −4.07 3.23 4.20 | 0.33 | −0.04 |
| Br29 | 6.85 | 1.60 5.08 4.31 | 0.31 | −0.01 |
| Hg58 | 6.86 | 4.76 3.04 3.90 | 0.66 | −0.21 |
| Cu18 | 7.39 | −0.11 −3.80 −6.34 | 0.22 | −0.18 |
| Cu20 | 7.62 | 3.84 5.64 3.39 | 0.34 | −0.09 |

These pairs are much closer than any of their kind in the perfect crystal: Cu–Ca at 2.99 Å and Ca–Pd at 3.74 Å.

VASP's levels round the last filled one were these, in eV.

```
 spin component 1
 k-point     1 :       0.2300   -0.2300   -0.3330
  band No.  band energies     occupation
    254       1.1558      1.00000
    255       1.1941      1.00000
    256       1.2126      1.00000
    257       1.3140      1.00000
    258       1.3898      1.00000
    259       1.5015      1.00000
    260       2.0603      0.00000
    261       2.5505      0.00000
    262       2.7234      0.00000
    263       2.9848      0.00000
    264       3.0667      0.00000
    265       3.4310      0.00000
 spin component 2
 k-point     1 :       0.2300   -0.2300   -0.3330
  band No.  band energies     occupation
    254       1.1404      1.00000
    255       1.1803      1.00000
    256       1.2191      1.00000
    257       1.3011      1.00000
    258       1.5502      1.00000
    259       1.6704      1.00000
    260       2.5303      0.00000
    261       2.6232      0.00000
    262       2.7637      0.00000
    263       3.0179      0.00000
    264       3.0663      0.00000
    265       3.4192      0.00000
```

The mean potential at the atoms differs from the perfect cell's so that −0.076 eV is added to each, and the perfect cell's highest filled level, 1.404 eV, is taken away. The shares are from VASP's projections on the atoms.

| Spin | Band | Level (eV) | Filling | Atoms spanned | Largest shares |
|---|---|---|---|---|---|
| up | 259 | 0.02 | 1.00 | 5.1 | Pd57 38%, Cu13 13%, Br33 10% |
| up | 260 | 0.58 | 0.00 | 7.4 | Hg58 25%, Cu18 21%, Cu20 11% |
| down | 259 | 0.19 | 1.00 | 8.3 | Hg58 25%, Cu18 15%, Cu20 12% |
| down | 260 | 1.05 | 0.00 | 10.9 | Hg63 25%, Br21 7%, Br47 6% |

VASP's potentials at the atoms were these, in eV.

```
       1 -52.2572       2 -52.5564       3 -52.2386       4 -52.3013       5 -52.4283
       6 -52.4818       7 -52.4214       8 -52.4683       9 -52.4107      10 -52.0397
      11 -51.7265      12 -73.5249      13 -73.5140      14 -73.5943      15 -73.5646
      16 -73.5208      17 -73.4879      18 -74.3650      19 -74.2496      20 -73.8650
      21 -69.1006      22 -68.2962      23 -68.9552      24 -69.1627      25 -68.9160
      26 -69.1390      27 -68.5350      28 -68.9960      29 -69.3630      30 -68.6298
      31 -69.0444      32 -69.2607      33 -68.9946      34 -69.1249      35 -69.1922
      36 -69.1257      37 -69.0242      38 -68.8582      39 -69.2627      40 -69.2483
      41 -68.8269      42 -69.3436      43 -69.0074      44 -69.2640      45 -68.8938
      46 -68.3445      47 -68.5815      48 -69.0648      49 -68.6862      50 -68.8818
      51 -68.5209      52 -68.7107      53 -68.6903      54 -69.3138      55 -69.1229
      56 -68.5334      57 -82.6506      58 -46.4194      59 -47.2136      60 -47.5842
      61 -47.5049      62 -47.3767      63 -47.2476
```

The point-charge model gives +0.710 eV for the images. Beyond 5.95 Å the 36 far atoms' potentials differ from the model's by −0.115 V, with a scatter of 0.250 V. So E_corr = 0.710 − (−2)(−0.115) = +0.480 eV.

E_defect − E_perfect = −982.4849 − (−996.5568) = 14.072 eV.

With the second sampling of k the same atoms gave this.

```
   1 F= -.98255927E+03 E0= -.98255927E+03  d E =-.252494E-36  mag=     0.0000
```

There the difference is −982.5593 − (−996.6593) = 14.100 eV. The error bar is √(0.028² + 0.500² + 0.011²), which is rounded to 0.50 eV.

Against the pure elements, with E_F = 0, E_f = 14.072 + (0.480) − (−6.751) + (−22.691) + (−2)(0.554) = −2.50 ± 0.50 eV. It becomes −2.50 − (−5.71) + (−0.05) = 3.16 eV when fixed by the rival phases.

##### Its transition levels

Of these states, that at −1 is lowest for every Fermi level in the gap.

#### The Cu vacancy, on site Cu7

##### Charge 0, from Cu4

VASP printed this energy after each step of the relaxation, in eV, and then these last iterations.

```
   1 F= -.98594671E+03 E0= -.98594613E+03  d E =-.115140E-02  mag=     1.0006
   1 F= -.98616452E+03 E0= -.98616420E+03  d E =-.986165E+03  mag=     1.0031
   2 F= -.98618740E+03 E0= -.98618716E+03  d E =-.986187E+03  mag=     1.0010
   3 F= -.98619813E+03 E0= -.98619796E+03  d E =-.986198E+03  mag=     0.9985
   4 F= -.98620428E+03 E0= -.98620414E+03  d E =-.986204E+03  mag=     0.9996
   5 F= -.98620537E+03 E0= -.98620529E+03  d E =-.986205E+03  mag=     1.0004
   6 F= -.98621093E+03 E0= -.98621084E+03  d E =-.986211E+03  mag=     1.0001
   7 F= -.98620676E+03 E0= -.98620662E+03  d E =-.986207E+03  mag=     1.0001
   8 F= -.98621458E+03 E0= -.98621448E+03  d E =-.986215E+03  mag=     1.0001
   9 F= -.98621604E+03 E0= -.98621595E+03  d E =-.986216E+03  mag=     1.0001
  10 F= -.98621762E+03 E0= -.98621754E+03  d E =-.986218E+03  mag=     0.9999
  11 F= -.98621692E+03 E0= -.98621685E+03  d E =-.986217E+03  mag=     1.0003
  12 F= -.98621626E+03 E0= -.98621618E+03  d E =-.986216E+03  mag=     0.9999
  13 F= -.98621226E+03 E0= -.98621218E+03  d E =-.986212E+03  mag=     0.9998
  14 F= -.98609555E+03 E0= -.98609545E+03  d E =-.986096E+03  mag=     1.0000
  15 F= -.98621011E+03 E0= -.98621001E+03  d E =-.986210E+03  mag=     1.0000
   1 F= -.98621004E+03 E0= -.98620995E+03  d E =-.183566E-03  mag=     1.0000

       N       E                     dE             d eps       ncg     rms          rms(c)
...
DAV:   2    -0.986346860545E+03   -0.13446E+00   -0.16183E+00  1392   0.680E+00    0.615E+00
DAV:   3    -0.986173924880E+03    0.17294E+00   -0.75376E-01  1432   0.543E+00    0.232E+00
DAV:   4    -0.986198938417E+03   -0.25014E-01   -0.12454E-01  1416   0.229E+00    0.360E-01
DAV:   5    -0.986209303617E+03   -0.10365E-01   -0.88732E-03  1364   0.524E-01    0.185E-01
DAV:   6    -0.986210025348E+03   -0.72173E-03   -0.11454E-03   872   0.233E-01    0.236E-01
DAV:   7    -0.986210039907E+03   -0.14559E-04   -0.23350E-04   684   0.120E-01
   1 F= -.98621004E+03 E0= -.98620995E+03  d E =-.183566E-03  mag=     1.0000

  free  energy   TOTEN  =      -986.21003991 eV
  energy  without entropy=     -986.20985634  energy(sigma->0) =     -986.20994812
```

It started from PET-OMat's structure, with the bonds round one or two ions bent to hold the extra charge, slightly shaken. In 17 steps F fell by 0.26 eV, E0 ended at −986.2100 eV, and the largest force ended at 0.116 eV/Å. The cell's moment is 1.00 μB. The relaxation and the second sampling of k took 44 min of wall time on 16 CPU cores.

Its atoms are Na 1 to 9, Ca 10, Cu 11 to 18, Br 19 to 54, Pd 55 to 56 and Hg 57 to 62. These are the relaxed atoms nearest to the defect, and any others that moved far or hold much spin, with the moments that VASP found in their spheres.

| Atom | From the defect (Å) | Offset x, y, z (Å) | Moved (Å) | Moment (μB) |
|---|---|---|---|---|
| Br29 | 2.37 | −0.95 1.28 1.75 | 0.13 | 0.00 |
| Br38 | 2.53 | 0.26 −1.96 −1.57 | 0.19 | 0.02 |
| Br42 | 2.80 | −1.22 1.71 −1.85 | 0.11 | 0.00 |
| Cu17 | 2.81 | −1.74 −0.71 −2.09 | 0.17 | 0.01 |
| Br43 | 2.87 | 2.71 0.93 0.25 | 0.35 | 0.00 |
| Br36 | 3.39 | −3.16 −1.21 −0.11 | 0.09 | 0.00 |
| Br25 | 3.54 | 0.55 −2.41 2.53 | 0.04 | 0.00 |
| Na9 | 3.58 | 1.60 2.71 −1.71 | 0.16 | 0.00 |
| Na7 | 3.64 | 2.95 −1.04 −1.86 | 0.13 | 0.00 |
| Na2 | 3.79 | 1.52 2.72 2.16 | 0.11 | 0.00 |
| Na5 | 4.02 | 3.09 −1.03 2.35 | 0.03 | 0.00 |
| Na8 | 4.17 | −2.24 −2.70 2.26 | 0.07 | 0.00 |
| Cu15 | 4.29 | −2.65 2.88 1.76 | 0.09 | 0.10 |
| Hg58 | 4.30 | −0.46 0.03 4.27 | 0.34 | 0.00 |
| Cu14 | 4.66 | −0.17 −4.29 −1.81 | 0.37 | 0.13 |
| Cu18 | 5.97 | 0.95 −4.10 −4.23 | 0.60 | 0.18 |
| Cu13 | 6.87 | 3.52 1.87 −5.60 | 0.14 | 0.11 |
| Cu11 | 8.10 | 5.61 4.37 −3.88 | 0.16 | 0.11 |
| Br49 | 8.38 | 5.38 0.09 6.42 | 0.31 | 0.01 |

VASP's levels round the last filled one were these, in eV.

```
 spin component 1
 k-point     1 :       0.2300   -0.2300   -0.3330
  band No.  band energies     occupation
    248       0.6255      1.00000
    249       0.6702      1.00000
    250       0.7084      1.00000
    251       0.7301      1.00000
    252       0.7850      1.00000
    253       0.8729      1.00000
    254       1.7017      0.00000
    255       1.7905      0.00000
    256       2.2270      0.00000
    257       2.4716      0.00000
    258       2.7928      0.00000
    259       3.0011      0.00000
 spin component 2
 k-point     1 :       0.2300   -0.2300   -0.3330
  band No.  band energies     occupation
    247       0.6851      1.00000
    248       0.7285      1.00000
    249       0.7786      1.00000
    250       0.8199      1.00000
    251       0.9051      1.00000
    252       1.0545      0.99795
    253       1.1356      0.00205
    254       1.7176      0.00000
    255       1.8150      0.00000
    256       2.2361      0.00000
    257       2.4773      0.00000
    258       2.7997      0.00000
```

The mean potential at the atoms differs from the perfect cell's so that +0.127 eV is added to each, and the perfect cell's highest filled level, 1.404 eV, is taken away. The shares are from VASP's projections on the atoms.

| Spin | Band | Level (eV) | Filling | Atoms spanned | Largest shares |
|---|---|---|---|---|---|
| up | 253 | −0.40 | 1.00 | 7.3 | Cu15 29%, Cu13 13%, Pd56 12% |
| up | 254 | 0.42 | 0.00 | 4.7 | Pd56 41%, Pd55 13%, Br31 8% |
| down | 252 | −0.22 | 1.00 | 7.6 | Cu15 27%, Cu18 19%, Cu14 8% |
| down | 253 | −0.14 | 0.00 | 10.2 | Cu18 19%, Cu14 14%, Cu11 12% |

The orbital that holds the hole, or part of it, spans 10.2 atoms and lies near the valence band's edge, so the hole has gone to the band. From this start the defect doesn't localise that carrier, so this isn't counted as a charge state of its own. The carrier is taken as free, which leaves out any weaker binding.

##### Charge 0, another start

VASP printed this energy after each step of the relaxation, in eV, and then these last iterations.

```
   1 F= -.98583372E+03 E0= -.98583198E+03  d E =-.347298E-02  mag=     1.0000
   1 F= -.98605311E+03 E0= -.98605254E+03  d E =-.986053E+03  mag=     1.0000
   2 F= -.98588814E+03 E0= -.98588813E+03  d E =-.985888E+03  mag=     1.0000
   3 F= -.98608221E+03 E0= -.98608207E+03  d E =-.986082E+03  mag=     1.0000
   4 F= -.98609981E+03 E0= -.98609975E+03  d E =-.986100E+03  mag=     1.0000
   5 F= -.98601838E+03 E0= -.98601835E+03  d E =-.986018E+03  mag=     1.0000
   6 F= -.98592339E+03 E0= -.98592336E+03  d E =-.985923E+03  mag=     1.0000
   7 F= -.98593410E+03 E0= -.98593404E+03  d E =-.985934E+03  mag=     1.0000
   8 F= -.98588611E+03 E0= -.98588595E+03  d E =-.985886E+03  mag=     1.0000
   9 F= -.98571090E+03 E0= -.98571047E+03  d E =-.985711E+03  mag=     1.0000
  10 F= -.98593631E+03 E0= -.98593613E+03  d E =-.985936E+03  mag=     1.0000
  11 F= -.98605315E+03 E0= -.98605307E+03  d E =-.986053E+03  mag=     1.0000
  12 F= -.98602017E+03 E0= -.98602005E+03  d E =-.986020E+03  mag=     1.0000
   1 F= -.98602348E+03 E0= -.98602335E+03  d E =-.257879E-03  mag=     1.0000
   1 F= -.98610210E+03 E0= -.98610204E+03  d E =-.117707E-03  mag=     1.0000

       N       E                     dE             d eps       ncg     rms          rms(c)
DAV:   1    -0.986102123368E+03   -0.98610E+03   -0.57088E-03   656   0.261E-01    0.252E-01
DAV:   2    -0.986102112309E+03    0.11058E-04   -0.61520E-04   608   0.120E-01    0.218E-01
DAV:   3    -0.986102095685E+03    0.16624E-04   -0.36424E-04   560   0.469E-02
   1 F= -.98610210E+03 E0= -.98610204E+03  d E =-.117707E-03  mag=     1.0000

  free  energy   TOTEN  =      -986.10209569 eV
  energy  without entropy=     -986.10197798  energy(sigma->0) =     -986.10203683
```

It started from PET-MAD's structure, with the bonds round one or two ions bent to hold the extra charge, slightly shaken. In 15 steps F fell by 0.27 eV, E0 ended at −986.1020 eV, and the largest force ended at 0.184 eV/Å. The cell's moment is 1.00 μB. The relaxation and the second sampling of k took 126 min of wall time on 16 CPU cores.

Its atoms are Na 1 to 9, Ca 10, Cu 11 to 18, Br 19 to 54, Pd 55 to 56 and Hg 57 to 62. These are the relaxed atoms nearest to the defect, and any others that moved far or hold much spin, with the moments that VASP found in their spheres.

| Atom | From the defect (Å) | Offset x, y, z (Å) | Moved (Å) | Moment (μB) |
|---|---|---|---|---|
| Br34 | 2.24 | 0.46 2.15 0.44 | 0.23 | 0.00 |
| Br23 | 2.29 | −1.30 −0.60 −1.79 | 0.17 | 0.00 |
| Hg57 | 2.44 | 0.96 0.63 −2.16 | 0.30 | 0.00 |
| Br40 | 2.49 | −1.19 −0.81 2.03 | 0.12 | 0.00 |
| Br42 | 2.49 | 1.93 −1.56 0.21 | 0.06 | 0.00 |
| Cu11 | 3.72 | −3.05 1.04 −1.84 | 0.18 | 0.13 |
| Cu16 | 3.74 | 0.46 −0.39 3.69 | 0.03 | 0.05 |
| Cu15 | 4.02 | −1.35 3.77 0.37 | 0.18 | 0.15 |
| Cu17 | 4.20 | 1.38 −3.96 0.01 | 0.06 | 0.03 |
| Br44 | 4.22 | 3.53 1.26 −1.92 | 0.11 | 0.00 |
| Hg61 | 4.24 | −3.38 0.57 2.50 | 0.39 | 0.00 |
| Ca10 | 4.47 | 3.07 3.24 0.18 | 0.06 | 0.00 |
| Br27 | 4.52 | −2.35 3.39 −1.84 | 0.11 | 0.04 |
| Br33 | 4.53 | −4.50 0.50 0.11 | 0.13 | 0.01 |
| Cu14 | 4.72 | 3.11 −3.05 1.81 | 0.33 | 0.10 |
| Cu18 | 4.92 | −0.14 4.11 −2.70 | 0.13 | 0.15 |

VASP's levels round the last filled one were these, in eV.

```
 spin component 1
 k-point     1 :       0.2300   -0.2300   -0.3330
  band No.  band energies     occupation
    248       0.7259      1.00000
    249       0.7648      1.00000
    250       0.7904      1.00000
    251       0.8244      1.00000
    252       0.8379      1.00000
    253       0.9565      1.00000
    254       1.7234      0.00000
    255       1.8195      0.00000
    256       2.3699      0.00000
    257       2.6905      0.00000
    258       2.9091      0.00000
    259       2.9637      0.00000
 spin component 2
 k-point     1 :       0.2300   -0.2300   -0.3330
  band No.  band energies     occupation
    247       0.7845      1.00000
    248       0.8268      1.00000
    249       0.8802      1.00000
    250       0.9634      1.00000
    251       1.0036      1.00000
    252       1.0918      0.99874
    253       1.1773      0.00126
    254       1.7357      0.00000
    255       1.8363      0.00000
    256       2.3768      0.00000
    257       2.6949      0.00000
    258       2.9133      0.00000
```

The mean potential at the atoms differs from the perfect cell's so that +0.119 eV is added to each, and the perfect cell's highest filled level, 1.404 eV, is taken away. The shares are from VASP's projections on the atoms.

| Spin | Band | Level (eV) | Filling | Atoms spanned | Largest shares |
|---|---|---|---|---|---|
| up | 253 | −0.33 | 1.00 | 5.5 | Cu16 38%, Pd56 12%, Cu13 11% |
| up | 254 | 0.44 | 0.00 | 4.6 | Pd56 42%, Pd55 12%, Br31 8% |
| down | 252 | −0.19 | 1.00 | 7.6 | Cu18 28%, Cu16 16%, Cu13 9% |
| down | 253 | −0.11 | 0.00 | 10.6 | Cu18 16%, Cu15 15%, Cu11 14% |

The orbital that holds the hole, or part of it, spans 10.6 atoms and lies near the valence band's edge, so the hole has gone to the band. From this start the defect doesn't localise that carrier, so this isn't counted as a charge state of its own. The carrier is taken as free, which leaves out any weaker binding.

##### Charge −1, from Cu4

VASP printed this energy after each step of the relaxation, in eV, and then these last iterations.

```
   1 F= -.98471994E+03 E0= -.98471994E+03  d E =-.104596E-13
   1 F= -.98493262E+03 E0= -.98493262E+03  d E =-.984933E+03
   2 F= -.98498274E+03 E0= -.98498274E+03  d E =-.984983E+03
   3 F= -.98499653E+03 E0= -.98499653E+03  d E =-.984997E+03
   4 F= -.98500499E+03 E0= -.98500499E+03  d E =-.985005E+03
   5 F= -.98500981E+03 E0= -.98500981E+03  d E =-.985010E+03
   6 F= -.98501283E+03 E0= -.98501283E+03  d E =-.985013E+03
   7 F= -.98501446E+03 E0= -.98501446E+03  d E =-.985014E+03
   8 F= -.98501547E+03 E0= -.98501547E+03  d E =-.985015E+03
   9 F= -.98501650E+03 E0= -.98501650E+03  d E =-.985017E+03
  10 F= -.98501563E+03 E0= -.98501563E+03  d E =-.985016E+03
  11 F= -.98501712E+03 E0= -.98501712E+03  d E =-.985017E+03
   1 F= -.98501724E+03 E0= -.98501724E+03  d E =-.418949E-17

       N       E                     dE             d eps       ncg     rms          rms(c)
...
DAV:   2    -0.985031372007E+03    0.37900E-01   -0.20350E-01   712   0.168E+00    0.882E-01
DAV:   3    -0.985017693697E+03    0.13678E-01   -0.52164E-02   728   0.122E+00    0.438E-01
DAV:   4    -0.985018043891E+03   -0.35019E-03   -0.34840E-02   856   0.163E+00    0.314E-01
DAV:   5    -0.985017462458E+03    0.58143E-03   -0.10732E-02   792   0.109E+00    0.180E-01
DAV:   6    -0.985017341534E+03    0.12092E-03   -0.17031E-03   624   0.239E-01    0.112E-01
DAV:   7    -0.985017244849E+03    0.96686E-04   -0.81714E-04   464   0.328E-01
   1 F= -.98501724E+03 E0= -.98501724E+03  d E =-.418949E-17

  free  energy   TOTEN  =      -985.01724485 eV
  energy  without entropy=     -985.01724485  energy(sigma->0) =     -985.01724485
```

At this charge every ion could keep its nominal one. It started from the perfect crystal's positions, slightly shaken. In 13 steps F fell by 0.30 eV, E0 ended at −985.0172 eV, and the largest force ended at 0.027 eV/Å. Its electrons are even in number, and this run had no unpaired spins. The relaxation and the second sampling of k took 22 min of wall time on 16 CPU cores.

Its atoms are Na 1 to 9, Ca 10, Cu 11 to 18, Br 19 to 54, Pd 55 to 56 and Hg 57 to 62. These are the relaxed atoms nearest to the defect, and any others that moved far.

| Atom | From the defect (Å) | Offset x, y, z (Å) | Moved (Å) |
|---|---|---|---|
| Br29 | 2.38 | −0.95 1.24 1.80 | 0.06 |
| Br38 | 2.45 | 0.27 −1.96 −1.44 | 0.04 |
| Cu17 | 2.77 | −1.72 −0.74 −2.04 | 0.13 |
| Br42 | 2.77 | −1.22 1.71 −1.80 | 0.09 |
| Br43 | 2.91 | 2.73 0.99 0.24 | 0.38 |
| Br36 | 3.42 | −3.18 −1.25 −0.09 | 0.02 |
| Br25 | 3.51 | 0.55 −2.40 2.51 | 0.03 |
| Na9 | 3.59 | 1.55 2.73 −1.73 | 0.16 |
| Na7 | 3.64 | 2.93 −1.07 −1.88 | 0.12 |
| Na2 | 3.78 | 1.48 2.72 2.17 | 0.08 |
| Na5 | 3.99 | 3.08 −0.97 2.34 | 0.07 |
| Na8 | 4.19 | −2.26 −2.69 2.28 | 0.03 |
| Cu15 | 4.25 | −2.65 2.84 1.73 | 0.09 |
| Hg62 | 4.26 | −0.39 −0.15 −4.23 | 0.14 |

VASP's levels round the last filled one were these, in eV.

```
 k-point     1 :       0.2300   -0.2300   -0.3330
  band No.  band energies     occupation
    248       0.9927      2.00000
    249       1.0035      2.00000
    250       1.0979      2.00000
    251       1.1405      2.00000
    252       1.2529      2.00000
    253       1.3264      2.00000
    254       1.7615      0.00000
    255       1.8562      0.00000
    256       2.2126      0.00000
    257       2.4060      0.00000
    258       2.7480      0.00000
    259       2.9463      0.00000
```

The mean potential at the atoms differs from the perfect cell's so that +0.075 eV is added to each, and the perfect cell's highest filled level, 1.404 eV, is taken away. The shares are from VASP's projections on the atoms.

| Band | Level (eV) | Filling | Atoms spanned | Largest shares |
|---|---|---|---|---|
| 253 | 0.00 | 1.00 | 3.5 | Cu18 47%, Cu14 24%, Cu11 6% |
| 254 | 0.43 | 0.00 | 4 | Pd56 46%, Br21 9%, Br31 9% |

VASP's potentials at the atoms were these, in eV.

```
       1 -52.5012       2 -52.4723       3 -52.4243       4 -52.4555       5 -52.4054
       6 -52.6516       7 -52.3078       8 -52.4890       9 -52.4623      10 -52.0589
      11 -73.6794      12 -74.0348      13 -73.7884      14 -73.4807      15 -73.7028
      16 -74.4497      17 -74.3404      18 -73.4678      19 -69.0731      20 -69.0517
      21 -69.3011      22 -69.0906      23 -69.5361      24 -69.1212      25 -69.1358
      26 -68.8857      27 -69.2686      28 -69.3295      29 -68.7268      30 -69.3578
      31 -69.5548      32 -69.0743      33 -69.2327      34 -69.1559      35 -69.6501
      36 -68.7898      37 -69.2271      38 -68.9672      39 -68.8336      40 -69.3108
      41 -68.8600      42 -69.2013      43 -68.2530      44 -69.2042      45 -69.0382
      46 -68.9821      47 -68.6478      48 -68.7957      49 -69.0050      50 -69.2043
      51 -68.6822      52 -69.2589      53 -69.3527      54 -69.2291      55 -84.0281
      56 -84.0801      57 -47.3806      58 -47.2259      59 -47.5014      60 -47.3505
      61 -47.3743      62 -47.3098
```

The point-charge model gives +0.177 eV for the images. Beyond 5.95 Å the 35 far atoms' potentials differ from the model's by +0.065 V, with a scatter of 0.044 V. So E_corr = 0.177 − (−1)(0.065) = +0.242 eV.

E_defect − E_perfect = −985.0172 − (−996.5568) = 11.540 eV.

With the second sampling of k the same atoms gave this.

```
   1 F= -.98512525E+03 E0= -.98512525E+03  d E =-.449171E-16
```

There the difference is −985.1253 − (−996.6593) = 11.534 eV. The error bar is √(0.006² + 0.044² + 0.000²), which is rounded to 0.05 eV.

Against the pure elements, with E_F = 0, E_f = 11.540 + (0.242) + (−10.538) + (−1)(0.554) = 0.69 ± 0.05 eV. It becomes 0.69 + (−0.02) = 0.67 eV when fixed by the rival phases.

##### Charge −1, another start

VASP printed this energy after each step of the relaxation, in eV, and then these last iterations.

```
   1 F= -.98451312E+03 E0= -.98451312E+03  d E =-.222722E-17
   1 F= -.98474141E+03 E0= -.98474141E+03  d E =-.984741E+03
   2 F= -.98479802E+03 E0= -.98479802E+03  d E =-.984798E+03
   3 F= -.98482497E+03 E0= -.98482497E+03  d E =-.984825E+03
   4 F= -.98484087E+03 E0= -.98484087E+03  d E =-.984841E+03
   5 F= -.98485381E+03 E0= -.98485381E+03  d E =-.984854E+03
   6 F= -.98485989E+03 E0= -.98485989E+03  d E =-.984860E+03
   7 F= -.98486554E+03 E0= -.98486554E+03  d E =-.984866E+03
   8 F= -.98486903E+03 E0= -.98486903E+03  d E =-.984869E+03
   9 F= -.98486599E+03 E0= -.98486599E+03  d E =-.984866E+03
  10 F= -.98487138E+03 E0= -.98487138E+03  d E =-.984871E+03
  11 F= -.98478870E+03 E0= -.98478870E+03  d E =-.984789E+03
  12 F= -.98487198E+03 E0= -.98487198E+03  d E =-.984872E+03
  13 F= -.98487380E+03 E0= -.98487380E+03  d E =-.984874E+03
   1 F= -.98487412E+03 E0= -.98487412E+03  d E =-.462356E-14

       N       E                     dE             d eps       ncg     rms          rms(c)
...
DAV:   3    -0.984875205485E+03    0.14406E-01   -0.62181E-02   760   0.125E+00    0.428E-01
DAV:   4    -0.984874852465E+03    0.35302E-03   -0.33725E-02   792   0.141E+00    0.313E-01
DAV:   5    -0.984874254609E+03    0.59786E-03   -0.94073E-03   784   0.821E-01    0.153E-01
DAV:   6    -0.984874243155E+03    0.11454E-04   -0.20650E-03   608   0.332E-01    0.117E-01
DAV:   7    -0.984874100250E+03    0.14291E-03   -0.65436E-04   368   0.300E-01    0.435E-02
DAV:   8    -0.984874118862E+03   -0.18612E-04   -0.70306E-04   520   0.101E-01
   1 F= -.98487412E+03 E0= -.98487412E+03  d E =-.462356E-14

  free  energy   TOTEN  =      -984.87411886 eV
  energy  without entropy=     -984.87411886  energy(sigma->0) =     -984.87411886
```

At this charge every ion could keep its nominal one. It started from the perfect crystal's positions, slightly shaken. In 15 steps F fell by 0.36 eV, E0 ended at −984.8741 eV, and the largest force ended at 0.023 eV/Å. Its electrons are even in number, and this run had no unpaired spins. The relaxation and the second sampling of k took 27 min of wall time on 16 CPU cores.

Its atoms are Na 1 to 9, Ca 10, Cu 11 to 18, Br 19 to 54, Pd 55 to 56 and Hg 57 to 62. These are the relaxed atoms nearest to the defect, and any others that moved far.

| Atom | From the defect (Å) | Offset x, y, z (Å) | Moved (Å) |
|---|---|---|---|
| Br34 | 2.25 | 0.44 2.15 0.49 | 0.19 |
| Br23 | 2.32 | −1.34 −0.56 −1.81 | 0.11 |
| Hg57 | 2.42 | 0.91 0.70 −2.13 | 0.38 |
| Br42 | 2.50 | 1.95 −1.56 0.20 | 0.05 |
| Br40 | 2.53 | −1.19 −0.82 2.08 | 0.13 |
| Cu11 | 3.71 | −3.06 1.10 −1.80 | 0.16 |
| Cu16 | 3.77 | 0.49 −0.46 3.71 | 0.07 |
| Cu15 | 4.03 | −1.33 3.79 0.42 | 0.17 |
| Br44 | 4.19 | 3.51 1.28 −1.90 | 0.12 |
| Cu17 | 4.22 | 1.41 −3.98 −0.04 | 0.11 |
| Hg61 | 4.25 | −3.40 0.57 2.49 | 0.37 |
| Ca10 | 4.45 | 3.03 3.25 0.20 | 0.09 |
| Br27 | 4.54 | −2.35 3.45 −1.79 | 0.06 |
| Br33 | 4.55 | −4.51 0.55 0.11 | 0.17 |
| Cu14 | 4.73 | 3.11 −3.06 1.82 | 0.32 |

VASP's levels round the last filled one were these, in eV.

```
 k-point     1 :       0.2300   -0.2300   -0.3330
  band No.  band energies     occupation
    248       1.0526      2.00000
    249       1.0979      2.00000
    250       1.1447      2.00000
    251       1.1797      2.00000
    252       1.3181      2.00000
    253       1.3651      2.00000
    254       1.7343      0.00000
    255       1.8498      0.00000
    256       2.3668      0.00000
    257       2.6460      0.00000
    258       2.8653      0.00000
    259       2.9054      0.00000
```

The mean potential at the atoms differs from the perfect cell's so that +0.072 eV is added to each, and the perfect cell's highest filled level, 1.404 eV, is taken away. The shares are from VASP's projections on the atoms.

| Band | Level (eV) | Filling | Atoms spanned | Largest shares |
|---|---|---|---|---|
| 253 | 0.03 | 1.00 | 4.3 | Cu18 42%, Cu15 21%, Cu11 8% |
| 254 | 0.40 | 0.00 | 4.1 | Pd56 46%, Br31 9%, Br21 9% |

VASP's potentials at the atoms were these, in eV.

```
       1 -52.3874       2 -52.6445       3 -52.3753       4 -52.4911       5 -52.4865
       6 -52.6582       7 -52.3594       8 -52.5297       9 -52.4950      10 -52.0077
      11 -73.5009      12 -73.9648      13 -73.7644      14 -73.6748      15 -73.4595
      16 -73.7616      17 -74.3373      18 -73.4266      19 -69.0671      20 -69.0446
      21 -69.3544      22 -69.1593      23 -69.1999      24 -69.2493      25 -69.2059
      26 -68.9269      27 -69.2069      28 -69.3319      29 -69.1588      30 -69.2478
      31 -69.5058      32 -69.1809      33 -68.9878      34 -68.7483      35 -69.6083
      36 -68.8288      37 -69.2765      38 -69.3043      39 -68.9365      40 -69.1919
      41 -68.8881      42 -69.1175      43 -68.8420      44 -69.2824      45 -68.7528
      46 -69.0659      47 -68.6458      48 -68.7856      49 -68.8112      50 -69.2044
      51 -68.7035      52 -69.1992      53 -69.2442      54 -69.2356      55 -84.0248
      56 -84.1143      57 -47.2321      58 -47.3413      59 -47.5552      60 -47.3713
      61 -47.2710      62 -47.2565
```

The point-charge model gives +0.177 eV for the images. Beyond 5.95 Å the 32 far atoms' potentials differ from the model's by +0.066 V, with a scatter of 0.052 V. So E_corr = 0.177 − (−1)(0.066) = +0.243 eV.

E_defect − E_perfect = −984.8741 − (−996.5568) = 11.683 eV.

With the second sampling of k the same atoms gave this.

```
   1 F= -.98495957E+03 E0= -.98495957E+03  d E =-.109969E-17
```

There the difference is −984.9596 − (−996.6593) = 11.700 eV. The error bar is √(0.017² + 0.052² + 0.000²), which is rounded to 0.06 eV.

Against the pure elements, with E_F = 0, E_f = 11.683 + (0.243) + (−10.538) + (−1)(0.554) = 0.83 ± 0.06 eV. It becomes 0.83 + (−0.02) = 0.82 eV when fixed by the rival phases. The first start shown for this charge has a formation energy lower by 0.144 eV, and that one counts.

##### Its transition levels

Only charge −1 counts as a state of its own, so no level is found.

#### The Cu interstitial, from void 5

##### Charge +1

VASP printed this energy after each step of the relaxation, in eV, and then these last iterations.

```
   1 F= -.10081101E+04 E0= -.10081101E+04  d E =-.245025E-39
   1 F= -.10081764E+04 E0= -.10081764E+04  d E =-.100818E+04
   2 F= -.10081985E+04 E0= -.10081985E+04  d E =-.100820E+04
   3 F= -.10082090E+04 E0= -.10082090E+04  d E =-.100821E+04
   4 F= -.10082115E+04 E0= -.10082115E+04  d E =-.100821E+04
   5 F= -.10082138E+04 E0= -.10082138E+04  d E =-.100821E+04
   6 F= -.10082146E+04 E0= -.10082146E+04  d E =-.100821E+04
   1 F= -.10082139E+04 E0= -.10082139E+04  d E =-.148198E-23

       N       E                     dE             d eps       ncg     rms          rms(c)
...
DAV:   3    -0.100821919709E+04    0.60448E-01   -0.32309E-01   760   0.498E+00    0.127E+00
DAV:   4    -0.100821558666E+04    0.36104E-02   -0.20614E-01   832   0.512E+00    0.784E-01
DAV:   5    -0.100821469437E+04    0.89229E-03   -0.54696E-02   856   0.216E+00    0.372E-01
DAV:   6    -0.100821433059E+04    0.36378E-03   -0.10865E-02   768   0.881E-01    0.269E-01
DAV:   7    -0.100821380673E+04    0.52386E-03   -0.60823E-03   752   0.742E-01    0.865E-02
DAV:   8    -0.100821386188E+04   -0.55150E-04   -0.12476E-03   600   0.259E-01
   1 F= -.10082139E+04 E0= -.10082139E+04  d E =-.148198E-23

  free  energy   TOTEN  =     -1008.21386188 eV
  energy  without entropy=    -1008.21386188  energy(sigma->0) =    -1008.21386188
```

At this charge every ion could keep its nominal one. It started from PET-MAD's structure, slightly shaken. In 8 steps F fell by 0.10 eV, E0 ended at −1008.2139 eV, and the largest force ended at 0.045 eV/Å. Its electrons are even in number, and this run had no unpaired spins. The relaxation and the second sampling of k took 17 min of wall time on 16 CPU cores.

Its atoms are Na 1 to 9, Ca 10, Cu 11 to 20, Br 21 to 56, Pd 57 to 58 and Hg 59 to 64. These are the relaxed atoms nearest to the defect, and any others that moved far.

| Atom | From the defect (Å) | Offset x, y, z (Å) | Moved (Å) |
|---|---|---|---|
| Cu20 (the defect's) | 0.00 | 0.00 0.00 0.00 |  |
| Br41 | 2.45 | 0.60 −1.06 2.13 | 0.17 |
| Br38 | 2.53 | 0.21 −1.32 −2.15 | 0.13 |
| Br28 | 2.55 | −2.54 −0.06 0.14 | 0.25 |
| Cu16 | 2.60 | 0.41 2.55 −0.28 | 0.49 |
| Br31 | 2.62 | 2.36 1.09 −0.31 | 0.09 |
| Na8 | 3.30 | 1.20 −3.07 0.08 | 0.27 |
| Br42 | 3.47 | −1.01 2.48 −2.21 | 0.06 |
| Br33 | 3.49 | −0.77 2.75 2.01 | 0.03 |
| Hg62 | 3.54 | −2.62 −0.18 −2.37 | 0.20 |
| Hg60 | 3.95 | 3.16 −0.36 2.34 | 0.16 |
| Cu14 | 4.08 | 3.43 −0.05 −2.20 | 0.07 |
| Na3 | 4.29 | −0.41 0.87 4.18 | 0.04 |
| Br24 | 4.32 | −1.47 −4.05 0.30 | 0.05 |

VASP's levels round the last filled one were these, in eV.

```
 k-point     1 :       0.2300   -0.2300   -0.3330
  band No.  band energies     occupation
    258       1.2250      2.00000
    259       1.2637      2.00000
    260       1.3164      2.00000
    261       1.3764      2.00000
    262       1.4887      2.00000
    263       1.5609      2.00000
    264       2.0300      0.00000
    265       2.1183      0.00000
    266       2.4662      0.00000
    267       2.6917      0.00000
    268       2.8873      0.00000
    269       3.1267      0.00000
```

The mean potential at the atoms differs from the perfect cell's so that −0.074 eV is added to each, and the perfect cell's highest filled level, 1.404 eV, is taken away. The shares are from VASP's projections on the atoms.

| Band | Level (eV) | Filling | Atoms spanned | Largest shares |
|---|---|---|---|---|
| 263 | 0.08 | 1.00 | 2.9 | Cu19 54%, Cu15 19%, Br29 5% |
| 264 | 0.55 | 0.00 | 4 | Pd58 46%, Br23 9%, Br30 9% |

VASP's potentials at the atoms were these, in eV.

```
       1 -52.1411       2 -52.3830       3 -52.1527       4 -52.1355       5 -52.3596
       6 -52.3250       7 -52.0963       8 -52.2466       9 -52.1969      10 -51.8189
      11 -73.4825      12 -73.7511      13 -73.5514      14 -73.6211      15 -73.2706
      16 -73.8346      17 -74.1987      18 -74.0993      19 -73.1860      20 -73.5797
      21 -69.0236      22 -68.7316      23 -68.9279      24 -68.9552      25 -69.3392
      26 -68.8874      27 -69.0209      28 -69.3634      29 -69.0670      30 -69.0391
      31 -69.3409      32 -69.1784      33 -69.5639      34 -68.8882      35 -69.0366
      36 -68.9196      37 -69.3879      38 -68.9397      39 -69.0326      40 -69.1759
      41 -69.2101      42 -69.1454      43 -68.8352      44 -69.1682      45 -68.7173
      46 -68.9666      47 -68.7004      48 -69.0133      49 -68.4609      50 -68.5111
      51 -68.7255      52 -68.9054      53 -68.4952      54 -69.0659      55 -69.0133
      56 -68.9620      57 -83.7249      58 -83.8419      59 -47.0824      60 -47.0647
      61 -47.3322      62 -47.3728      63 -47.1653      64 -47.0760
```

The point-charge model gives +0.177 eV for the images. Beyond 5.95 Å the 30 far atoms' potentials differ from the model's by −0.063 V, with a scatter of 0.056 V. So E_corr = 0.177 − (+1)(−0.063) = +0.240 eV.

E_defect − E_perfect = −1008.2139 − (−996.5568) = −11.657 eV.

With the second sampling of k the same atoms gave this.

```
   1 F= -.10083129E+04 E0= -.10083129E+04  d E =-.110166E-25
```

There the difference is −1008.3129 − (−996.6593) = −11.654 eV. The error bar is √(0.003² + 0.056² + 0.002²), which is rounded to 0.06 eV.

Against the pure elements, with E_F = 0, E_f = −11.657 + (0.240) − (−10.538) + (+1)(0.554) = −0.33 ± 0.06 eV. It becomes −0.33 − (−0.02) = −0.31 eV when fixed by the rival phases.

##### Charge 0

VASP printed this energy after each step of the relaxation, in eV, and then these last iterations.

```
   1 F= -.10058058E+04 E0= -.10058002E+04  d E =-.112834E-01  mag=     0.0372
   1 F= -.10061483E+04 E0= -.10061429E+04  d E =-.100615E+04  mag=     0.1634
   2 F= -.10061983E+04 E0= -.10061933E+04  d E =-.100620E+04  mag=     0.3594
   3 F= -.10062356E+04 E0= -.10062337E+04  d E =-.100624E+04  mag=     0.7668
   4 F= -.10061112E+04 E0= -.10061112E+04  d E =-.100611E+04  mag=     1.2506
   5 F= -.10062786E+04 E0= -.10062786E+04  d E =-.100628E+04  mag=     0.9919
   6 F= -.10062937E+04 E0= -.10062937E+04  d E =-.100629E+04  mag=     1.0103
   7 F= -.10063004E+04 E0= -.10063004E+04  d E =-.100630E+04  mag=     1.0118
   8 F= -.10063033E+04 E0= -.10063033E+04  d E =-.100630E+04  mag=     1.0068
   9 F= -.10063045E+04 E0= -.10063045E+04  d E =-.100630E+04  mag=     1.0027
   1 F= -.10063049E+04 E0= -.10063049E+04  d E =-.772671E-16  mag=     1.0000

       N       E                     dE             d eps       ncg     rms          rms(c)
DAV:   1    -0.100633885392E+04   -0.10063E+04   -0.23749E+00  1232   0.324E+00    0.207E+00
DAV:   2    -0.100631482929E+04    0.24025E-01   -0.12782E-01  1528   0.150E+00    0.761E-01
DAV:   3    -0.100630500991E+04    0.98194E-02   -0.39099E-02  1504   0.962E-01    0.354E-01
DAV:   4    -0.100630529776E+04   -0.28785E-03   -0.23281E-02  1696   0.123E+00    0.232E-01
DAV:   5    -0.100630507104E+04    0.22672E-03   -0.60293E-03  1504   0.796E-01    0.150E-01
DAV:   6    -0.100630494616E+04    0.12488E-03   -0.75164E-04   912   0.206E-01
   1 F= -.10063049E+04 E0= -.10063049E+04  d E =-.772671E-16  mag=     1.0000

  free  energy   TOTEN  =     -1006.30494616 eV
  energy  without entropy=    -1006.30494616  energy(sigma->0) =    -1006.30494616
```

It started from PET-MAD's structure, with the bonds round one or two ions bent to hold the extra charge, slightly shaken. In 11 steps F fell by 0.50 eV, E0 ended at −1006.3049 eV, and the largest force ended at 0.016 eV/Å. The cell's moment is 1.00 μB. The relaxation and the second sampling of k took 49 min of wall time on 16 CPU cores.

Its atoms are Na 1 to 9, Ca 10, Cu 11 to 20, Br 21 to 56, Pd 57 to 58 and Hg 59 to 64. These are the relaxed atoms nearest to the defect, and any others that moved far or hold much spin, with the moments that VASP found in their spheres.

| Atom | From the defect (Å) | Offset x, y, z (Å) | Moved (Å) | Moment (μB) |
|---|---|---|---|---|
| Cu20 (the defect's) | 0.00 | 0.00 0.00 0.00 |  | 0.00 |
| Br41 | 2.46 | 0.58 −1.14 2.10 | 0.18 | 0.00 |
| Br38 | 2.55 | 0.21 −1.38 −2.14 | 0.18 | 0.00 |
| Br28 | 2.58 | −2.57 −0.14 0.11 | 0.21 | 0.00 |
| Cu16 | 2.60 | 0.42 2.56 −0.18 | 0.54 | 0.00 |
| Br31 | 2.60 | 2.37 1.03 −0.33 | 0.11 | 0.00 |
| Br33 | 3.36 | −0.87 2.57 1.99 | 0.17 | 0.06 |
| Br42 | 3.38 | −0.96 2.39 −2.20 | 0.03 | 0.00 |
| Na8 | 3.40 | 1.20 −3.17 0.12 | 0.28 | 0.00 |
| Hg62 | 3.55 | −2.61 −0.27 −2.39 | 0.20 | 0.00 |
| Hg60 | 3.93 | 3.11 −0.28 2.39 | 0.13 | 0.00 |
| Cu14 | 4.09 | 3.45 −0.14 −2.18 | 0.08 | 0.00 |
| Na3 | 4.26 | −0.35 0.82 4.17 | 0.06 | 0.00 |
| Br24 | 4.38 | −1.50 −4.10 0.29 | 0.09 | 0.00 |
| Pd58 | 4.42 | 1.64 3.53 2.09 | 0.07 | 0.68 |

VASP's levels round the last filled one were these, in eV.

```
 spin component 1
 k-point     1 :       0.2300   -0.2300   -0.3330
  band No.  band energies     occupation
    259       1.2946      1.00000
    260       1.3385      1.00000
    261       1.3934      1.00000
    262       1.5089      1.00000
    263       1.5407      1.00000
    264       1.7858      1.00000
    265       2.1052      0.00000
    266       2.4033      0.00000
    267       2.6076      0.00000
    268       2.8690      0.00000
    269       3.0894      0.00000
    270       3.1599      0.00000
 spin component 2
 k-point     1 :       0.2300   -0.2300   -0.3330
  band No.  band energies     occupation
    258       1.2847      1.00000
    259       1.3286      1.00000
    260       1.4012      1.00000
    261       1.4206      1.00000
    262       1.5127      1.00000
    263       1.7128      1.00000
    264       2.1179      0.00000
    265       2.4005      0.00000
    266       2.6091      0.00000
    267       2.8331      0.00000
    268       2.9887      0.00000
    269       3.1373      0.00000
```

The mean potential at the atoms differs from the perfect cell's so that −0.108 eV is added to each, and the perfect cell's highest filled level, 1.404 eV, is taken away. The shares are from VASP's projections on the atoms.

| Spin | Band | Level (eV) | Filling | Atoms spanned | Largest shares |
|---|---|---|---|---|---|
| up | 264 | 0.27 | 1.00 | 3.7 | Pd58 49%, Br23 11%, Br33 9% |
| up | 265 | 0.59 | 0.00 | 3.6 | Pd57 50%, Br22 9%, Br56 9% |
| down | 263 | 0.20 | 1.00 | 3.7 | Pd58 47%, Cu16 19%, Cu13 7% |
| down | 264 | 0.61 | 0.00 | 3.5 | Pd57 50%, Br22 9%, Br56 9% |

The orbital that holds the electron, or part of it, spans 3.7 atoms and lies near the conduction band's edge, so the electron has gone to the band. From this start the defect doesn't localise that carrier, so this isn't counted as a charge state of its own. The carrier is taken as free, which leaves out any weaker binding.

##### Its transition levels

Only charge +1 counts as a state of its own, so no level is found.

#### The Cu-on-Na antisite, on site Na3

##### Charge 0, from Na8

VASP printed this energy after each step of the relaxation, in eV, and then these last iterations.

```
   1 F= -.10007484E+04 E0= -.10007484E+04  d E =-.123318E-15
   1 F= -.10007942E+04 E0= -.10007942E+04  d E =-.100079E+04
   2 F= -.10008110E+04 E0= -.10008110E+04  d E =-.100081E+04
   3 F= -.10008164E+04 E0= -.10008164E+04  d E =-.100082E+04
   4 F= -.10008184E+04 E0= -.10008184E+04  d E =-.100082E+04
   5 F= -.10008195E+04 E0= -.10008195E+04  d E =-.100082E+04
   1 F= -.10008195E+04 E0= -.10008195E+04  d E =-.241601E-13

       N       E                     dE             d eps       ncg     rms          rms(c)
...
DAV:   3    -0.100082300879E+04    0.39095E-01   -0.23941E-01   752   0.434E+00    0.973E-01
DAV:   4    -0.100082062822E+04    0.23806E-02   -0.13916E-01   856   0.416E+00    0.608E-01
DAV:   5    -0.100081994041E+04    0.68781E-03   -0.32207E-02   816   0.171E+00    0.301E-01
DAV:   6    -0.100081983512E+04    0.10528E-03   -0.63431E-03   712   0.662E-01    0.213E-01
DAV:   7    -0.100081953795E+04    0.29717E-03   -0.35215E-03   688   0.609E-01    0.721E-02
DAV:   8    -0.100081951941E+04    0.18538E-04   -0.62651E-04   416   0.226E-01
   1 F= -.10008195E+04 E0= -.10008195E+04  d E =-.241601E-13

  free  energy   TOTEN  =     -1000.81951941 eV
  energy  without entropy=    -1000.81951941  energy(sigma->0) =    -1000.81951941
```

At this charge every ion could keep its nominal one. It started from PET-OMat's structure, slightly shaken. In 7 steps F fell by 0.07 eV, E0 ended at −1000.8195 eV, and the largest force ended at 0.029 eV/Å. Its electrons are even in number, and this run had no unpaired spins. The relaxation and the second sampling of k took 14 min of wall time on 16 CPU cores.

Its atoms are Na 1 to 8, Ca 9, Cu 10 to 19, Br 20 to 55, Pd 56 to 57 and Hg 58 to 63. These are the relaxed atoms nearest to the defect, and any others that moved far.

| Atom | From the defect (Å) | Offset x, y, z (Å) | Moved (Å) |
|---|---|---|---|
| Cu10 (the defect's) | 0.00 | 0.00 0.00 0.00 | 1.70 |
| Br37 | 2.41 | −1.49 −0.07 −1.90 | 0.13 |
| Br26 | 2.43 | 2.04 −1.25 0.40 | 0.20 |
| Br40 | 2.53 | −1.13 0.14 2.26 | 0.32 |
| Br30 | 2.61 | 0.67 2.52 −0.09 | 0.14 |
| Cu14 | 2.63 | 1.64 1.01 −1.79 | 0.21 |
| Hg59 | 3.18 | 1.26 0.98 2.75 | 0.16 |
| Cu18 | 3.92 | −0.07 0.56 −3.87 | 0.04 |
| Br39 | 3.96 | 1.87 −0.85 −3.39 | 0.07 |
| Br33 | 3.98 | −0.02 −3.69 −1.50 | 0.11 |
| Cu16 | 4.23 | −1.17 4.06 −0.20 | 0.16 |
| Br36 | 4.27 | 0.13 −3.45 2.50 | 0.13 |
| Br23 | 4.29 | −3.20 −2.77 0.66 | 0.15 |
| Hg60 | 4.37 | −2.83 −2.80 −1.80 | 0.19 |

VASP's levels round the last filled one were these, in eV.

```
 k-point     1 :       0.2300   -0.2300   -0.3330
  band No.  band energies     occupation
    255       1.1254      2.00000
    256       1.1843      2.00000
    257       1.2476      2.00000
    258       1.2740      2.00000
    259       1.3792      2.00000
    260       1.4460      2.00000
    261       1.9012      0.00000
    262       2.0242      0.00000
    263       2.3530      0.00000
    264       2.5612      0.00000
    265       2.8757      0.00000
    266       3.1168      0.00000
```

The mean potential at the atoms differs from the perfect cell's so that +0.002 eV is added to each, and the perfect cell's highest filled level, 1.404 eV, is taken away. The shares are from VASP's projections on the atoms.

| Band | Level (eV) | Filling | Atoms spanned | Largest shares |
|---|---|---|---|---|
| 260 | 0.04 | 1.00 | 3 | Cu19 54%, Cu15 17%, Cu11 6% |
| 261 | 0.50 | 0.00 | 3.5 | Pd57 50%, Br22 10%, Br32 10% |

E_defect − E_perfect = −1000.8195 − (−996.5568) = −4.263 eV.

With the second sampling of k the same atoms gave this.

```
   1 F= -.10009334E+04 E0= -.10009334E+04  d E =-.502058E-49
```

There the difference is −1000.9334 − (−996.6593) = −4.274 eV. The error bar is √(0.011² + 0.001²), which is rounded to 0.01 eV.

Against the pure elements, with E_F = 0, E_f = −4.263 + (−3.274) − (−10.538) = 3.00 ± 0.01 eV. It becomes 3.00 + (−3.03) − (−0.02) = −0.01 eV when fixed by the rival phases.

Another start ended at nearly the same energy, in 19 min of wall time on 16 CPU cores.

```
1 F= -.10008142E+04 E0= -.10008142E+04  d E =-.126672E-20
```

##### Charge −1

VASP printed this energy after each step of the relaxation, in eV, and then these last iterations.

```
   1 F= -.99755685E+03 E0= -.99755184E+03  d E =-.100144E-01  mag=    -1.0062
   1 F= -.99839847E+03 E0= -.99839422E+03  d E =-.998398E+03  mag=     0.6867
   2 F= -.99861093E+03 E0= -.99861020E+03  d E =-.998611E+03  mag=     0.9256
   3 F= -.99865722E+03 E0= -.99865698E+03  d E =-.998657E+03  mag=     1.1177
   4 F= -.99871105E+03 E0= -.99871105E+03  d E =-.998711E+03  mag=     0.9921
   5 F= -.99872944E+03 E0= -.99872944E+03  d E =-.998729E+03  mag=     1.0002
   6 F= -.99876348E+03 E0= -.99876348E+03  d E =-.998763E+03  mag=     0.9998
   7 F= -.99878588E+03 E0= -.99878588E+03  d E =-.998786E+03  mag=     1.0001
   8 F= -.99880159E+03 E0= -.99880159E+03  d E =-.998802E+03  mag=     1.0001
   9 F= -.99881073E+03 E0= -.99881073E+03  d E =-.998811E+03  mag=     1.0002
  10 F= -.99882158E+03 E0= -.99882158E+03  d E =-.998822E+03  mag=     1.0003
  11 F= -.99882907E+03 E0= -.99882907E+03  d E =-.998829E+03  mag=     0.9994
  12 F= -.99883292E+03 E0= -.99883292E+03  d E =-.998833E+03  mag=     1.0001
  13 F= -.99882328E+03 E0= -.99882328E+03  d E =-.998823E+03  mag=     1.0001
  14 F= -.99883775E+03 E0= -.99883775E+03  d E =-.998838E+03  mag=     1.0001
  15 F= -.99882961E+03 E0= -.99882961E+03  d E =-.998830E+03  mag=     0.9994
  16 F= -.99882948E+03 E0= -.99882948E+03  d E =-.998829E+03  mag=     1.0001
  17 F= -.99883079E+03 E0= -.99883079E+03  d E =-.998831E+03  mag=     0.9996
  18 F= -.99882919E+03 E0= -.99882919E+03  d E =-.998829E+03  mag=     0.9996
  19 F= -.99883991E+03 E0= -.99883991E+03  d E =-.998840E+03  mag=     1.0001
  20 F= -.99884235E+03 E0= -.99884235E+03  d E =-.998842E+03  mag=     0.9999
  21 F= -.99884142E+03 E0= -.99884142E+03  d E =-.998841E+03  mag=     0.9996
   1 F= -.99884144E+03 E0= -.99884144E+03  d E =-.868461E-17  mag=     1.0000

       N       E                     dE             d eps       ncg     rms          rms(c)
DAV:   1    -0.998841450060E+03   -0.99884E+03   -0.16349E-04   712   0.182E-01    0.282E-02
DAV:   2    -0.998841437919E+03    0.12141E-04   -0.24011E-04   712   0.234E-01    0.179E-02
DAV:   3    -0.998841434814E+03    0.31054E-05   -0.44072E-05   576   0.908E-02    0.399E-03
DAV:   4    -0.998841435553E+03   -0.73975E-06   -0.15137E-05   576   0.174E-02
   1 F= -.99884144E+03 E0= -.99884144E+03  d E =-.868461E-17  mag=     1.0000

  free  energy   TOTEN  =      -998.84143555 eV
  energy  without entropy=     -998.84143555  energy(sigma->0) =     -998.84143555
```

It started from the perfect crystal's positions, with the bonds round one or two ions bent to hold the extra charge, slightly shaken. In 23 steps F fell by 1.28 eV, E0 ended at −998.8414 eV, and the largest force ended at 0.113 eV/Å. The cell's moment is 1.00 μB. The relaxation and the second sampling of k took 142 min of wall time on 16 CPU cores.

Its atoms are Na 1 to 8, Ca 9, Cu 10 to 19, Br 20 to 55, Pd 56 to 57 and Hg 58 to 63. These are the relaxed atoms nearest to the defect, and any others that moved far or hold much spin, with the moments that VASP found in their spheres.

| Atom | From the defect (Å) | Offset x, y, z (Å) | Moved (Å) | Moment (μB) |
|---|---|---|---|---|
| Cu10 (the defect's) | 0.00 | 0.00 0.00 0.00 | 1.14 | 0.00 |
| Br32 | 2.38 | −0.41 2.03 −1.18 | 0.28 | 0.06 |
| Br40 | 2.38 | 1.17 −1.98 −0.64 | 0.15 | 0.00 |
| Br50 | 2.46 | −2.17 −0.75 0.87 | 0.37 | 0.00 |
| Br51 | 2.82 | 2.38 1.14 0.98 | 0.43 | 0.05 |
| Br27 | 3.64 | −2.18 −0.95 −2.75 | 0.04 | 0.00 |
| Pd57 | 3.66 | 2.03 2.88 −0.98 | 0.12 | 0.67 |
| Hg59 | 3.78 | 3.61 −0.99 −0.52 | 0.19 | 0.00 |
| Br49 | 3.88 | −0.82 1.86 3.30 | 0.14 | 0.00 |
| Br45 | 3.89 | 0.89 −1.86 3.30 | 0.10 | 0.00 |
| Cu19 | 3.94 | −2.90 0.98 2.48 | 0.17 | 0.00 |
| Hg58 | 4.12 | −1.61 −2.61 2.76 | 0.15 | 0.00 |
| Cu12 | 4.27 | −2.16 3.62 −0.70 | 0.25 | 0.00 |
| Cu16 | 4.39 | 1.63 2.11 −3.49 | 0.32 | 0.01 |
| Hg62 | 6.07 | −2.46 2.96 −4.70 | 0.41 | 0.00 |

VASP's levels round the last filled one were these, in eV.

```
 spin component 1
 k-point     1 :       0.2300   -0.2300   -0.3330
  band No.  band energies     occupation
    256       1.2693      1.00000
    257       1.3214      1.00000
    258       1.3769      1.00000
    259       1.5068      1.00000
    260       1.5307      1.00000
    261       1.6756      1.00000
    262       1.9844      0.00000
    263       2.2958      0.00000
    264       2.5054      0.00000
    265       2.7892      0.00000
    266       2.9860      0.00000
    267       3.0675      0.00000
 spin component 2
 k-point     1 :       0.2300   -0.2300   -0.3330
  band No.  band energies     occupation
    255       1.2003      1.00000
    256       1.2862      1.00000
    257       1.3352      1.00000
    258       1.3829      1.00000
    259       1.5242      1.00000
    260       1.7166      1.00000
    261       1.9964      0.00000
    262       2.2962      0.00000
    263       2.5045      0.00000
    264       2.7167      0.00000
    265       2.8894      0.00000
    266       3.0321      0.00000
```

The mean potential at the atoms differs from the perfect cell's so that −0.036 eV is added to each, and the perfect cell's highest filled level, 1.404 eV, is taken away. The shares are from VASP's projections on the atoms.

| Spin | Band | Level (eV) | Filling | Atoms spanned | Largest shares |
|---|---|---|---|---|---|
| up | 261 | 0.24 | 1.00 | 5.2 | Pd57 39%, Cu16 11%, Br32 10% |
| up | 262 | 0.54 | 0.00 | 3.7 | Pd56 49%, Br55 9%, Br21 9% |
| down | 260 | 0.28 | 1.00 | 4.1 | Pd57 37%, Cu16 31%, Br22 5% |
| down | 261 | 0.56 | 0.00 | 3.6 | Pd56 50%, Br21 9%, Br55 9% |

The orbital that holds the electron, or part of it, spans 4.1 atoms and lies near the conduction band's edge, so the electron has gone to the band. From this start the defect doesn't localise that carrier, so this isn't counted as a charge state of its own. The carrier is taken as free, which leaves out any weaker binding.

##### Its transition levels

Only charge 0 counts as a state of its own, so no level is found.

#### The Cu-on-Ca antisite, on site Ca1

##### Charge +1

VASP printed this energy after each step of the relaxation, in eV, and then these last iterations.

```
   1 F= -.99529777E+03 E0= -.99529772E+03  d E =-.974046E-04  mag=     2.0000
   1 F= -.99569044E+03 E0= -.99569043E+03  d E =-.995690E+03  mag=     2.0000
   2 F= -.99523777E+03 E0= -.99523777E+03  d E =-.995238E+03  mag=     2.0000
   3 F= -.99573549E+03 E0= -.99573549E+03  d E =-.995735E+03  mag=     2.0000
   4 F= -.99579267E+03 E0= -.99579267E+03  d E =-.995793E+03  mag=     2.0000
   5 F= -.99562495E+03 E0= -.99562495E+03  d E =-.995625E+03  mag=     2.0000
   6 F= -.99512245E+03 E0= -.99512245E+03  d E =-.995122E+03  mag=     2.0000
   7 F= -.99557960E+03 E0= -.99557960E+03  d E =-.995580E+03  mag=     2.0000
   8 F= -.99568830E+03 E0= -.99568830E+03  d E =-.995688E+03  mag=     2.0000
   9 F= -.99572349E+03 E0= -.99572349E+03  d E =-.995723E+03  mag=     2.0000
  10 F= -.99574722E+03 E0= -.99574722E+03  d E =-.995747E+03  mag=     2.0000
  11 F= -.99575547E+03 E0= -.99575547E+03  d E =-.995755E+03  mag=     2.0000
  12 F= -.99576590E+03 E0= -.99576590E+03  d E =-.995766E+03  mag=     2.0000
   1 F= -.99576796E+03 E0= -.99576796E+03  d E =-.127509E-07  mag=     2.0000
   1 F= -.99579509E+03 E0= -.99579509E+03  d E =-.156201E-06  mag=     2.0000

       N       E                     dE             d eps       ncg     rms          rms(c)
DAV:   1    -0.995795153848E+03   -0.99580E+03   -0.90127E-04   592   0.891E-02    0.214E-01
DAV:   2    -0.995795114897E+03    0.38952E-04   -0.14068E-04   592   0.730E-02    0.182E-01
DAV:   3    -0.995795089113E+03    0.25784E-04   -0.10440E-04   592   0.319E-02
   1 F= -.99579509E+03 E0= -.99579509E+03  d E =-.156201E-06  mag=     2.0000

  free  energy   TOTEN  =      -995.79508911 eV
  energy  without entropy=     -995.79508896  energy(sigma->0) =     -995.79508903
```

It started from the perfect crystal's positions, with the bonds round one or two ions bent to hold the extra charge, slightly shaken. In 15 steps F fell by 0.50 eV, E0 ended at −995.7951 eV, and the largest force ended at 0.174 eV/Å. The cell's moment is 2.00 μB. The relaxation and the second sampling of k took 137 min of wall time on 16 CPU cores.

Its atoms are Na 1 to 9, Cu 10 to 19, Br 20 to 55, Pd 56 to 57 and Hg 58 to 63. These are the relaxed atoms nearest to the defect, and any others that moved far or hold much spin, with the moments that VASP found in their spheres.

| Atom | From the defect (Å) | Offset x, y, z (Å) | Moved (Å) | Moment (μB) |
|---|---|---|---|---|
| Cu10 (the defect's) | 0.00 | 0.00 0.00 0.00 | 0.11 | 0.34 |
| Br49 | 2.59 | −1.01 1.44 −1.89 | 0.33 | 0.07 |
| Br48 | 2.60 | 0.92 −1.61 1.81 | 0.29 | 0.03 |
| Br35 | 2.61 | −2.41 −0.89 0.49 | 0.20 | 0.05 |
| Br38 | 2.66 | 2.44 0.83 −0.65 | 0.37 | 0.03 |
| Br52 | 2.70 | −0.22 1.98 1.83 | 0.15 | 0.00 |
| Br45 | 2.77 | 0.57 −1.84 −2.00 | 0.14 | 0.00 |
| Hg60 | 3.63 | 3.00 1.04 1.77 | 0.26 | 0.00 |
| Na7 | 3.92 | −1.11 3.75 −0.21 | 0.13 | 0.00 |
| Na4 | 3.97 | 0.11 0.13 3.97 | 0.11 | 0.00 |
| Na9 | 3.98 | 1.66 −3.61 −0.05 | 0.08 | 0.00 |
| Hg58 | 4.16 | −1.83 −2.67 −2.61 | 0.12 | 0.00 |
| Na3 | 4.21 | 0.02 0.00 −4.21 | 0.10 | 0.00 |
| Cu17 | 4.31 | −2.97 −3.12 −0.15 | 0.15 | 0.04 |
| Cu19 | 4.33 | −3.11 0.84 −2.90 | 0.16 | 0.19 |
| Cu15 | 4.41 | −4.38 0.48 0.24 | 0.17 | 0.18 |
| Cu16 | 5.67 | −2.59 −3.60 3.54 | 0.10 | 0.13 |
| Cu11 | 6.46 | 5.77 −2.06 −2.06 | 0.06 | 0.12 |
| Cu14 | 6.72 | −4.18 4.95 1.77 | 0.04 | 0.14 |
| Cu13 | 7.03 | 3.50 −4.72 −3.85 | 0.01 | 0.14 |

VASP's levels round the last filled one were these, in eV.

```
 spin component 1
 k-point     1 :       0.2300   -0.2300   -0.3330
  band No.  band energies     occupation
    254       0.6253      1.00000
    255       0.6852      1.00000
    256       0.7102      1.00000
    257       0.7555      1.00000
    258       0.8016      1.00000
    259       0.8319      1.00000
    260       1.7507      0.00000
    261       1.8209      0.00000
    262       2.3338      0.00000
    263       2.5793      0.00000
    264       2.8744      0.00000
    265       3.1249      0.00000
 spin component 2
 k-point     1 :       0.2300   -0.2300   -0.3330
  band No.  band energies     occupation
    252       0.7635      1.00000
    253       0.7997      1.00000
    254       0.8619      1.00000
    255       0.8985      1.00000
    256       0.9255      1.00000
    257       0.9735      1.00000
    258       1.1073      0.00000
    259       1.2202      0.00000
    260       1.7857      0.00000
    261       1.8547      0.00000
    262       2.3460      0.00000
    263       2.5889      0.00000
```

The mean potential at the atoms differs from the perfect cell's so that +0.121 eV is added to each, and the perfect cell's highest filled level, 1.404 eV, is taken away. The shares are from VASP's projections on the atoms.

| Spin | Band | Level (eV) | Filling | Atoms spanned | Largest shares |
|---|---|---|---|---|---|
| up | 259 | −0.45 | 1.00 | 15.3 | Cu11 16%, Cu13 9%, Cu15 8% |
| up | 260 | 0.47 | 0.00 | 5.3 | Pd57 37%, Pd56 17%, Br32 7% |
| down | 257 | −0.31 | 1.00 | 11 | Cu14 20%, Cu16 14%, Cu11 10% |
| down | 258 | −0.18 | 0.00 | 13 | Cu16 13%, Cu13 13%, Cu14 13% |

The orbital that holds the hole, or part of it, spans 13 atoms and lies near the valence band's edge, so the hole has gone to the band. From this start the defect doesn't localise that carrier, so this isn't counted as a charge state of its own. The carrier is taken as free, which leaves out any weaker binding.

##### Charge 0

VASP printed this energy after each step of the relaxation, in eV, and then these last iterations.

```
   1 F= -.99443836E+03 E0= -.99443825E+03  d E =-.208432E-03  mag=     0.9893
   1 F= -.99460763E+03 E0= -.99460762E+03  d E =-.994608E+03  mag=    -0.8802
   2 F= -.99464050E+03 E0= -.99463992E+03  d E =-.994640E+03  mag=    -1.0033
   3 F= -.99465634E+03 E0= -.99465607E+03  d E =-.994656E+03  mag=    -1.0033
   4 F= -.99466806E+03 E0= -.99466804E+03  d E =-.994668E+03  mag=    -1.0036
   5 F= -.99467776E+03 E0= -.99467776E+03  d E =-.994678E+03  mag=    -0.9999
   6 F= -.99462810E+03 E0= -.99462810E+03  d E =-.994628E+03  mag=    -0.9996
   7 F= -.99468950E+03 E0= -.99468950E+03  d E =-.994689E+03  mag=    -1.0001
   8 F= -.99469406E+03 E0= -.99469405E+03  d E =-.994694E+03  mag=    -0.9998
   9 F= -.99469910E+03 E0= -.99469910E+03  d E =-.994699E+03  mag=    -0.9994
  10 F= -.99470160E+03 E0= -.99470160E+03  d E =-.994702E+03  mag=    -1.0006
  11 F= -.99470366E+03 E0= -.99470366E+03  d E =-.994704E+03  mag=    -0.9999
  12 F= -.99470529E+03 E0= -.99470529E+03  d E =-.994705E+03  mag=    -1.0000
   1 F= -.99470627E+03 E0= -.99470627E+03  d E =-.257063E-05  mag=    -1.0000

       N       E                     dE             d eps       ncg     rms          rms(c)
...
DAV:   4    -0.994710147580E+03    0.73260E-02   -0.51261E-01  1528   0.705E+00    0.130E+00
DAV:   5    -0.994707588949E+03    0.25586E-02   -0.17071E-01  1616   0.345E+00    0.952E-01
DAV:   6    -0.994705728959E+03    0.18600E-02   -0.31624E-02  1512   0.196E+00    0.528E-01
DAV:   7    -0.994705876977E+03   -0.14802E-03   -0.72787E-03  1424   0.840E-01    0.235E-01
DAV:   8    -0.994706385416E+03   -0.50844E-03   -0.35273E-03  1352   0.473E-01    0.176E-01
DAV:   9    -0.994706272775E+03    0.11264E-03   -0.11391E-03   872   0.400E-01
   1 F= -.99470627E+03 E0= -.99470627E+03  d E =-.257063E-05  mag=    -1.0000

  free  energy   TOTEN  =      -994.70627278 eV
  energy  without entropy=     -994.70627020  energy(sigma->0) =     -994.70627149
```

It has 1 hole more than the nominal charges would give. It started from PET-MAD's structure, with the bonds round one or two ions bent to hold the extra charge, slightly shaken. In 14 steps F fell by 0.27 eV, E0 ended at −994.7063 eV, and the largest force ended at 0.026 eV/Å. The cell's moment is −1.00 μB. The relaxation and the second sampling of k took 57 min of wall time on 16 CPU cores.

Its atoms are Na 1 to 9, Cu 10 to 19, Br 20 to 55, Pd 56 to 57 and Hg 58 to 63. These are the relaxed atoms nearest to the defect, and any others that moved far or hold much spin, with the moments that VASP found in their spheres.

| Atom | From the defect (Å) | Offset x, y, z (Å) | Moved (Å) | Moment (μB) |
|---|---|---|---|---|
| Cu10 (the defect's) | 0.00 | 0.00 0.00 0.00 | 0.11 | −0.29 |
| Br49 | 2.58 | −1.03 1.50 −1.82 | 0.32 | −0.05 |
| Br48 | 2.58 | 0.87 −1.56 1.86 | 0.32 | −0.03 |
| Br38 | 2.58 | 2.35 0.90 −0.59 | 0.43 | −0.03 |
| Br35 | 2.59 | −2.40 −0.82 0.50 | 0.23 | −0.04 |
| Br45 | 2.83 | 0.52 −1.89 −2.04 | 0.04 | 0.00 |
| Br52 | 2.96 | −0.23 2.15 2.01 | 0.06 | 0.00 |
| Hg60 | 3.61 | 2.89 1.16 1.83 | 0.33 | 0.00 |
| Na9 | 3.94 | 1.61 −3.60 0.00 | 0.06 | 0.00 |
| Na7 | 4.01 | −1.18 3.84 −0.12 | 0.08 | 0.00 |
| Na4 | 4.07 | 0.04 0.19 4.07 | 0.11 | 0.00 |
| Hg58 | 4.16 | −1.93 −2.64 −2.58 | 0.06 | 0.00 |
| Na3 | 4.18 | −0.04 0.05 −4.17 | 0.07 | 0.00 |
| Cu19 | 4.27 | −3.18 0.91 −2.70 | 0.28 | −0.16 |
| Cu15 | 4.39 | −4.34 0.59 0.25 | 0.24 | −0.13 |

VASP's levels round the last filled one were these, in eV.

```
 spin component 1
 k-point     1 :       0.2300   -0.2300   -0.3330
  band No.  band energies     occupation
    253       0.9581      1.00000
    254       0.9978      1.00000
    255       1.0420      1.00000
    256       1.0768      1.00000
    257       1.1180      1.00000
    258       1.2198      0.99998
    259       1.3357      0.00002
    260       1.8745      0.00000
    261       1.9439      0.00000
    262       2.3237      0.00000
    263       2.5834      0.00000
    264       2.8568      0.00000
 spin component 2
 k-point     1 :       0.2300   -0.2300   -0.3330
  band No.  band energies     occupation
    254       0.9038      1.00000
    255       0.9563      1.00000
    256       0.9974      1.00000
    257       1.0331      1.00000
    258       1.0757      1.00000
    259       1.1948      1.00000
    260       1.8709      0.00000
    261       1.9380      0.00000
    262       2.3192      0.00000
    263       2.5789      0.00000
    264       2.8526      0.00000
    265       3.0692      0.00000
```

The mean potential at the atoms differs from the perfect cell's so that +0.075 eV is added to each, and the perfect cell's highest filled level, 1.404 eV, is taken away. The shares are from VASP's projections on the atoms.

| Spin | Band | Level (eV) | Filling | Atoms spanned | Largest shares |
|---|---|---|---|---|---|
| up | 258 | −0.11 | 1.00 | 9 | Cu16 25%, Cu13 13%, Cu14 10% |
| up | 259 | 0.01 | 0.00 | 6.4 | Cu10 32%, Cu19 16%, Cu15 14% |
| down | 259 | −0.13 | 1.00 | 6.8 | Cu16 32%, Cu13 14%, Pd57 9% |
| down | 260 | 0.54 | 0.00 | 5.6 | Pd57 34%, Pd56 21%, Br32 6% |

E_defect − E_perfect = −994.7063 − (−996.5568) = 1.851 eV.

With the second sampling of k the same atoms gave this.

```
   1 F= -.99481281E+03 E0= -.99481281E+03  d E =-.296986E-07  mag=    -1.0003
```

There the difference is −994.8128 − (−996.6593) = 1.846 eV. The error bar is √(0.004² + 0.001²), which is rounded to 0.01 eV.

Against the pure elements, with E_F = 0, E_f = 1.851 + (−6.751) − (−10.538) = 5.64 ± 0.01 eV. It becomes 5.64 + (−5.71) − (−0.02) = −0.05 eV when fixed by the rival phases.

##### Charge −1

VASP printed this energy after each step of the relaxation, in eV, and then these last iterations.

```
   1 F= -.99278560E+03 E0= -.99278560E+03  d E =-.150556E-08
   1 F= -.99313133E+03 E0= -.99313133E+03  d E =-.993131E+03
   2 F= -.99317490E+03 E0= -.99317490E+03  d E =-.993175E+03
   3 F= -.99319762E+03 E0= -.99319762E+03  d E =-.993198E+03
   4 F= -.99321196E+03 E0= -.99321196E+03  d E =-.993212E+03
   5 F= -.99322515E+03 E0= -.99322515E+03  d E =-.993225E+03
   6 F= -.99323779E+03 E0= -.99323779E+03  d E =-.993238E+03
   7 F= -.99325456E+03 E0= -.99325456E+03  d E =-.993255E+03
   8 F= -.99326826E+03 E0= -.99326826E+03  d E =-.993268E+03
   9 F= -.99327945E+03 E0= -.99327945E+03  d E =-.993279E+03
  10 F= -.99328971E+03 E0= -.99328971E+03  d E =-.993290E+03
  11 F= -.99329630E+03 E0= -.99329630E+03  d E =-.993296E+03
  12 F= -.99330032E+03 E0= -.99330032E+03  d E =-.993300E+03
  13 F= -.99330411E+03 E0= -.99330411E+03  d E =-.993304E+03
  14 F= -.99330836E+03 E0= -.99330836E+03  d E =-.993308E+03
  15 F= -.99331041E+03 E0= -.99331041E+03  d E =-.993310E+03
  16 F= -.99331379E+03 E0= -.99331379E+03  d E =-.993314E+03
  17 F= -.99331190E+03 E0= -.99331190E+03  d E =-.993312E+03
  18 F= -.99331549E+03 E0= -.99331549E+03  d E =-.993315E+03
  19 F= -.99331450E+03 E0= -.99331450E+03  d E =-.993314E+03
   1 F= -.99331715E+03 E0= -.99331715E+03  d E =-.648372E-29

       N       E                     dE             d eps       ncg     rms          rms(c)
...
DAV:   4    -0.993313094452E+03    0.20238E-01   -0.17197E-01   832   0.390E+00    0.583E-01
DAV:   5    -0.993317434418E+03   -0.43400E-02   -0.57375E-02   808   0.140E+00    0.355E-01
DAV:   6    -0.993317432878E+03    0.15401E-05   -0.16148E-02   736   0.115E+00    0.235E-01
DAV:   7    -0.993317275872E+03    0.15701E-03   -0.41053E-03   696   0.564E-01    0.140E-01
DAV:   8    -0.993317120500E+03    0.15537E-03   -0.24067E-03   600   0.458E-01    0.421E-02
DAV:   9    -0.993317153284E+03   -0.32785E-04   -0.56648E-04   408   0.137E-01
   1 F= -.99331715E+03 E0= -.99331715E+03  d E =-.648372E-29

  free  energy   TOTEN  =      -993.31715328 eV
  energy  without entropy=     -993.31715328  energy(sigma->0) =     -993.31715328
```

At this charge every ion could keep its nominal one. It started from the perfect crystal's positions, slightly shaken. In 21 steps F fell by 0.53 eV, E0 ended at −993.3171 eV, and the largest force ended at 0.029 eV/Å. Its electrons are even in number, and this run had no unpaired spins. The relaxation and the second sampling of k took 42 min of wall time on 16 CPU cores.

Its atoms are Na 1 to 9, Cu 10 to 19, Br 20 to 55, Pd 56 to 57 and Hg 58 to 63. These are the relaxed atoms nearest to the defect, and any others that moved far.

| Atom | From the defect (Å) | Offset x, y, z (Å) | Moved (Å) |
|---|---|---|---|
| Cu10 (the defect's) | 0.00 | 0.00 0.00 0.00 | 0.79 |
| Br49 | 2.43 | −1.14 1.67 −1.35 | 0.12 |
| Br38 | 2.46 | 2.32 0.77 0.21 | 0.41 |
| Br45 | 2.46 | 0.50 −2.01 −1.33 | 0.04 |
| Br35 | 2.66 | −2.19 −0.90 1.20 | 0.50 |
| Na3 | 3.45 | −0.12 −0.08 −3.45 | 0.05 |
| Br52 | 3.51 | −0.24 2.03 2.85 | 0.12 |
| Br48 | 3.66 | 1.14 −1.85 2.94 | 0.15 |
| Hg60 | 3.87 | 2.65 0.84 2.69 | 0.53 |
| Hg58 | 3.87 | −2.01 −2.79 −1.79 | 0.03 |
| Na7 | 3.93 | −1.23 3.67 0.70 | 0.10 |
| Cu19 | 3.94 | −3.25 0.74 −2.09 | 0.12 |
| Na9 | 4.08 | 1.53 −3.68 0.85 | 0.13 |
| Cu17 | 4.38 | −3.06 −3.07 0.66 | 0.27 |
| Cu15 | 4.39 | −4.23 0.35 1.09 | 0.40 |

VASP's levels round the last filled one were these, in eV.

```
 k-point     1 :       0.2300   -0.2300   -0.3330
  band No.  band energies     occupation
    254       1.1084      2.00000
    255       1.1611      2.00000
    256       1.1784      2.00000
    257       1.2443      2.00000
    258       1.2734      2.00000
    259       1.4507      2.00000
    260       1.8196      0.00000
    261       1.8896      0.00000
    262       2.2563      0.00000
    263       2.4771      0.00000
    264       2.8106      0.00000
    265       3.0371      0.00000
```

The mean potential at the atoms differs from the perfect cell's so that +0.052 eV is added to each, and the perfect cell's highest filled level, 1.404 eV, is taken away. The shares are from VASP's projections on the atoms.

| Band | Level (eV) | Filling | Atoms spanned | Largest shares |
|---|---|---|---|---|
| 259 | 0.10 | 1.00 | 4.7 | Cu10 31%, Cu19 30%, Cu15 15% |
| 260 | 0.47 | 0.00 | 5.7 | Pd57 33%, Pd56 21%, Br22 6% |

VASP's potentials at the atoms were these, in eV.

```
       1 -52.4946       2 -52.4029       3 -52.3466       4 -52.2757       5 -52.3150
       6 -52.7109       7 -52.2363       8 -52.4148       9 -52.3644      10 -73.3956
      11 -73.6577      12 -73.9526      13 -73.7793      14 -73.7454      15 -73.5019
      16 -73.7112      17 -74.3732      18 -74.3758      19 -73.4471      20 -69.1591
      21 -68.9793      22 -69.3020      23 -69.0973      24 -69.5952      25 -69.2330
      26 -69.1683      27 -68.8452      28 -69.2918      29 -69.2279      30 -69.1792
      31 -69.2747      32 -69.4453      33 -68.9169      34 -69.1049      35 -69.2133
      36 -69.6395      37 -68.6048      38 -69.2070      39 -69.3544      40 -68.9206
      41 -69.2370      42 -68.8117      43 -69.3847      44 -68.7024      45 -69.2687
      46 -68.9750      47 -69.0706      48 -68.0780      49 -68.8181      50 -68.9325
      51 -69.1644      52 -68.2051      53 -69.2621      54 -69.2753      55 -69.2048
      56 -83.9676      57 -84.0411      58 -47.3373      59 -47.3287      60 -47.3366
      61 -47.2877      62 -47.2613      63 -47.3382
```

The point-charge model gives +0.177 eV for the images. Beyond 5.95 Å the 34 far atoms' potentials differ from the model's by +0.009 V, with a scatter of 0.069 V. So E_corr = 0.177 − (−1)(0.009) = +0.187 eV.

E_defect − E_perfect = −993.3171 − (−996.5568) = 3.240 eV.

With the second sampling of k the same atoms gave this.

```
   1 F= -.99340813E+03 E0= -.99340813E+03  d E =-.267182E-14
```

There the difference is −993.4081 − (−996.6593) = 3.251 eV. The error bar is √(0.011² + 0.069² + 0.003²), which is rounded to 0.07 eV.

Against the pure elements, with E_F = 0, E_f = 3.240 + (0.187) + (−6.751) − (−10.538) + (−1)(0.554) = 6.66 ± 0.07 eV. It becomes 6.66 + (−5.71) − (−0.02) = 0.97 eV when fixed by the rival phases.

##### Its transition levels

Its lowest states cross where E_F = (6.66 − (5.64))/1 = 1.02 eV, from 0 to −1.

#### The Cu-on-Hg antisite, on site Hg1

##### Charge 0, from Hg6

VASP printed this energy after each step of the relaxation, in eV, and then these last iterations.

```
   1 F= -.95767785E+03 E0= -.95767632E+03  d E =-.305833E-02  mag=     1.0011
   1 F= -.95783973E+03 E0= -.95783967E+03  d E =-.957840E+03  mag=     0.6414
   2 F= -.95786156E+03 E0= -.95786142E+03  d E =-.957862E+03  mag=     0.6131
   3 F= -.95789501E+03 E0= -.95789459E+03  d E =-.957895E+03  mag=     0.9828
   4 F= -.95790682E+03 E0= -.95790631E+03  d E =-.957907E+03  mag=     0.9993
   5 F= -.95791290E+03 E0= -.95791263E+03  d E =-.957913E+03  mag=     0.9993
   6 F= -.95791624E+03 E0= -.95791597E+03  d E =-.957916E+03  mag=     0.9989
   7 F= -.95791952E+03 E0= -.95791925E+03  d E =-.957920E+03  mag=     1.0009
   8 F= -.95792076E+03 E0= -.95792055E+03  d E =-.957921E+03  mag=     1.0006
   9 F= -.95792297E+03 E0= -.95792275E+03  d E =-.957923E+03  mag=     0.9996
  10 F= -.95792406E+03 E0= -.95792383E+03  d E =-.957924E+03  mag=     1.0001
  11 F= -.95792560E+03 E0= -.95792538E+03  d E =-.957926E+03  mag=     1.0002
  12 F= -.95792650E+03 E0= -.95792637E+03  d E =-.957927E+03  mag=     0.9997
  13 F= -.95792778E+03 E0= -.95792766E+03  d E =-.957928E+03  mag=     0.9996
  14 F= -.95792786E+03 E0= -.95792777E+03  d E =-.957928E+03  mag=     1.0010
  15 F= -.95792902E+03 E0= -.95792892E+03  d E =-.957929E+03  mag=     0.9994
  16 F= -.95792888E+03 E0= -.95792877E+03  d E =-.957929E+03  mag=     1.0005
   1 F= -.95792958E+03 E0= -.95792947E+03  d E =-.202218E-03  mag=     1.0000

       N       E                     dE             d eps       ncg     rms          rms(c)
...
DAV:   6    -0.957920015758E+03    0.25446E-01   -0.15718E-01  1576   0.395E+00    0.818E-01
DAV:   7    -0.957928460051E+03   -0.84443E-02   -0.34977E-02  1552   0.191E+00    0.460E-01
DAV:   8    -0.957929450715E+03   -0.99066E-03   -0.93645E-03  1472   0.962E-01    0.313E-01
DAV:   9    -0.957929537180E+03   -0.86465E-04   -0.34271E-03  1256   0.662E-01    0.157E-01
DAV:  10    -0.957929633469E+03   -0.96289E-04   -0.16742E-03  1000   0.498E-01    0.146E-01
DAV:  11    -0.957929575127E+03    0.58342E-04   -0.70888E-04   840   0.243E-01
   1 F= -.95792958E+03 E0= -.95792947E+03  d E =-.202218E-03  mag=     1.0000

  free  energy   TOTEN  =      -957.92957513 eV
  energy  without entropy=     -957.92937291  energy(sigma->0) =     -957.92947402
```

It started from PET-OMat's structure, with the bonds round one or two ions bent to hold the extra charge, slightly shaken. In 18 steps F fell by 0.25 eV, E0 ended at −957.9295 eV, and the largest force ended at 0.017 eV/Å. The cell's moment is 1.00 μB. The relaxation and the second sampling of k took 77 min of wall time on 16 CPU cores.

Its atoms are Na 1 to 9, Ca 10, Cu 11 to 20, Br 21 to 56, Pd 57 to 58 and Hg 59 to 63. These are the relaxed atoms nearest to the defect, and any others that moved far or hold much spin, with the moments that VASP found in their spheres.

| Atom | From the defect (Å) | Offset x, y, z (Å) | Moved (Å) | Moment (μB) |
|---|---|---|---|---|
| Cu20 (the defect's) | 0.00 | 0.00 0.00 0.00 | 0.50 | 0.18 |
| Br54 | 2.45 | 2.14 0.84 0.84 | 0.34 | 0.02 |
| Br21 | 2.45 | −2.13 −0.88 0.82 | 0.50 | 0.03 |
| Br47 | 2.47 | −0.78 1.82 −1.48 | 0.12 | 0.01 |
| Br55 | 2.49 | 0.80 −2.00 −1.25 | 0.05 | 0.03 |
| Cu18 | 3.42 | −1.38 −0.48 3.10 | 0.25 | 0.10 |
| Br44 | 3.64 | −0.73 1.90 3.02 | 0.05 | 0.00 |
| Na1 | 3.74 | −3.48 0.79 −1.14 | 0.07 | 0.00 |
| Na6 | 3.77 | −1.98 −2.99 −1.16 | 0.07 | 0.00 |
| Br40 | 3.98 | 0.67 −1.88 3.45 | 0.03 | 0.02 |
| Hg59 | 4.02 | −1.50 3.72 0.33 | 0.23 | 0.00 |
| Cu12 | 4.09 | 2.39 −1.42 −3.00 | 0.11 | 0.03 |
| Cu13 | 4.12 | 3.65 1.73 −0.81 | 0.22 | 0.07 |
| Cu19 | 4.26 | 1.37 −4.03 0.13 | 0.15 | 0.11 |

VASP's levels round the last filled one were these, in eV.

```
 spin component 1
 k-point     1 :       0.2300   -0.2300   -0.3330
  band No.  band energies     occupation
    253       0.9923      1.00000
    254       1.0073      1.00000
    255       1.0232      1.00000
    256       1.0607      1.00000
    257       1.0990      1.00000
    258       1.1589      1.00000
    259       1.8765      0.00000
    260       1.9857      0.00000
    261       2.4370      0.00000
    262       2.8183      0.00000
    263       3.0424      0.00000
    264       3.1246      0.00000
 spin component 2
 k-point     1 :       0.2300   -0.2300   -0.3330
  band No.  band energies     occupation
    252       1.0294      1.00000
    253       1.0701      1.00000
    254       1.1406      1.00000
    255       1.1712      1.00000
    256       1.2101      1.00000
    257       1.2798      0.99772
    258       1.3600      0.00228
    259       1.8761      0.00000
    260       1.9899      0.00000
    261       2.4440      0.00000
    262       2.8215      0.00000
    263       3.0435      0.00000
```

The mean potential at the atoms differs from the perfect cell's so that +0.037 eV is added to each, and the perfect cell's highest filled level, 1.404 eV, is taken away. The shares are from VASP's projections on the atoms.

| Spin | Band | Level (eV) | Filling | Atoms spanned | Largest shares |
|---|---|---|---|---|---|
| up | 258 | −0.21 | 1.00 | 6.6 | Cu16 32%, Cu13 16%, Pd58 9% |
| up | 259 | 0.51 | 0.00 | 3.9 | Pd58 47%, Br23 9%, Br33 9% |
| down | 257 | −0.09 | 1.00 | 6.4 | Cu19 29%, Cu20 24%, Cu15 7% |
| down | 258 | −0.01 | 0.00 | 10.9 | Cu20 19%, Cu19 11%, Cu18 11% |

The orbital that holds the hole, or part of it, spans 10.9 atoms and lies near the valence band's edge, so the hole has gone to the band. From this start the defect doesn't localise that carrier, so this isn't counted as a charge state of its own. The carrier is taken as free, which leaves out any weaker binding.

##### Charge 0, another start

VASP printed this energy after each step of the relaxation, in eV, and then these last iterations.

```
   1 F= -.95765327E+03 E0= -.95765247E+03  d E =-.159223E-02  mag=     0.9704
   1 F= -.95781715E+03 E0= -.95781652E+03  d E =-.125767E-02  mag=     1.0000
   1 F= -.95784675E+03 E0= -.95784648E+03  d E =-.531967E-03  mag=     1.0000
   1 F= -.95786441E+03 E0= -.95786437E+03  d E =-.680200E-04  mag=     1.0002
   1 F= -.95787521E+03 E0= -.95787519E+03  d E =-.352675E-04  mag=     0.9999
   1 F= -.95788210E+03 E0= -.95788208E+03  d E =-.342729E-04  mag=     1.0000
   1 F= -.95788413E+03 E0= -.95788411E+03  d E =-.314640E-04  mag=     1.0000
   1 F= -.95788734E+03 E0= -.95788733E+03  d E =-.320756E-04  mag=     1.0000
   1 F= -.95788691E+03 E0= -.95788690E+03  d E =-.272807E-04  mag=     1.0000

       N       E                     dE             d eps       ncg     rms          rms(c)
...
DAV:  11    -0.957888306541E+03   -0.20797E-02   -0.23463E-02  1440   0.171E+00    0.642E-01
DAV:  12    -0.957887368946E+03    0.93759E-03   -0.10056E-02  1632   0.126E+00    0.604E-01
DAV:  13    -0.957886969363E+03    0.39958E-03   -0.21613E-02  1544   0.130E+00    0.547E-01
DAV:  14    -0.957886678979E+03    0.29038E-03   -0.64586E-03  1352   0.607E-01    0.135E-01
DAV:  15    -0.957886846269E+03   -0.16729E-03   -0.92352E-04   848   0.329E-01    0.600E-02
DAV:  16    -0.957886912371E+03   -0.66102E-04   -0.96351E-04  1160   0.208E-01
   1 F= -.95788691E+03 E0= -.95788690E+03  d E =-.272807E-04  mag=     1.0000

  free  energy   TOTEN  =      -957.88691237 eV
  energy  without entropy=     -957.88688509  energy(sigma->0) =     -957.88689873
```

It started from PET-MAD's structure, with the bonds round one or two ions bent to hold the extra charge, slightly shaken. In 9 steps F fell by 0.23 eV, E0 ended at −957.8869 eV, and the largest force ended at 0.052 eV/Å. The cell's moment is 1.00 μB. The relaxation and the second sampling of k took 99 min of wall time on 16 CPU cores.

Its atoms are Na 1 to 9, Ca 10, Cu 11 to 20, Br 21 to 56, Pd 57 to 58 and Hg 59 to 63. These are the relaxed atoms nearest to the defect, and any others that moved far or hold much spin, with the moments that VASP found in their spheres.

| Atom | From the defect (Å) | Offset x, y, z (Å) | Moved (Å) | Moment (μB) |
|---|---|---|---|---|
| Cu20 (the defect's) | 0.00 | 0.00 0.00 0.00 | 0.16 | 0.19 |
| Br25 | 2.43 | −2.18 −0.91 0.59 | 0.34 | 0.04 |
| Br46 | 2.44 | 2.25 0.68 0.65 | 0.36 | 0.01 |
| Br51 | 2.47 | −0.65 1.64 −1.73 | 0.09 | 0.04 |
| Br47 | 2.65 | 0.80 −1.94 −1.61 | 0.14 | 0.00 |
| Cu17 | 2.81 | −0.93 −0.50 2.61 | 0.12 | 0.09 |
| Br44 | 3.59 | 0.93 −2.08 2.77 | 0.04 | 0.01 |
| Na3 | 3.65 | 2.00 2.67 −1.48 | 0.08 | 0.00 |
| Cu19 | 3.72 | −1.16 3.51 −0.35 | 0.08 | 0.12 |
| Br36 | 3.78 | −0.61 1.78 3.28 | 0.13 | 0.01 |
| Na1 | 3.83 | −1.82 −3.06 −1.41 | 0.06 | 0.00 |
| Hg63 | 4.07 | 1.57 −3.75 0.18 | 0.17 | 0.00 |
| Cu11 | 4.13 | −4.03 0.64 0.62 | 0.08 | 0.10 |
| Ca10 | 4.31 | 2.03 2.70 2.68 | 0.09 | 0.00 |

VASP's levels round the last filled one were these, in eV.

```
 spin component 1
 k-point     1 :       0.2300   -0.2300   -0.3330
  band No.  band energies     occupation
    253       0.9325      1.00000
    254       1.0030      1.00000
    255       1.0182      1.00000
    256       1.0515      1.00000
    257       1.0858      1.00000
    258       1.1698      1.00000
    259       1.8980      0.00000
    260       1.9642      0.00000
    261       2.4559      0.00000
    262       2.8127      0.00000
    263       3.0189      0.00000
    264       3.1539      0.00000
 spin component 2
 k-point     1 :       0.2300   -0.2300   -0.3330
  band No.  band energies     occupation
    252       0.9801      1.00000
    253       1.0785      1.00000
    254       1.0933      1.00000
    255       1.1580      1.00000
    256       1.2093      1.00000
    257       1.2401      0.99974
    258       1.3383      0.00026
    259       1.9020      0.00000
    260       1.9720      0.00000
    261       2.4607      0.00000
    262       2.8174      0.00000
    263       3.0200      0.00000
```

The mean potential at the atoms differs from the perfect cell's so that +0.035 eV is added to each, and the perfect cell's highest filled level, 1.404 eV, is taken away. The shares are from VASP's projections on the atoms.

| Spin | Band | Level (eV) | Filling | Atoms spanned | Largest shares |
|---|---|---|---|---|---|
| up | 258 | −0.20 | 1.00 | 6.4 | Cu16 34%, Cu13 14%, Pd58 9% |
| up | 259 | 0.53 | 0.00 | 5.5 | Pd58 35%, Pd57 19%, Br23 7% |
| down | 257 | −0.13 | 1.00 | 14.3 | Cu19 12%, Cu16 11%, Cu13 10% |
| down | 258 | −0.03 | 0.00 | 10.4 | Cu20 20%, Cu19 13%, Cu11 11% |

The orbital that holds the hole, or part of it, spans 10.4 atoms and lies near the valence band's edge, so the hole has gone to the band. From this start the defect doesn't localise that carrier, so this isn't counted as a charge state of its own. The carrier is taken as free, which leaves out any weaker binding.

##### Charge −1, from Hg6

VASP printed this energy after each step of the relaxation, in eV, and then these last iterations.

```
   1 F= -.95599351E+03 E0= -.95599351E+03  d E =-.334701E-11
   1 F= -.95633961E+03 E0= -.95633961E+03  d E =-.956340E+03
   2 F= -.95639614E+03 E0= -.95639614E+03  d E =-.956396E+03
   3 F= -.95642667E+03 E0= -.95642667E+03  d E =-.956427E+03
   4 F= -.95644494E+03 E0= -.95644494E+03  d E =-.956445E+03
   5 F= -.95645240E+03 E0= -.95645240E+03  d E =-.956452E+03
   6 F= -.95645609E+03 E0= -.95645609E+03  d E =-.956456E+03
   7 F= -.95645837E+03 E0= -.95645837E+03  d E =-.956458E+03
   8 F= -.95646124E+03 E0= -.95646124E+03  d E =-.956461E+03
   9 F= -.95646312E+03 E0= -.95646312E+03  d E =-.956463E+03
  10 F= -.95646385E+03 E0= -.95646385E+03  d E =-.956464E+03
  11 F= -.95646525E+03 E0= -.95646525E+03  d E =-.956465E+03
  12 F= -.95646858E+03 E0= -.95646858E+03  d E =-.956469E+03
  13 F= -.95646970E+03 E0= -.95646970E+03  d E =-.956470E+03
  14 F= -.95646417E+03 E0= -.95646417E+03  d E =-.956464E+03
  15 F= -.95647118E+03 E0= -.95647118E+03  d E =-.956471E+03
  16 F= -.95645614E+03 E0= -.95645614E+03  d E =-.956456E+03
  17 F= -.95647483E+03 E0= -.95647483E+03  d E =-.956475E+03
  18 F= -.95647147E+03 E0= -.95647147E+03  d E =-.956471E+03
  19 F= -.95647641E+03 E0= -.95647641E+03  d E =-.956476E+03
   1 F= -.95647622E+03 E0= -.95647622E+03  d E =-.969206E-15

       N       E                     dE             d eps       ncg     rms          rms(c)
...
DAV:  12    -0.956484127323E+03    0.41653E-02   -0.13671E-03   440   0.529E-01    0.641E-01
DAV:  13    -0.956476642687E+03    0.74846E-02   -0.15024E-02   832   0.134E+00    0.319E-01
DAV:  14    -0.956476228194E+03    0.41449E-03   -0.10300E-02   744   0.426E-01    0.161E-01
DAV:  15    -0.956476091333E+03    0.13686E-03   -0.12268E-03   480   0.222E-01    0.922E-02
DAV:  16    -0.956476248813E+03   -0.15748E-03   -0.10958E-03   576   0.217E-01    0.913E-02
DAV:  17    -0.956476215684E+03    0.33129E-04   -0.13560E-04   320   0.997E-02
   1 F= -.95647622E+03 E0= -.95647622E+03  d E =-.969206E-15

  free  energy   TOTEN  =      -956.47621568 eV
  energy  without entropy=     -956.47621568  energy(sigma->0) =     -956.47621568
```

At this charge every ion could keep its nominal one. It started from the perfect crystal's positions, slightly shaken. In 21 steps F fell by 0.48 eV, E0 ended at −956.4762 eV, and the largest force ended at 0.039 eV/Å. Its electrons are even in number, and this run had no unpaired spins. The relaxation and the second sampling of k took 32 min of wall time on 16 CPU cores.

Its atoms are Na 1 to 9, Ca 10, Cu 11 to 20, Br 21 to 56, Pd 57 to 58 and Hg 59 to 63. These are the relaxed atoms nearest to the defect, and any others that moved far.

| Atom | From the defect (Å) | Offset x, y, z (Å) | Moved (Å) |
|---|---|---|---|
| Cu20 (the defect's) | 0.00 | 0.00 0.00 0.00 | 0.52 |
| Br21 | 2.46 | −2.15 −0.87 0.83 | 0.47 |
| Br47 | 2.47 | −0.76 1.84 −1.45 | 0.13 |
| Br54 | 2.47 | 2.13 0.85 0.91 | 0.34 |
| Br55 | 2.50 | 0.83 −1.95 −1.32 | 0.05 |
| Cu18 | 3.34 | −1.26 −0.45 3.06 | 0.20 |
| Na6 | 3.71 | −1.91 −2.99 −1.10 | 0.07 |
| Br44 | 3.72 | −0.74 1.95 3.09 | 0.07 |
| Na1 | 3.73 | −3.46 0.82 −1.12 | 0.08 |
| Hg59 | 3.99 | −1.46 3.69 0.40 | 0.28 |
| Br40 | 4.06 | 0.69 −1.88 3.53 | 0.09 |
| Cu13 | 4.10 | 3.65 1.72 −0.74 | 0.26 |
| Cu12 | 4.13 | 2.48 −1.36 −3.01 | 0.06 |
| Cu19 | 4.22 | 1.38 −3.98 0.02 | 0.06 |

VASP's levels round the last filled one were these, in eV.

```
 k-point     1 :       0.2300   -0.2300   -0.3330
  band No.  band energies     occupation
    253       1.2439      2.00000
    254       1.3066      2.00000
    255       1.3824      2.00000
    256       1.4149      2.00000
    257       1.4758      2.00000
    258       1.5833      2.00000
    259       1.8613      0.00000
    260       1.9880      0.00000
    261       2.4051      0.00000
    262       2.7832      0.00000
    263       2.9891      0.00000
    264       3.0920      0.00000
```

The mean potential at the atoms differs from the perfect cell's so that +0.002 eV is added to each, and the perfect cell's highest filled level, 1.404 eV, is taken away. The shares are from VASP's projections on the atoms.

| Band | Level (eV) | Filling | Atoms spanned | Largest shares |
|---|---|---|---|---|
| 258 | 0.18 | 1.00 | 2.6 | Cu20 61%, Cu18 8%, Br21 5% |
| 259 | 0.46 | 0.00 | 3.8 | Pd58 48%, Br23 9%, Br33 9% |

VASP's potentials at the atoms were these, in eV.

```
       1 -52.3938       2 -52.6206       3 -52.2970       4 -52.4262       5 -52.4600
       6 -52.5658       7 -52.2613       8 -52.4551       9 -52.4100      10 -52.0077
      11 -73.6261      12 -73.8832      13 -73.5061      14 -73.7341      15 -73.4027
      16 -73.6716      17 -74.3012      18 -73.5859      19 -73.2850      20 -73.2078
      21 -68.7302      22 -68.9208      23 -69.2699      24 -69.0874      25 -69.3752
      26 -69.1980      27 -69.1040      28 -68.8957      29 -69.2327      30 -69.2578
      31 -69.1486      32 -69.3395      33 -69.4399      34 -69.0448      35 -69.2461
      36 -69.0388      37 -69.5582      38 -68.8359      39 -69.1927      40 -69.1348
      41 -68.8863      42 -69.2025      43 -68.8637      44 -69.1337      45 -68.8330
      46 -69.0254      47 -68.7728      48 -68.9786      49 -68.6221      50 -68.6899
      51 -68.7431      52 -69.1172      53 -68.6565      54 -68.7462      55 -69.0411
      56 -69.0800      57 -83.8060      58 -83.9521      59 -47.1421      60 -47.2824
      61 -47.4721      62 -47.3586      63 -47.3817
```

The point-charge model gives +0.177 eV for the images. Beyond 5.95 Å the 32 far atoms' potentials differ from the model's by +0.002 V, with a scatter of 0.053 V. So E_corr = 0.177 − (−1)(0.002) = +0.180 eV.

E_defect − E_perfect = −956.4762 − (−996.5568) = 40.081 eV.

With the second sampling of k the same atoms gave this.

```
   1 F= -.95657486E+03 E0= -.95657486E+03  d E =-.942270E-16
```

There the difference is −956.5749 − (−996.6593) = 40.084 eV. The error bar is √(0.004² + 0.053² + 0.001²), which is rounded to 0.06 eV.

Against the pure elements, with E_F = 0, E_f = 40.081 + (0.180) − (−10.538) + (−49.055) + (−1)(0.554) = 1.19 ± 0.06 eV. It becomes 1.19 − (−0.02) + (−0.40) = 0.81 eV when fixed by the rival phases.

##### Charge −1, another start

VASP printed this energy after each step of the relaxation, in eV, and then these last iterations.

```
   1 F= -.95596316E+03 E0= -.95596316E+03  d E =-.185320E-14
   1 F= -.95634686E+03 E0= -.95634686E+03  d E =-.956347E+03
   2 F= -.95639824E+03 E0= -.95639824E+03  d E =-.956398E+03
   3 F= -.95642767E+03 E0= -.95642767E+03  d E =-.956428E+03
   4 F= -.95643891E+03 E0= -.95643891E+03  d E =-.956439E+03
   5 F= -.95644391E+03 E0= -.95644391E+03  d E =-.956444E+03
   6 F= -.95644667E+03 E0= -.95644667E+03  d E =-.956447E+03
   7 F= -.95644863E+03 E0= -.95644863E+03  d E =-.956449E+03
   8 F= -.95644970E+03 E0= -.95644970E+03  d E =-.956450E+03
   9 F= -.95645145E+03 E0= -.95645145E+03  d E =-.956451E+03
  10 F= -.95645200E+03 E0= -.95645200E+03  d E =-.956452E+03
  11 F= -.95645327E+03 E0= -.95645327E+03  d E =-.956453E+03
  12 F= -.95645372E+03 E0= -.95645372E+03  d E =-.956454E+03
   1 F= -.95645387E+03 E0= -.95645387E+03  d E =-.168832E-15

       N       E                     dE             d eps       ncg     rms          rms(c)
...
DAV:   2    -0.956466781700E+03    0.30609E-01   -0.17839E-01   744   0.197E+00    0.841E-01
DAV:   3    -0.956454165243E+03    0.12616E-01   -0.56425E-02   752   0.144E+00    0.389E-01
DAV:   4    -0.956454412410E+03   -0.24717E-03   -0.30781E-02   848   0.176E+00    0.289E-01
DAV:   5    -0.956453993660E+03    0.41875E-03   -0.81545E-03   800   0.919E-01    0.154E-01
DAV:   6    -0.956453962528E+03    0.31133E-04   -0.15464E-03   560   0.257E-01    0.101E-01
DAV:   7    -0.956453868565E+03    0.93963E-04   -0.64706E-04   424   0.272E-01
   1 F= -.95645387E+03 E0= -.95645387E+03  d E =-.168832E-15

  free  energy   TOTEN  =      -956.45386856 eV
  energy  without entropy=     -956.45386856  energy(sigma->0) =     -956.45386856
```

At this charge every ion could keep its nominal one. It started from the perfect crystal's positions, slightly shaken. In 14 steps F fell by 0.49 eV, E0 ended at −956.4539 eV, and the largest force ended at 0.020 eV/Å. Its electrons are even in number, and this run had no unpaired spins. The relaxation and the second sampling of k took 27 min of wall time on 16 CPU cores.

Its atoms are Na 1 to 9, Ca 10, Cu 11 to 20, Br 21 to 56, Pd 57 to 58 and Hg 59 to 63. These are the relaxed atoms nearest to the defect, and any others that moved far.

| Atom | From the defect (Å) | Offset x, y, z (Å) | Moved (Å) |
|---|---|---|---|
| Cu20 (the defect's) | 0.00 | 0.00 0.00 0.00 | 0.31 |
| Br51 | 2.46 | −0.66 1.69 −1.66 | 0.03 |
| Br25 | 2.47 | −2.17 −0.91 0.73 | 0.36 |
| Br46 | 2.47 | 2.23 0.67 0.83 | 0.38 |
| Br47 | 2.58 | 0.81 −1.96 −1.47 | 0.12 |
| Cu17 | 2.82 | −0.84 −0.43 2.65 | 0.23 |
| Na3 | 3.54 | 1.97 2.65 −1.28 | 0.12 |
| Cu19 | 3.65 | −1.14 3.46 −0.13 | 0.05 |
| Br44 | 3.73 | 0.95 −2.08 2.94 | 0.05 |
| Na1 | 3.75 | −1.82 −3.03 −1.25 | 0.10 |
| Br36 | 4.00 | −0.60 1.79 3.52 | 0.20 |
| Hg63 | 4.09 | 1.57 −3.76 0.36 | 0.17 |
| Cu11 | 4.16 | −4.05 0.63 0.76 | 0.08 |
| Ca10 | 4.39 | 2.00 2.68 2.84 | 0.11 |

VASP's levels round the last filled one were these, in eV.

```
 k-point     1 :       0.2300   -0.2300   -0.3330
  band No.  band energies     occupation
    253       1.1957      2.00000
    254       1.3262      2.00000
    255       1.3916      2.00000
    256       1.4264      2.00000
    257       1.4939      2.00000
    258       1.5472      2.00000
    259       1.8679      0.00000
    260       1.9431      0.00000
    261       2.4179      0.00000
    262       2.7537      0.00000
    263       2.9681      0.00000
    264       3.0900      0.00000
```

The mean potential at the atoms differs from the perfect cell's so that +0.001 eV is added to each, and the perfect cell's highest filled level, 1.404 eV, is taken away. The shares are from VASP's projections on the atoms.

| Band | Level (eV) | Filling | Atoms spanned | Largest shares |
|---|---|---|---|---|
| 258 | 0.14 | 1.00 | 4.1 | Cu20 46%, Cu17 13%, Cu19 8% |
| 259 | 0.46 | 0.00 | 5.6 | Pd58 35%, Pd57 18%, Br23 7% |

VASP's potentials at the atoms were these, in eV.

```
       1 -52.3498       2 -52.6198       3 -52.1503       4 -52.4495       5 -52.4443
       6 -52.6213       7 -52.3226       8 -52.4538       9 -52.4573      10 -51.8837
      11 -73.4473      12 -73.8856      13 -73.7007      14 -73.7129      15 -73.4036
      16 -73.7009      17 -73.5938      18 -74.2689      19 -73.2642      20 -73.2951
      21 -69.0603      22 -68.9558      23 -69.2978      24 -69.0899      25 -69.1781
      26 -69.2139      27 -69.1162      28 -68.8818      29 -69.1880      30 -69.2381
      31 -69.1782      32 -69.2879      33 -69.3810      34 -69.0546      35 -69.1001
      36 -68.9326      37 -69.5331      38 -68.7846      39 -69.2107      40 -69.3508
      41 -68.8789      42 -69.2452      43 -68.8390      44 -69.3235      45 -68.7806
      46 -68.6777      47 -68.7579      48 -69.0407      49 -68.6300      50 -68.6707
      51 -68.3831      52 -69.0879      53 -68.6493      54 -69.1453      55 -69.1637
      56 -69.1550      57 -83.8936      58 -83.9640      59 -47.2932      60 -47.4779
      61 -47.3374      62 -47.3037      63 -47.1863
```

The point-charge model gives +0.177 eV for the images. Beyond 5.95 Å the 34 far atoms' potentials differ from the model's by +0.003 V, with a scatter of 0.044 V. So E_corr = 0.177 − (−1)(0.003) = +0.180 eV.

E_defect − E_perfect = −956.4539 − (−996.5568) = 40.103 eV.

With the second sampling of k the same atoms gave this.

```
   1 F= -.95654622E+03 E0= -.95654622E+03  d E =-.293789E-14
```

There the difference is −956.5462 − (−996.6593) = 40.113 eV. The error bar is √(0.010² + 0.044² + 0.001²), which is rounded to 0.05 eV.

Against the pure elements, with E_F = 0, E_f = 40.103 + (0.180) − (−10.538) + (−49.055) + (−1)(0.554) = 1.21 ± 0.05 eV. It becomes 1.21 − (−0.02) + (−0.40) = 0.83 eV when fixed by the rival phases. The first start shown for this charge has a formation energy lower by 0.023 eV, and that one counts.

##### Its transition levels

Only charge −1 counts as a state of its own, so no level is found.

#### The Cu-on-Pd antisite, on site Pd1

##### Charge +1

VASP printed this energy after each step of the relaxation, in eV, and then these last iterations.

```
   1 F= -.98514690E+03 E0= -.98514438E+03  d E =-.504854E-02  mag=     2.0000
   1 F= -.98559900E+03 E0= -.98559684E+03  d E =-.985599E+03  mag=     2.0000
   2 F= -.98553921E+03 E0= -.98553624E+03  d E =-.985539E+03  mag=     2.0000
   3 F= -.98563260E+03 E0= -.98563028E+03  d E =-.985633E+03  mag=     2.0000
   4 F= -.98566387E+03 E0= -.98566269E+03  d E =-.985664E+03  mag=     2.0000
   5 F= -.98563607E+03 E0= -.98563551E+03  d E =-.985636E+03  mag=     2.0000
   6 F= -.98567082E+03 E0= -.98566994E+03  d E =-.985671E+03  mag=     2.0000
   7 F= -.98568010E+03 E0= -.98567901E+03  d E =-.985680E+03  mag=     2.0000
   8 F= -.98566620E+03 E0= -.98566508E+03  d E =-.985666E+03  mag=     2.0000
   9 F= -.98557936E+03 E0= -.98557792E+03  d E =-.985579E+03  mag=     2.0000
  10 F= -.98566208E+03 E0= -.98566068E+03  d E =-.985662E+03  mag=     2.0000
  11 F= -.98568469E+03 E0= -.98568327E+03  d E =-.985685E+03  mag=     2.0000
  12 F= -.98568562E+03 E0= -.98568409E+03  d E =-.985686E+03  mag=     2.0000
  13 F= -.98560531E+03 E0= -.98560373E+03  d E =-.985605E+03  mag=     2.0000
  14 F= -.98568244E+03 E0= -.98568092E+03  d E =-.985682E+03  mag=     2.0000
   1 F= -.98568556E+03 E0= -.98568379E+03  d E =-.353614E-02  mag=     2.0000

       N       E                     dE             d eps       ncg     rms          rms(c)
DAV:   1    -0.985685897459E+03   -0.98569E+03   -0.41559E-03   616   0.973E-02    0.519E-01
DAV:   2    -0.985685643891E+03    0.25357E-03   -0.49712E-04   592   0.109E-01    0.373E-01
DAV:   3    -0.985685557000E+03    0.86891E-04   -0.30674E-04   592   0.510E-02
   1 F= -.98568556E+03 E0= -.98568379E+03  d E =-.353614E-02  mag=     2.0000

  free  energy   TOTEN  =      -985.68555700 eV
  energy  without entropy=     -985.68202086  energy(sigma->0) =     -985.68378893
```

It started from the perfect crystal's positions, with the bonds round one or two ions bent to hold the extra charge, slightly shaken. In 16 steps F fell by 0.54 eV, E0 ended at −985.6838 eV, and the largest force ended at 0.433 eV/Å. The cell's moment is 2.00 μB. The relaxation and the second sampling of k took 102 min of wall time on 16 CPU cores.

Its atoms are Na 1 to 9, Ca 10, Cu 11 to 20, Br 21 to 56, Pd 57 and Hg 58 to 63. These are the relaxed atoms nearest to the defect, and any others that moved far or hold much spin, with the moments that VASP found in their spheres.

| Atom | From the defect (Å) | Offset x, y, z (Å) | Moved (Å) | Moment (μB) |
|---|---|---|---|---|
| Cu20 (the defect's) | 0.00 | 0.00 0.00 0.00 | 0.13 | 0.40 |
| Br22 | 2.44 | 2.28 0.89 0.06 | 0.04 | 0.07 |
| Br27 | 2.48 | −0.57 1.61 −1.79 | 0.09 | 0.06 |
| Br56 | 2.51 | 0.37 −1.47 2.00 | 0.08 | 0.10 |
| Br37 | 2.59 | −2.49 −0.70 0.14 | 0.09 | 0.08 |
| Cu13 | 2.69 | −1.45 0.10 2.26 | 0.21 | 0.13 |
| Br23 | 2.98 | 0.63 −2.17 −1.94 | 0.21 | 0.01 |
| Br48 | 3.61 | −0.86 2.38 2.58 | 0.19 | 0.01 |
| Na1 | 3.88 | 3.15 −0.83 2.10 | 0.02 | 0.00 |
| Pd57 | 3.88 | 1.24 −3.67 −0.04 | 0.07 | 0.04 |
| Na4 | 3.93 | 3.22 −0.82 −2.10 | 0.04 | 0.00 |
| Na5 | 4.06 | 2.02 2.91 −1.99 | 0.07 | 0.00 |
| Na8 | 4.11 | −3.36 1.27 −2.00 | 0.08 | 0.00 |
| Hg59 | 4.13 | −1.46 3.86 0.12 | 0.04 | 0.00 |
| Cu14 | 6.02 | −1.11 4.01 −4.36 | 0.03 | 0.15 |
| Cu15 | 6.23 | −1.44 −0.38 −6.05 | 0.15 | 0.13 |
| Cu19 | 7.68 | −3.85 −5.68 3.43 | 0.22 | 0.17 |

VASP's levels round the last filled one were these, in eV.

```
 spin component 1
 k-point     1 :       0.2300   -0.2300   -0.3330
  band No.  band energies     occupation
    254       0.6419      1.00000
    255       0.7159      1.00000
    256       0.7729      1.00000
    257       0.8253      1.00000
    258       0.8483      1.00000
    259       0.9091      1.00000
    260       1.7652      0.00000
    261       2.3121      0.00000
    262       2.5471      0.00000
    263       2.8438      0.00000
    264       3.0943      0.00000
    265       3.1757      0.00000
 spin component 2
 k-point     1 :       0.2300   -0.2300   -0.3330
  band No.  band energies     occupation
    252       0.7549      1.00000
    253       0.7701      1.00000
    254       0.8808      1.00000
    255       0.9341      1.00000
    256       0.9846      1.00000
    257       1.0959      0.93617
    258       1.1390      0.06383
    259       1.2821      0.00000
    260       1.7877      0.00000
    261       2.3225      0.00000
    262       2.5545      0.00000
    263       2.8520      0.00000
```

The mean potential at the atoms differs from the perfect cell's so that +0.086 eV is added to each, and the perfect cell's highest filled level, 1.404 eV, is taken away. The shares are from VASP's projections on the atoms.

| Spin | Band | Level (eV) | Filling | Atoms spanned | Largest shares |
|---|---|---|---|---|---|
| up | 259 | −0.41 | 1.00 | 7.4 | Cu16 29%, Pd57 15%, Cu13 11% |
| up | 260 | 0.45 | 0.00 | 3.2 | Pd57 52%, Br33 10%, Br23 10% |
| down | 257 | −0.22 | 0.94 | 9.1 | Cu16 23%, Cu19 17%, Pd57 10% |
| down | 258 | −0.18 | 0.06 | 12.9 | Cu14 14%, Cu19 14%, Cu15 12% |

The orbital that holds the hole, or part of it, spans 12.9 atoms and lies near the valence band's edge, so the hole has gone to the band. From this start the defect doesn't localise that carrier, so this isn't counted as a charge state of its own. The carrier is taken as free, which leaves out any weaker binding.

##### Charge 0, from Pd2

VASP printed this energy after each step of the relaxation, in eV, and then these last iterations.

```
   1 F= -.98432383E+03 E0= -.98432324E+03  d E =-.117959E-02  mag=     0.9614
   1 F= -.98446372E+03 E0= -.98446316E+03  d E =-.984464E+03  mag=     0.9970
   2 F= -.98448428E+03 E0= -.98448370E+03  d E =-.984484E+03  mag=     0.9956
   3 F= -.98449179E+03 E0= -.98449110E+03  d E =-.984492E+03  mag=     0.9996
   4 F= -.98449770E+03 E0= -.98449717E+03  d E =-.984498E+03  mag=     1.0005
   5 F= -.98450053E+03 E0= -.98450014E+03  d E =-.984501E+03  mag=     1.0000
   6 F= -.98450323E+03 E0= -.98450284E+03  d E =-.984503E+03  mag=     1.0005
   7 F= -.98450494E+03 E0= -.98450462E+03  d E =-.984505E+03  mag=     0.9998
   8 F= -.98450664E+03 E0= -.98450632E+03  d E =-.984507E+03  mag=     1.0001
   9 F= -.98450499E+03 E0= -.98450460E+03  d E =-.984505E+03  mag=     0.9997
  10 F= -.98450844E+03 E0= -.98450803E+03  d E =-.984508E+03  mag=     1.0009
  11 F= -.98450880E+03 E0= -.98450841E+03  d E =-.984509E+03  mag=     0.9999
   1 F= -.98450957E+03 E0= -.98450917E+03  d E =-.794779E-03  mag=     1.0000

       N       E                     dE             d eps       ncg     rms          rms(c)
...
DAV:   6    -0.984510251828E+03   -0.47212E-02   -0.36166E-02  1592   0.147E+00    0.948E-01
DAV:   7    -0.984508861097E+03    0.13907E-02   -0.13355E-02  1416   0.990E-01    0.294E-01
DAV:   8    -0.984509644941E+03   -0.78384E-03   -0.86523E-03  1248   0.968E-01    0.333E-01
DAV:   9    -0.984509547674E+03    0.97267E-04   -0.48424E-03   872   0.441E-01    0.263E-01
DAV:  10    -0.984509546962E+03    0.71197E-06   -0.16719E-03   864   0.249E-01    0.975E-02
DAV:  11    -0.984509572389E+03   -0.25428E-04   -0.37092E-04   728   0.201E-01
   1 F= -.98450957E+03 E0= -.98450917E+03  d E =-.794779E-03  mag=     1.0000

  free  energy   TOTEN  =      -984.50957239 eV
  energy  without entropy=     -984.50877761  energy(sigma->0) =     -984.50917500
```

It has 1 hole more than the nominal charges would give. It started from PET-OMat's structure, with the bonds round one or two ions bent to hold the extra charge, slightly shaken. In 13 steps F fell by 0.19 eV, E0 ended at −984.5092 eV, and the largest force ended at 0.025 eV/Å. The cell's moment is 1.00 μB. The relaxation and the second sampling of k took 36 min of wall time on 16 CPU cores.

Its atoms are Na 1 to 9, Ca 10, Cu 11 to 20, Br 21 to 56, Pd 57 and Hg 58 to 63. These are the relaxed atoms nearest to the defect, and any others that moved far or hold much spin, with the moments that VASP found in their spheres.

| Atom | From the defect (Å) | Offset x, y, z (Å) | Moved (Å) | Moment (μB) |
|---|---|---|---|---|
| Cu20 (the defect's) | 0.00 | 0.00 0.00 0.00 | 0.15 | 0.33 |
| Br23 | 2.45 | −0.53 1.25 −2.04 | 0.04 | 0.07 |
| Br52 | 2.47 | 0.54 −1.58 1.83 | 0.05 | 0.04 |
| Br30 | 2.55 | 2.44 0.74 −0.02 | 0.11 | 0.05 |
| Br33 | 2.64 | −2.40 −1.08 −0.20 | 0.10 | 0.07 |
| Cu16 | 2.80 | −1.09 −1.08 −2.34 | 0.46 | 0.10 |
| Br56 | 2.88 | −0.90 2.02 1.86 | 0.23 | 0.00 |
| Br31 | 3.66 | 0.80 −2.60 −2.45 | 0.13 | 0.00 |
| Pd57 | 3.87 | −1.37 3.62 −0.01 | 0.08 | 0.00 |
| Na1 | 3.91 | 1.90 2.72 2.08 | 0.07 | 0.00 |
| Na4 | 3.91 | 1.93 2.70 −2.08 | 0.02 | 0.00 |
| Na3 | 4.03 | −1.98 −2.90 1.99 | 0.01 | 0.00 |
| Na2 | 4.08 | 3.31 −1.10 −2.11 | 0.04 | 0.00 |
| Na6 | 4.12 | 3.38 −1.10 2.08 | 0.08 | 0.00 |

VASP's levels round the last filled one were these, in eV.

```
 spin component 1
 k-point     1 :       0.2300   -0.2300   -0.3330
  band No.  band energies     occupation
    254       0.9026      1.00000
    255       0.9675      1.00000
    256       1.0766      1.00000
    257       1.0871      1.00000
    258       1.1164      1.00000
    259       1.2132      1.00000
    260       1.8805      0.00000
    261       2.2559      0.00000
    262       2.4503      0.00000
    263       2.8462      0.00000
    264       3.0267      0.00000
    265       3.1556      0.00000
 spin component 2
 k-point     1 :       0.2300   -0.2300   -0.3330
  band No.  band energies     occupation
    253       0.9594      1.00000
    254       1.0186      1.00000
    255       1.1020      1.00000
    256       1.1229      1.00000
    257       1.2166      1.00000
    258       1.2829      0.98937
    259       1.3480      0.01063
    260       1.8912      0.00000
    261       2.2597      0.00000
    262       2.4519      0.00000
    263       2.8497      0.00000
    264       3.0287      0.00000
```

The mean potential at the atoms differs from the perfect cell's so that +0.044 eV is added to each, and the perfect cell's highest filled level, 1.404 eV, is taken away. The shares are from VASP's projections on the atoms.

| Spin | Band | Level (eV) | Filling | Atoms spanned | Largest shares |
|---|---|---|---|---|---|
| up | 259 | −0.15 | 1.00 | 8.2 | Cu14 21%, Cu15 19%, Cu11 14% |
| up | 260 | 0.52 | 0.00 | 3.3 | Pd57 51%, Br22 10%, Br56 9% |
| down | 258 | −0.08 | 0.99 | 8.3 | Cu19 25%, Cu15 18%, Cu20 9% |
| down | 259 | −0.01 | 0.01 | 5.7 | Cu20 37%, Cu16 11%, Cu19 8% |

E_defect − E_perfect = −984.5092 − (−996.5568) = 12.048 eV.

With the second sampling of k the same atoms gave this.

```
   1 F= -.98460198E+03 E0= -.98460135E+03  d E =-.125131E-02  mag=     1.0000
```

There the difference is −984.6014 − (−996.6593) = 12.058 eV. The error bar is √(0.010² + 0.001²), which is rounded to 0.01 eV.

Against the pure elements, with E_F = 0, E_f = 12.048 − (−10.538) + (−22.691) = −0.11 ± 0.01 eV. It becomes −0.11 − (−0.02) + (−0.05) = −0.14 eV when fixed by the rival phases.

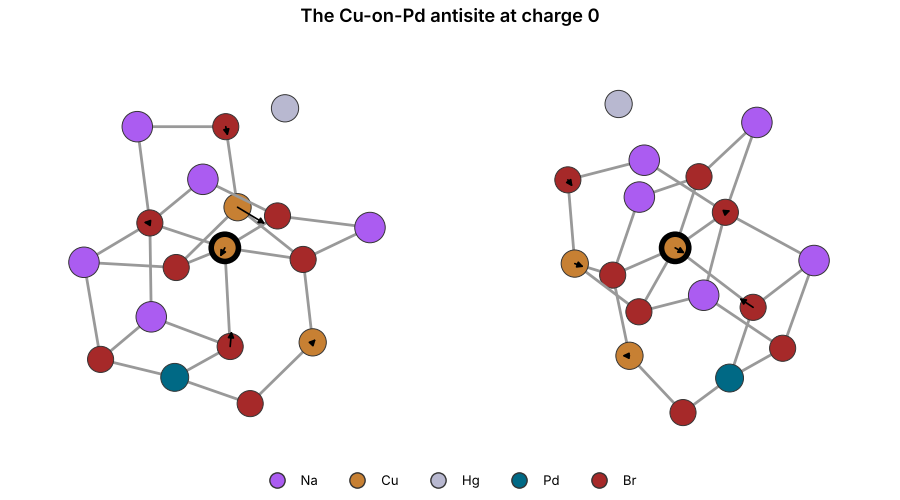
The relaxed atoms within 4.8 Å of the Cu-on-Pd antisite at charge 0, in two views. The defect's own atom has a thick black ring. An arrow starts at an atom's new place and shows the move that brought it there, 2 times enlarged, where that is over 0.1 Å.

##### Charge 0, another start, from the atoms of charge −1

VASP printed this energy after each step of the relaxation, in eV, and then these last iterations.

```
   1 F= -.98463447E+03 E0= -.98463204E+03  d E =-.484374E-02  mag=     0.9998
   1 F= -.98466553E+03 E0= -.98466371E+03  d E =-.984666E+03  mag=     1.0000
   2 F= -.98467676E+03 E0= -.98467525E+03  d E =-.984677E+03  mag=     1.0000
   3 F= -.98468622E+03 E0= -.98468522E+03  d E =-.984686E+03  mag=     1.0000
   4 F= -.98469108E+03 E0= -.98469023E+03  d E =-.984691E+03  mag=     1.0000
   5 F= -.98469553E+03 E0= -.98469460E+03  d E =-.984696E+03  mag=     1.0000
   6 F= -.98470091E+03 E0= -.98469999E+03  d E =-.984701E+03  mag=     1.0000
   7 F= -.98462908E+03 E0= -.98462869E+03  d E =-.984629E+03  mag=     1.0000
   8 F= -.98469860E+03 E0= -.98469785E+03  d E =-.984699E+03  mag=     1.0000
   9 F= -.98470492E+03 E0= -.98470400E+03  d E =-.984705E+03  mag=     1.0000
  10 F= -.98466107E+03 E0= -.98465967E+03  d E =-.984661E+03  mag=     1.0000
  11 F= -.98470035E+03 E0= -.98469915E+03  d E =-.984700E+03  mag=     1.0000
  12 F= -.98470636E+03 E0= -.98470529E+03  d E =-.984706E+03  mag=     1.0000
  13 F= -.98467953E+03 E0= -.98467916E+03  d E =-.984680E+03  mag=     1.0000
   1 F= -.98470621E+03 E0= -.98470512E+03  d E =-.217827E-02  mag=     0.9993

       N       E                     dE             d eps       ncg     rms          rms(c)
...
DAV:  17    -0.984708007352E+03   -0.74014E-02   -0.28708E-02  1424   0.947E-01    0.144E+00
DAV:  18    -0.984703778826E+03    0.42285E-02   -0.14075E-02  1424   0.787E-01    0.597E-01
DAV:  19    -0.984705597008E+03   -0.18182E-02   -0.13314E-02  1408   0.757E-01    0.441E-01
DAV:  20    -0.984706349429E+03   -0.75242E-03   -0.26761E-03  1328   0.247E-01    0.359E-01
DAV:  21    -0.984706165504E+03    0.18392E-03   -0.39886E-04   664   0.111E-01    0.236E-01
DAV:  22    -0.984706206257E+03   -0.40754E-04   -0.23712E-04   608   0.161E-01
   1 F= -.98470621E+03 E0= -.98470512E+03  d E =-.217827E-02  mag=     0.9993

  free  energy   TOTEN  =      -984.70620626 eV
  energy  without entropy=     -984.70402799  energy(sigma->0) =     -984.70511712
```

It started from an earlier relaxed structure of charge −1, whose atoms had ended in other places. In 15 steps F fell by 0.07 eV, E0 ended at −984.7051 eV, and the largest force ended at 0.043 eV/Å. The cell's moment is 1.00 μB. The relaxation and the second sampling of k took 50 min of wall time on 16 CPU cores.

Its atoms are Na 1 to 9, Ca 10, Cu 11 to 20, Br 21 to 56, Pd 57 and Hg 58 to 63. These are the relaxed atoms nearest to the defect, and any others that moved far or hold much spin, with the moments that VASP found in their spheres.

| Atom | From the defect (Å) | Offset x, y, z (Å) | Moved (Å) | Moment (μB) |
|---|---|---|---|---|
| Cu20 (the defect's) | 0.00 | 0.00 0.00 0.00 | 0.99 | 0.17 |
| Br22 | 2.41 | 1.83 1.56 −0.11 | 0.29 | 0.02 |
| Br37 | 2.48 | −2.47 0.04 −0.05 | 0.30 | 0.02 |
| Br56 | 2.53 | 0.24 −1.00 2.32 | 0.64 | 0.02 |
| Br23 | 2.56 | 0.44 −1.40 −2.09 | 0.13 | 0.02 |
| Cu13 | 2.61 | −1.33 0.78 2.11 | 0.46 | 0.12 |
| Pd57 | 3.08 | 1.07 −2.88 −0.18 | 0.02 | 0.00 |
| Na1 | 3.54 | 2.92 −0.02 1.99 | 0.04 | 0.00 |
| Na4 | 3.73 | 2.99 −0.01 −2.23 | 0.03 | 0.00 |
| Br27 | 3.79 | −0.91 2.79 −2.40 | 0.53 | 0.01 |
| Cu12 | 3.83 | −3.07 −2.29 −0.04 | 0.19 | 0.01 |
| Br48 | 4.00 | −1.06 3.12 2.27 | 0.38 | 0.01 |
| Br30 | 4.00 | 3.43 −2.05 −0.16 | 0.01 | 0.00 |
| Br33 | 4.05 | −1.24 −3.84 −0.33 | 0.10 | 0.00 |
| Cu16 | 4.64 | −0.03 −3.87 −2.56 | 0.42 | 0.05 |
| Br21 | 6.09 | 4.15 −1.76 4.08 | 0.30 | 0.00 |
| Cu14 | 6.23 | −1.25 4.48 −4.15 | 0.50 | 0.14 |
| Cu18 | 8.02 | −3.07 4.30 −6.03 | 0.43 | 0.04 |

VASP's levels round the last filled one were these, in eV.

```
 spin component 1
 k-point     1 :       0.2300   -0.2300   -0.3330
  band No.  band energies     occupation
    254       0.8819      1.00000
    255       0.9438      1.00000
    256       0.9992      1.00000
    257       1.0214      1.00000
    258       1.0522      1.00000
    259       1.0772      1.00000
    260       1.7019      0.00000
    261       2.3246      0.00000
    262       2.6541      0.00000
    263       2.8646      0.00000
    264       3.0136      0.00000
    265       3.1781      0.00000
 spin component 2
 k-point     1 :       0.2300   -0.2300   -0.3330
  band No.  band energies     occupation
    253       0.9191      1.00000
    254       0.9623      1.00000
    255       1.0605      1.00000
    256       1.0791      1.00000
    257       1.2220      1.00000
    258       1.2922      0.96514
    259       1.3435      0.03486
    260       1.7043      0.00000
    261       2.3316      0.00000
    262       2.6602      0.00000
    263       2.8686      0.00000
    264       3.0145      0.00000
```

The mean potential at the atoms differs from the perfect cell's so that +0.054 eV is added to each, and the perfect cell's highest filled level, 1.404 eV, is taken away. The shares are from VASP's projections on the atoms.

| Spin | Band | Level (eV) | Filling | Atoms spanned | Largest shares |
|---|---|---|---|---|---|
| up | 259 | −0.27 | 1.00 | 12 | Cu15 15%, Cu11 14%, Cu19 13% |
| up | 260 | 0.35 | 0.00 | 3.3 | Pd57 51%, Br33 10%, Br52 10% |
| down | 258 | −0.06 | 0.97 | 10.3 | Cu14 21%, Cu13 14%, Cu20 13% |
| down | 259 | −0.01 | 0.03 | 10.8 | Cu20 18%, Cu14 15%, Cu13 12% |
| down | 260 | 0.35 | 0.00 | 3.5 | Pd57 50%, Br33 10%, Br52 9% |

The orbital that holds the hole, or part of it, spans 10.8 atoms and lies near the valence band's edge, so the hole has gone to the band. Another start for this charge left no carrier in a band, and that one counts as the defect's own state. Its cell's energy is 0.20 eV higher than this, so in this functional it is only metastable.

##### Charge 0, another start

VASP printed this energy after each step of the relaxation, in eV, and then these last iterations.

```
   1 F= -.98427669E+03 E0= -.98427669E+03  d E =-.449102E-06  mag=     1.0000
   1 F= -.98452562E+03 E0= -.98452561E+03  d E =-.111214E-04  mag=     1.0000
   1 F= -.98457636E+03 E0= -.98457636E+03  d E =-.532722E-05  mag=     1.0000
   1 F= -.98460011E+03 E0= -.98460011E+03  d E =-.667944E-05  mag=     1.0005
   1 F= -.98461528E+03 E0= -.98461527E+03  d E =-.353390E-05  mag=     1.0000
   1 F= -.98463099E+03 E0= -.98463099E+03  d E =-.139179E-05  mag=     1.0000
   1 F= -.98464147E+03 E0= -.98464147E+03  d E =-.881480E-06  mag=     1.0001
   1 F= -.98465369E+03 E0= -.98465369E+03  d E =-.135450E-05  mag=     1.0000
   1 F= -.98466248E+03 E0= -.98466248E+03  d E =-.736202E-05  mag=     1.0000
   1 F= -.98466846E+03 E0= -.98466845E+03  d E =-.103802E-04  mag=     1.0000
   1 F= -.98467325E+03 E0= -.98467323E+03  d E =-.451089E-04  mag=     1.0000
   1 F= -.98467652E+03 E0= -.98467649E+03  d E =-.435881E-04  mag=     1.0000

       N       E                     dE             d eps       ncg     rms          rms(c)
...
DAV:   9    -0.984680410027E+03    0.10251E-01   -0.19619E-02  1512   0.166E+00    0.128E+00
DAV:  10    -0.984673481240E+03    0.69288E-02   -0.38996E-02  1544   0.152E+00    0.366E-01
DAV:  11    -0.984676043665E+03   -0.25624E-02   -0.10367E-02  1400   0.541E-01    0.159E-01
DAV:  12    -0.984676567829E+03   -0.52416E-03   -0.15081E-03   960   0.295E-01    0.149E-01
DAV:  13    -0.984676591795E+03   -0.23966E-04   -0.21973E-03   808   0.337E-01    0.159E-01
DAV:  14    -0.984676515347E+03    0.76448E-04   -0.11386E-03   712   0.267E-01
   1 F= -.98467652E+03 E0= -.98467649E+03  d E =-.435881E-04  mag=     1.0000

  free  energy   TOTEN  =      -984.67651535 eV
  energy  without entropy=     -984.67647176  energy(sigma->0) =     -984.67649355
```

It started from PET-MAD's structure, with the bonds round one or two ions bent to hold the extra charge, slightly shaken. In 12 steps F fell by 0.40 eV, E0 ended at −984.6765 eV, and the largest force ended at 0.033 eV/Å. The cell's moment is 1.00 μB. The relaxation and the second sampling of k took 80 min of wall time on 16 CPU cores.

Its atoms are Na 1 to 9, Ca 10, Cu 11 to 20, Br 21 to 56, Pd 57 and Hg 58 to 63. These are the relaxed atoms nearest to the defect, and any others that moved far or hold much spin, with the moments that VASP found in their spheres.

| Atom | From the defect (Å) | Offset x, y, z (Å) | Moved (Å) | Moment (μB) |
|---|---|---|---|---|
| Cu20 (the defect's) | 0.00 | 0.00 0.00 0.00 | 0.66 | 0.18 |
| Br22 | 2.38 | 1.99 1.30 −0.04 | 0.24 | 0.02 |
| Br37 | 2.42 | −2.41 −0.18 0.02 | 0.18 | 0.03 |
| Cu13 | 2.57 | −1.15 0.54 2.24 | 0.42 | 0.14 |
| Br23 | 2.63 | 0.54 −1.63 −1.99 | 0.24 | 0.01 |
| Br56 | 2.66 | 0.31 −1.30 2.30 | 0.60 | 0.02 |
| Pd57 | 3.37 | 1.18 −3.16 −0.12 | 0.05 | 0.02 |
| Br27 | 3.44 | −0.75 2.46 −2.29 | 0.45 | 0.02 |
| Na1 | 3.64 | 3.00 −0.35 2.04 | 0.10 | 0.00 |
| Na4 | 3.85 | 3.14 −0.32 −2.19 | 0.02 | 0.00 |
| Br48 | 3.86 | −0.94 2.87 2.39 | 0.28 | 0.01 |
| Cu12 | 3.87 | −2.92 −2.53 0.08 | 0.10 | 0.01 |
| Br33 | 4.26 | −1.12 −4.10 −0.25 | 0.05 | 0.00 |
| Br30 | 4.27 | 3.56 −2.35 −0.13 | 0.02 | 0.00 |
| Cu16 | 4.79 | 0.17 −4.08 −2.50 | 0.38 | 0.04 |
| Cu14 | 5.89 | −1.02 4.16 −4.03 | 0.58 | 0.12 |
| Cu19 | 7.33 | −3.96 −5.17 3.37 | 0.24 | 0.10 |

VASP's levels round the last filled one were these, in eV.

```
 spin component 1
 k-point     1 :       0.2300   -0.2300   -0.3330
  band No.  band energies     occupation
    254       0.8523      1.00000
    255       0.9135      1.00000
    256       0.9673      1.00000
    257       0.9747      1.00000
    258       1.0461      1.00000
    259       1.0898      1.00000
    260       1.7065      0.00000
    261       2.2923      0.00000
    262       2.5109      0.00000
    263       2.8250      0.00000
    264       3.0002      0.00000
    265       3.1425      0.00000
 spin component 2
 k-point     1 :       0.2300   -0.2300   -0.3330
  band No.  band energies     occupation
    253       0.9128      1.00000
    254       0.9436      1.00000
    255       1.0109      1.00000
    256       1.0420      1.00000
    257       1.2261      1.00000
    258       1.2677      0.99957
    259       1.3620      0.00043
    260       1.7160      0.00000
    261       2.3017      0.00000
    262       2.5180      0.00000
    263       2.8289      0.00000
    264       3.0009      0.00000
```

The mean potential at the atoms differs from the perfect cell's so that +0.055 eV is added to each, and the perfect cell's highest filled level, 1.404 eV, is taken away. The shares are from VASP's projections on the atoms.

| Spin | Band | Level (eV) | Filling | Atoms spanned | Largest shares |
|---|---|---|---|---|---|
| up | 259 | −0.26 | 1.00 | 11.7 | Cu14 17%, Cu16 14%, Cu15 10% |
| up | 260 | 0.36 | 0.00 | 3.3 | Pd57 51%, Br33 10%, Br52 10% |
| down | 258 | −0.08 | 1.00 | 9.2 | Cu14 24%, Cu20 14%, Cu13 12% |
| down | 259 | 0.01 | 0.00 | 10.4 | Cu20 19%, Cu13 14%, Cu14 13% |
| down | 260 | 0.37 | 0.00 | 3.4 | Pd57 51%, Br33 10%, Br52 9% |

The orbital that holds the hole, or part of it, spans 10.4 atoms and lies near the valence band's edge, so the hole has gone to the band. Another start for this charge left no carrier in a band, and that one counts as the defect's own state. Its cell's energy is 0.17 eV higher than this, so in this functional it is only metastable.

##### Charge −1

VASP printed this energy after each step of the relaxation, in eV, and then these last iterations.

```
   1 F= -.98268100E+03 E0= -.98268003E+03  d E =-.193868E-02
   1 F= -.98286575E+03 E0= -.98286575E+03  d E =-.982866E+03
   2 F= -.98288989E+03 E0= -.98288989E+03  d E =-.982890E+03
   3 F= -.98291910E+03 E0= -.98291910E+03  d E =-.982919E+03
   4 F= -.98294104E+03 E0= -.98294104E+03  d E =-.982941E+03
   5 F= -.98295468E+03 E0= -.98295467E+03  d E =-.982955E+03
   6 F= -.98296140E+03 E0= -.98296140E+03  d E =-.982961E+03
   7 F= -.98296465E+03 E0= -.98296465E+03  d E =-.982965E+03
   8 F= -.98299506E+03 E0= -.98299506E+03  d E =-.982995E+03
   9 F= -.98304305E+03 E0= -.98304305E+03  d E =-.983043E+03
  10 F= -.98305261E+03 E0= -.98305261E+03  d E =-.983053E+03
  11 F= -.98310165E+03 E0= -.98310165E+03  d E =-.983102E+03
  12 F= -.98312613E+03 E0= -.98312613E+03  d E =-.983126E+03
  13 F= -.98307881E+03 E0= -.98307881E+03  d E =-.983079E+03
  14 F= -.98315045E+03 E0= -.98315045E+03  d E =-.983150E+03
  15 F= -.98315876E+03 E0= -.98315876E+03  d E =-.983159E+03
  16 F= -.98315544E+03 E0= -.98315544E+03  d E =-.983155E+03
  17 F= -.98316803E+03 E0= -.98316803E+03  d E =-.983168E+03
  18 F= -.98317388E+03 E0= -.98317388E+03  d E =-.983174E+03
  19 F= -.98317741E+03 E0= -.98317741E+03  d E =-.983177E+03
  20 F= -.98318026E+03 E0= -.98318026E+03  d E =-.983180E+03
  21 F= -.98317993E+03 E0= -.98317993E+03  d E =-.983180E+03
  22 F= -.98318704E+03 E0= -.98318704E+03  d E =-.983187E+03
  23 F= -.98318926E+03 E0= -.98318926E+03  d E =-.983189E+03
  24 F= -.98319445E+03 E0= -.98319445E+03  d E =-.983194E+03
  25 F= -.98318760E+03 E0= -.98318760E+03  d E =-.983188E+03
  26 F= -.98320127E+03 E0= -.98320127E+03  d E =-.983201E+03
  27 F= -.98319292E+03 E0= -.98319292E+03  d E =-.983193E+03
  28 F= -.98320593E+03 E0= -.98320593E+03  d E =-.983206E+03
  29 F= -.98320358E+03 E0= -.98320358E+03  d E =-.983204E+03
  30 F= -.98321624E+03 E0= -.98321624E+03  d E =-.983216E+03
  31 F= -.98322814E+03 E0= -.98322814E+03  d E =-.983228E+03
  32 F= -.98324072E+03 E0= -.98324072E+03  d E =-.983241E+03
  33 F= -.98321499E+03 E0= -.98321499E+03  d E =-.983215E+03
  34 F= -.98325107E+03 E0= -.98325107E+03  d E =-.983251E+03
  35 F= -.98326236E+03 E0= -.98326236E+03  d E =-.983262E+03
  36 F= -.98326890E+03 E0= -.98326890E+03  d E =-.983269E+03
  37 F= -.98327495E+03 E0= -.98327495E+03  d E =-.983275E+03
  38 F= -.98327570E+03 E0= -.98327570E+03  d E =-.983276E+03
  39 F= -.98327756E+03 E0= -.98327756E+03  d E =-.983278E+03
  40 F= -.98327364E+03 E0= -.98327364E+03  d E =-.983274E+03
  41 F= -.98328055E+03 E0= -.98328055E+03  d E =-.983281E+03
   1 F= -.98328090E+03 E0= -.98328090E+03  d E =-.160122E-13

       N       E                     dE             d eps       ncg     rms          rms(c)
...
DAV:   4    -0.983281471826E+03    0.11081E-01   -0.20359E-01   872   0.486E+00    0.650E-01
DAV:   5    -0.983281830762E+03   -0.35894E-03   -0.65753E-02   840   0.164E+00    0.383E-01
DAV:   6    -0.983281605818E+03    0.22494E-03   -0.14004E-02   704   0.760E-01    0.286E-01
DAV:   7    -0.983281129680E+03    0.47614E-03   -0.40547E-03   640   0.562E-01    0.166E-01
DAV:   8    -0.983280928391E+03    0.20129E-03   -0.28188E-03   680   0.468E-01    0.561E-02
DAV:   9    -0.983280904504E+03    0.23888E-04   -0.38868E-04   400   0.170E-01
   1 F= -.98328090E+03 E0= -.98328090E+03  d E =-.160122E-13

  free  energy   TOTEN  =      -983.28090450 eV
  energy  without entropy=     -983.28090450  energy(sigma->0) =     -983.28090450
```

At this charge every ion could keep its nominal one. It started from the perfect crystal's positions, slightly shaken. In 43 steps F fell by 0.60 eV, E0 ended at −983.2809 eV, and the largest force ended at 0.037 eV/Å. Its electrons are even in number, and this run had no unpaired spins. The relaxation and the second sampling of k took 27 min of wall time on 16 CPU cores.

Its atoms are Na 1 to 9, Ca 10, Cu 11 to 20, Br 21 to 56, Pd 57 and Hg 58 to 63. These are the relaxed atoms nearest to the defect, and any others that moved far.

| Atom | From the defect (Å) | Offset x, y, z (Å) | Moved (Å) |
|---|---|---|---|
| Cu20 (the defect's) | 0.00 | 0.00 0.00 0.00 | 1.13 |
| Br22 | 2.45 | 1.76 1.70 −0.18 | 0.26 |
| Br56 | 2.48 | 0.18 −0.90 2.31 | 0.69 |
| Br23 | 2.54 | 0.35 −1.26 −2.18 | 0.15 |
| Br37 | 2.57 | −2.56 0.18 −0.13 | 0.29 |
| Cu13 | 2.60 | −1.40 0.86 2.01 | 0.50 |
| Pd57 | 2.91 | 0.98 −2.73 −0.23 | 0.05 |
| Na1 | 3.42 | 2.82 0.11 1.92 | 0.03 |
| Na4 | 3.69 | 2.90 0.11 −2.28 | 0.02 |
| Cu12 | 3.84 | −3.20 −2.12 −0.10 | 0.17 |
| Br30 | 3.88 | 3.37 −1.93 −0.22 | 0.04 |
| Br27 | 3.93 | −0.99 2.90 −2.45 | 0.52 |
| Br33 | 3.93 | −1.36 −3.67 −0.37 | 0.04 |
| Br48 | 4.05 | −1.16 3.22 2.16 | 0.42 |
| Cu16 | 4.54 | −0.11 −3.73 −2.59 | 0.43 |
| Cu14 | 6.36 | −1.27 4.59 −4.21 | 0.52 |
| Cu18 | 8.17 | −3.06 4.44 −6.14 | 0.40 |

VASP's levels round the last filled one were these, in eV.

```
 k-point     1 :       0.2300   -0.2300   -0.3330
  band No.  band energies     occupation
    254       1.1556      2.00000
    255       1.2206      2.00000
    256       1.2738      2.00000
    257       1.3568      2.00000
    258       1.4291      2.00000
    259       1.4744      2.00000
    260       1.7316      0.00000
    261       2.2976      0.00000
    262       2.5994      0.00000
    263       2.7957      0.00000
    264       2.9375      0.00000
    265       3.1283      0.00000
```

The mean potential at the atoms differs from the perfect cell's so that +0.018 eV is added to each, and the perfect cell's highest filled level, 1.404 eV, is taken away. The shares are from VASP's projections on the atoms.

| Band | Level (eV) | Filling | Atoms spanned | Largest shares |
|---|---|---|---|---|
| 259 | 0.09 | 1.00 | 6.9 | Cu14 27%, Cu20 23%, Cu16 7% |
| 260 | 0.35 | 0.00 | 3.7 | Pd57 49%, Br33 9%, Br23 9% |

VASP's potentials at the atoms were these, in eV.

```
       1 -52.3194       2 -52.5072       3 -52.3738       4 -52.3544       5 -52.3243
       6 -52.6191       7 -52.4144       8 -52.2914       9 -52.5004      10 -52.0673
      11 -73.6431      12 -73.8466      13 -73.5627      14 -73.3984      15 -73.5366
      16 -73.7117      17 -74.4051      18 -73.8851      19 -73.4031      20 -73.5166
      21 -69.1854      22 -68.2381      23 -69.4899      24 -69.1105      25 -69.4621
      26 -69.0109      27 -68.6171      28 -68.9802      29 -69.2996      30 -69.2282
      31 -68.8690      32 -69.3706      33 -69.6658      34 -69.1268      35 -69.2551
      36 -69.1787      37 -69.0005      38 -68.9121      39 -69.2824      40 -69.3522
      41 -68.7105      42 -69.3048      43 -68.9492      44 -69.2921      45 -68.7306
      46 -69.1466      47 -68.9642      48 -68.9014      49 -68.6281      50 -68.7783
      51 -68.9498      52 -69.0474      53 -68.6861      54 -69.2930      55 -69.2638
      56 -68.6161      57 -83.9787      58 -47.3262      59 -47.0853      60 -47.5332
      61 -47.4263      62 -47.3943      63 -47.3371
```

The point-charge model gives +0.177 eV for the images. Beyond 5.95 Å the 31 far atoms' potentials differ from the model's by −0.010 V, with a scatter of 0.135 V. So E_corr = 0.177 − (−1)(−0.010) = +0.168 eV.

E_defect − E_perfect = −983.2809 − (−996.5568) = 13.276 eV.

With the second sampling of k the same atoms gave this.

```
   1 F= -.98337013E+03 E0= -.98337013E+03  d E =-.174131E-18
```

There the difference is −983.3701 − (−996.6593) = 13.289 eV. The error bar is √(0.013² + 0.135² + 0.001²), which is rounded to 0.14 eV.

Against the pure elements, with E_F = 0, E_f = 13.276 + (0.168) − (−10.538) + (−22.691) + (−1)(0.554) = 0.74 ± 0.14 eV. It becomes 0.74 − (−0.02) + (−0.05) = 0.70 eV when fixed by the rival phases.

##### Charge −1, another start, from Pd2

VASP printed this energy after each step of the relaxation, in eV, and then these last iterations.

```
   1 F= -.98268057E+03 E0= -.98268027E+03  d E =-.605952E-03
   1 F= -.98284655E+03 E0= -.98284655E+03  d E =-.982847E+03
   2 F= -.98289187E+03 E0= -.98289187E+03  d E =-.982892E+03
   3 F= -.98289082E+03 E0= -.98289078E+03  d E =-.982891E+03
   4 F= -.98293229E+03 E0= -.98293229E+03  d E =-.982932E+03
   5 F= -.98295998E+03 E0= -.98295998E+03  d E =-.982960E+03
   6 F= -.98281977E+03 E0= -.98281977E+03  d E =-.982820E+03
   7 F= -.98295471E+03 E0= -.98295470E+03  d E =-.982955E+03
   8 F= -.98296751E+03 E0= -.98296751E+03  d E =-.982968E+03
   9 F= -.98297483E+03 E0= -.98297483E+03  d E =-.982975E+03
  10 F= -.98297978E+03 E0= -.98297978E+03  d E =-.982980E+03
  11 F= -.98298168E+03 E0= -.98298168E+03  d E =-.982982E+03
  12 F= -.98298436E+03 E0= -.98298436E+03  d E =-.982984E+03
  13 F= -.98298677E+03 E0= -.98298677E+03  d E =-.982987E+03
  14 F= -.98299063E+03 E0= -.98299063E+03  d E =-.982991E+03
  15 F= -.98295988E+03 E0= -.98295988E+03  d E =-.982960E+03
  16 F= -.98299626E+03 E0= -.98299626E+03  d E =-.982996E+03
  17 F= -.98300152E+03 E0= -.98300152E+03  d E =-.983002E+03
  18 F= -.98300523E+03 E0= -.98300523E+03  d E =-.983005E+03
  19 F= -.98300721E+03 E0= -.98300721E+03  d E =-.983007E+03
  20 F= -.98300469E+03 E0= -.98300469E+03  d E =-.983005E+03
  21 F= -.98301134E+03 E0= -.98301134E+03  d E =-.983011E+03
  22 F= -.98301227E+03 E0= -.98301227E+03  d E =-.983012E+03
  23 F= -.98301522E+03 E0= -.98301522E+03  d E =-.983015E+03
  24 F= -.98301760E+03 E0= -.98301760E+03  d E =-.983018E+03
  25 F= -.98301845E+03 E0= -.98301845E+03  d E =-.983018E+03
   1 F= -.98301953E+03 E0= -.98301953E+03  d E =-.655065E-13

       N       E                     dE             d eps       ncg     rms          rms(c)
...
DAV:   5    -0.983020013535E+03    0.13483E-01   -0.47542E-01   816   0.557E+00    0.663E-01
DAV:   6    -0.983021834643E+03   -0.18211E-02   -0.40224E-02   752   0.101E+00    0.469E-01
DAV:   7    -0.983019362070E+03    0.24726E-02   -0.20068E-02   688   0.154E+00    0.217E-01
DAV:   8    -0.983019707327E+03   -0.34526E-03   -0.87547E-03   728   0.647E-01    0.181E-01
DAV:   9    -0.983019501635E+03    0.20569E-03   -0.32368E-03   616   0.407E-01    0.692E-02
DAV:  10    -0.983019527384E+03   -0.25749E-04   -0.49165E-04   392   0.151E-01
   1 F= -.98301953E+03 E0= -.98301953E+03  d E =-.655065E-13

  free  energy   TOTEN  =      -983.01952738 eV
  energy  without entropy=     -983.01952738  energy(sigma->0) =     -983.01952738
```

At this charge every ion could keep its nominal one. It started from the perfect crystal's positions, slightly shaken. In 27 steps F fell by 0.34 eV, E0 ended at −983.0195 eV, and the largest force ended at 0.036 eV/Å. Its electrons are even in number, and this run had no unpaired spins. The relaxation and the second sampling of k took 53 min of wall time on 16 CPU cores.

Its atoms are Na 1 to 9, Ca 10, Cu 11 to 20, Br 21 to 56, Pd 57 and Hg 58 to 63. These are the relaxed atoms nearest to the defect, and any others that moved far.

| Atom | From the defect (Å) | Offset x, y, z (Å) | Moved (Å) |
|---|---|---|---|
| Cu20 (the defect's) | 0.00 | 0.00 0.00 0.00 | 0.38 |
| Br23 | 2.43 | −0.80 1.15 −1.98 | 0.06 |
| Br52 | 2.43 | 0.28 −1.66 1.76 | 0.15 |
| Br30 | 2.56 | 2.45 0.75 0.04 | 0.42 |
| Cu16 | 2.62 | −1.30 −1.21 −1.93 | 0.79 |
| Br56 | 2.87 | −1.16 1.86 1.86 | 0.28 |
| Br33 | 3.29 | −2.99 −1.35 −0.20 | 0.45 |
| Na4 | 3.68 | 1.65 2.58 −2.03 | 0.04 |
| Br31 | 3.69 | 0.51 −2.76 −2.40 | 0.14 |
| Na1 | 3.72 | 1.62 2.61 2.09 | 0.07 |
| Na2 | 3.82 | 2.97 −1.19 −2.09 | 0.12 |
| Pd57 | 3.87 | −1.65 3.50 −0.01 | 0.09 |
| Na6 | 3.94 | 3.11 −1.20 2.11 | 0.09 |
| Na3 | 4.22 | −2.25 −2.97 1.98 | 0.05 |
| Hg62 | 6.29 | −4.94 −0.20 −3.89 | 0.36 |

VASP's levels round the last filled one were these, in eV.

```
 k-point     1 :       0.2300   -0.2300   -0.3330
  band No.  band energies     occupation
    254       1.1620      2.00000
    255       1.2194      2.00000
    256       1.2400      2.00000
    257       1.3293      2.00000
    258       1.3588      2.00000
    259       1.6802      2.00000
    260       1.9119      0.00000
    261       2.2058      0.00000
    262       2.3853      0.00000
    263       2.7927      0.00000
    264       2.9417      0.00000
    265       3.1007      0.00000
```

The mean potential at the atoms differs from the perfect cell's so that +0.025 eV is added to each, and the perfect cell's highest filled level, 1.404 eV, is taken away. The shares are from VASP's projections on the atoms.

| Band | Level (eV) | Filling | Atoms spanned | Largest shares |
|---|---|---|---|---|
| 259 | 0.30 | 1.00 | 2.7 | Cu20 58%, Cu16 17%, Br23 5% |
| 260 | 0.53 | 0.00 | 3.8 | Pd57 48%, Br22 9%, Br56 8% |

VASP's potentials at the atoms were these, in eV.

```
       1 -52.3775       2 -52.4710       3 -52.2199       4 -52.2371       5 -52.3800
       6 -52.4741       7 -52.4352       8 -52.4190       9 -52.5358      10 -52.0414
      11 -73.6019      12 -73.7290      13 -73.7605      14 -73.8247      15 -73.5765
      16 -73.4426      17 -74.4851      18 -74.4814      19 -73.4593      20 -73.2977
      21 -69.1675      22 -68.8777      23 -68.5178      24 -69.0999      25 -69.5445
      26 -69.0481      27 -69.0458      28 -68.9338      29 -69.3220      30 -68.3961
      31 -69.0888      32 -69.1821      33 -68.4906      34 -69.1607      35 -69.0640
      36 -69.1833      37 -69.5091      38 -68.8442      39 -69.2894      40 -69.4995
      41 -68.7603      42 -69.4367      43 -69.0111      44 -69.5482      45 -68.8503
      46 -69.1729      47 -69.0052      48 -68.9615      49 -68.6033      50 -68.7916
      51 -68.9774      52 -68.7029      53 -68.6811      54 -69.2854      55 -69.3185
      56 -69.1961      57 -83.7736      58 -47.3518      59 -47.1496      60 -47.5492
      61 -47.4800      62 -47.3284      63 -47.3317
```

The point-charge model gives +0.177 eV for the images. Beyond 5.95 Å the 36 far atoms' potentials differ from the model's by +0.048 V, with a scatter of 0.055 V. So E_corr = 0.177 − (−1)(0.048) = +0.226 eV.

E_defect − E_perfect = −983.0195 − (−996.5568) = 13.537 eV.

With the second sampling of k the same atoms gave this.

```
   1 F= -.98310904E+03 E0= -.98310904E+03  d E =-.340509E-13
```

There the difference is −983.1090 − (−996.6593) = 13.550 eV. The error bar is √(0.013² + 0.055² + 0.001²), which is rounded to 0.06 eV.

Against the pure elements, with E_F = 0, E_f = 13.537 + (0.226) − (−10.538) + (−22.691) + (−1)(0.554) = 1.06 ± 0.06 eV. It becomes 1.06 − (−0.02) + (−0.05) = 1.02 eV when fixed by the rival phases. The first start shown for this charge has a formation energy lower by 0.319 eV, and that one counts.

Another start, from the atoms of charge 0, ended at nearly the same energy, in 33 min of wall time on 16 CPU cores.

```
1 F= -.98301849E+03 E0= -.98301849E+03  d E =-.114193E-13
```

##### Its transition levels

Its lowest states cross where E_F = (0.74 − (−0.11))/1 = 0.84 eV, from 0 to −1.

#### The Hg vacancy, on site Hg6

##### Charge 0

VASP printed this energy after each step of the relaxation, in eV, and then these last iterations.

```
   1 F= -.94607068E+03 E0= -.94606927E+03  d E =-.282248E-02  mag=     2.0000
   1 F= -.94675705E+03 E0= -.94675548E+03  d E =-.946757E+03  mag=     2.0000
   2 F= -.94676914E+03 E0= -.94676792E+03  d E =-.946769E+03  mag=     2.0000
   3 F= -.94682724E+03 E0= -.94682597E+03  d E =-.946827E+03  mag=     2.0000
   4 F= -.94666292E+03 E0= -.94666189E+03  d E =-.946663E+03  mag=     2.0000
   5 F= -.94684768E+03 E0= -.94684633E+03  d E =-.946848E+03  mag=     2.0000
   6 F= -.94685990E+03 E0= -.94685823E+03  d E =-.946860E+03  mag=     2.0000
   7 F= -.94687143E+03 E0= -.94686992E+03  d E =-.946871E+03  mag=     2.0000
   8 F= -.94660699E+03 E0= -.94660532E+03  d E =-.946607E+03  mag=     2.0000
   9 F= -.94687762E+03 E0= -.94687601E+03  d E =-.946878E+03  mag=     2.0000
  10 F= -.94686950E+03 E0= -.94686804E+03  d E =-.946869E+03  mag=     2.0000
  11 F= -.94692192E+03 E0= -.94692072E+03  d E =-.946922E+03  mag=     2.0000
  12 F= -.94672515E+03 E0= -.94672400E+03  d E =-.946725E+03  mag=     2.0000
  13 F= -.94692108E+03 E0= -.94691983E+03  d E =-.946921E+03  mag=     2.0000
  14 F= -.94693972E+03 E0= -.94693845E+03  d E =-.946940E+03  mag=     2.0000
  15 F= -.94679218E+03 E0= -.94679102E+03  d E =-.946792E+03  mag=     2.0000
  16 F= -.94658350E+03 E0= -.94658293E+03  d E =-.946583E+03  mag=     2.0000
  17 F= -.94662119E+03 E0= -.94662083E+03  d E =-.946621E+03  mag=     2.0000
  18 F= -.94650887E+03 E0= -.94650841E+03  d E =-.946509E+03  mag=     2.0000
  19 F= -.94676917E+03 E0= -.94676870E+03  d E =-.946769E+03  mag=     2.0000
  20 F= -.94683855E+03 E0= -.94683811E+03  d E =-.946839E+03  mag=     2.0000
  21 F= -.94680111E+03 E0= -.94680071E+03  d E =-.946801E+03  mag=     2.0000
   1 F= -.94680433E+03 E0= -.94680391E+03  d E =-.829444E-03  mag=     2.0000
   1 F= -.94694314E+03 E0= -.94694168E+03  d E =-.291903E-02  mag=     2.0000

       N       E                     dE             d eps       ncg     rms          rms(c)
DAV:   1    -0.946943225202E+03   -0.94694E+03   -0.38972E-03   640   0.186E-01    0.296E-01
DAV:   2    -0.946943177444E+03    0.47758E-04   -0.40891E-04   608   0.113E-01    0.244E-01
DAV:   3    -0.946943144185E+03    0.33259E-04   -0.25430E-04   560   0.415E-02
   1 F= -.94694314E+03 E0= -.94694168E+03  d E =-.291903E-02  mag=     2.0000

  free  energy   TOTEN  =      -946.94314418 eV
  energy  without entropy=     -946.94022515  energy(sigma->0) =     -946.94168467
```

It started from PET-MAD's structure, with the bonds round one or two ions bent to hold the extra charge, slightly shaken. In 24 steps F fell by 0.87 eV, E0 ended at −946.9417 eV, and the largest force ended at 0.351 eV/Å. The cell's moment is 2.00 μB. The relaxation and the second sampling of k took 60 min of wall time on 16 CPU cores.

Its atoms are Na 1 to 9, Ca 10, Cu 11 to 19, Br 20 to 55, Pd 56 to 57 and Hg 58 to 62. These are the relaxed atoms nearest to the defect, and any others that moved far or hold much spin, with the moments that VASP found in their spheres.

| Atom | From the defect (Å) | Offset x, y, z (Å) | Moved (Å) | Moment (μB) |
|---|---|---|---|---|
| Br53 | 2.57 | 2.35 0.97 0.35 | 0.17 | 0.04 |
| Br46 | 2.59 | −0.67 1.34 −2.10 | 0.55 | 0.00 |
| Br54 | 2.65 | 0.81 −1.89 −1.67 | 0.16 | 0.03 |
| Cu18 | 2.84 | −1.44 −0.60 2.38 | 0.15 | 0.24 |
| Br20 | 2.87 | −2.59 −1.17 0.40 | 0.08 | 0.03 |
| Br43 | 2.97 | −0.72 1.73 2.30 | 0.26 | 0.05 |
| Br39 | 3.52 | 0.64 −1.87 2.92 | 0.07 | 0.04 |
| Na1 | 3.81 | −3.41 0.69 −1.55 | 0.18 | 0.00 |
| Na6 | 3.85 | −1.86 −2.91 −1.69 | 0.20 | 0.00 |
| Hg58 | 4.05 | −1.30 3.61 −1.30 | 1.26 | 0.00 |
| Cu14 | 4.07 | 0.37 0.32 4.05 | 0.39 | 0.18 |
| Na7 | 4.11 | 3.35 −0.92 2.19 | 0.23 | 0.00 |
| Cu19 | 4.15 | 1.41 −3.88 −0.41 | 0.23 | 0.18 |
| Na9 | 4.29 | 2.13 2.93 2.30 | 0.22 | 0.00 |
| Cu13 | 4.46 | 3.91 1.83 −1.14 | 0.18 | 0.21 |
| Br24 | 4.74 | −3.69 2.95 0.34 | 0.46 | 0.02 |
| Cu17 | 4.88 | −2.66 3.20 2.54 | 0.28 | 0.14 |
| Cu15 | 5.03 | 0.07 −4.27 2.66 | 0.16 | 0.15 |
| Cu11 | 7.11 | −5.56 4.42 0.33 | 0.24 | 0.13 |

VASP's levels round the last filled one were these, in eV.

```
 spin component 1
 k-point     1 :       0.2300   -0.2300   -0.3330
  band No.  band energies     occupation
    248       0.6455      1.00000
    249       0.6582      1.00000
    250       0.6898      1.00000
    251       0.7572      1.00000
    252       0.7964      1.00000
    253       0.8194      1.00000
    254       1.6382      0.00000
    255       1.7254      0.00000
    256       2.5619      0.00000
    257       2.8959      0.00000
    258       2.9793      0.00000
    259       3.1025      0.00000
 spin component 2
 k-point     1 :       0.2300   -0.2300   -0.3330
  band No.  band energies     occupation
    246       0.7609      1.00000
    247       0.7742      1.00000
    248       0.8155      1.00000
    249       0.8759      1.00000
    250       0.9563      1.00000
    251       1.0516      0.94996
    252       1.0982      0.05004
    253       1.1978      0.00000
    254       1.6630      0.00000
    255       1.7556      0.00000
    256       2.5679      0.00000
    257       2.9044      0.00000
```

The mean potential at the atoms differs from the perfect cell's so that +0.165 eV is added to each, and the perfect cell's highest filled level, 1.404 eV, is taken away. The shares are from VASP's projections on the atoms.

| Spin | Band | Level (eV) | Filling | Atoms spanned | Largest shares |
|---|---|---|---|---|---|
| up | 253 | −0.42 | 1.00 | 15.3 | Cu11 13%, Cu12 10%, Cu19 9% |
| up | 254 | 0.40 | 0.00 | 5.2 | Pd57 38%, Pd56 16%, Br22 7% |
| down | 251 | −0.19 | 0.95 | 8.6 | Cu19 29%, Cu18 9%, Cu12 8% |
| down | 252 | −0.14 | 0.05 | 13.3 | Cu13 14%, Cu18 13%, Cu17 11% |

The orbital that holds the hole, or part of it, spans 13.3 atoms and lies near the valence band's edge, so the hole has gone to the band. From this start the defect doesn't localise that carrier, so this isn't counted as a charge state of its own. The carrier is taken as free, which leaves out any weaker binding.

##### Charge −1

VASP printed this energy after each step of the relaxation, in eV, and then these last iterations.

```
   1 F= -.94518052E+03 E0= -.94517671E+03  d E =-.762550E-02  mag=     0.6191
   1 F= -.94564977E+03 E0= -.94564958E+03  d E =-.378349E-03  mag=    -1.0028
   1 F= -.94575882E+03 E0= -.94575873E+03  d E =-.163457E-03  mag=    -0.9992
   1 F= -.94579347E+03 E0= -.94579341E+03  d E =-.113971E-03  mag=    -1.0000
   1 F= -.94580860E+03 E0= -.94580855E+03  d E =-.103020E-03  mag=    -1.0000
   1 F= -.94581502E+03 E0= -.94581497E+03  d E =-.850623E-04  mag=    -1.0000
   1 F= -.94581767E+03 E0= -.94581763E+03  d E =-.761918E-04  mag=    -1.0000

       N       E                     dE             d eps       ncg     rms          rms(c)
...
DAV:  11    -0.945816275784E+03    0.20003E-02   -0.29114E-02  1440   0.113E+00    0.478E-01
DAV:  12    -0.945817738906E+03   -0.14631E-02   -0.62989E-03  1352   0.511E-01    0.507E-01
DAV:  13    -0.945817332724E+03    0.40618E-03   -0.44688E-03  1152   0.384E-01    0.125E-01
DAV:  14    -0.945817766492E+03   -0.43377E-03   -0.28432E-03   896   0.271E-01    0.284E-01
DAV:  15    -0.945817609041E+03    0.15745E-03   -0.27322E-03   840   0.302E-01    0.115E-01
DAV:  16    -0.945817672547E+03   -0.63506E-04   -0.57911E-04   608   0.156E-01
   1 F= -.94581767E+03 E0= -.94581763E+03  d E =-.761918E-04  mag=    -1.0000

  free  energy   TOTEN  =      -945.81767255 eV
  energy  without entropy=     -945.81759636  energy(sigma->0) =     -945.81763445
```

It started from the perfect crystal's positions, with the bonds round one or two ions bent to hold the extra charge, slightly shaken. In 7 steps F fell by 0.64 eV, E0 ended at −945.8176 eV, and the largest force ended at 0.027 eV/Å. The cell's moment is −1.00 μB. The relaxation and the second sampling of k took 78 min of wall time on 16 CPU cores.

Its atoms are Na 1 to 9, Ca 10, Cu 11 to 19, Br 20 to 55, Pd 56 to 57 and Hg 58 to 62. These are the relaxed atoms nearest to the defect, and any others that moved far or hold much spin, with the moments that VASP found in their spheres.

| Atom | From the defect (Å) | Offset x, y, z (Å) | Moved (Å) | Moment (μB) |
|---|---|---|---|---|
| Br53 | 2.57 | 2.34 0.98 0.38 | 0.17 | −0.02 |
| Br54 | 2.63 | 0.82 −1.88 −1.65 | 0.17 | −0.02 |
| Br20 | 2.78 | −2.55 −1.04 0.39 | 0.05 | −0.01 |
| Br46 | 2.80 | −0.74 1.73 −2.07 | 0.24 | 0.00 |
| Cu18 | 2.84 | −1.40 −0.54 2.41 | 0.13 | −0.12 |
| Br43 | 3.11 | −0.70 1.81 2.43 | 0.12 | −0.01 |
| Br39 | 3.52 | 0.65 −1.89 2.89 | 0.07 | −0.02 |
| Hg58 | 3.75 | −1.36 3.49 −0.27 | 0.49 | 0.00 |
| Na6 | 3.79 | −1.87 −2.88 −1.61 | 0.21 | 0.00 |
| Na1 | 3.80 | −3.35 0.76 −1.61 | 0.15 | 0.00 |
| Na7 | 4.10 | 3.33 −0.92 2.21 | 0.23 | 0.00 |
| Cu14 | 4.21 | 0.38 0.15 4.19 | 0.19 | −0.10 |
| Cu19 | 4.23 | 1.41 −3.95 −0.58 | 0.16 | −0.15 |
| Na9 | 4.27 | 2.06 2.89 2.39 | 0.13 | 0.00 |
| Cu13 | 4.42 | 3.86 1.77 −1.21 | 0.13 | −0.14 |

VASP's levels round the last filled one were these, in eV.

```
 spin component 1
 k-point     1 :       0.2300   -0.2300   -0.3330
  band No.  band energies     occupation
    247       0.8489      1.00000
    248       0.8873      1.00000
    249       0.9447      1.00000
    250       0.9960      1.00000
    251       1.1317      1.00000
    252       1.1654      0.99922
    253       1.2548      0.00078
    254       1.6878      0.00000
    255       1.8241      0.00000
    256       2.4047      0.00000
    257       2.6668      0.00000
    258       2.9092      0.00000
 spin component 2
 k-point     1 :       0.2300   -0.2300   -0.3330
  band No.  band energies     occupation
    248       0.8087      1.00000
    249       0.8410      1.00000
    250       0.8780      1.00000
    251       0.8966      1.00000
    252       0.9448      1.00000
    253       0.9870      1.00000
    254       1.6852      0.00000
    255       1.8137      0.00000
    256       2.3983      0.00000
    257       2.6622      0.00000
    258       2.9071      0.00000
    259       2.9380      0.00000
```

The mean potential at the atoms differs from the perfect cell's so that +0.128 eV is added to each, and the perfect cell's highest filled level, 1.404 eV, is taken away. The shares are from VASP's projections on the atoms.

| Spin | Band | Level (eV) | Filling | Atoms spanned | Largest shares |
|---|---|---|---|---|---|
| up | 252 | −0.11 | 1.00 | 7.9 | Cu18 25%, Cu14 16%, Cu19 15% |
| up | 253 | −0.02 | 0.00 | 10.9 | Cu19 16%, Cu13 14%, Cu18 12% |
| up | 254 | 0.41 | 0.00 | 3.8 | Pd57 48%, Br32 9%, Br22 9% |
| down | 253 | −0.29 | 1.00 | 8.1 | Cu16 27%, Cu13 16%, Pd57 8% |
| down | 254 | 0.41 | 0.00 | 3.9 | Pd57 47%, Br22 9%, Br32 9% |

The orbital that holds the hole, or part of it, spans 10.9 atoms and lies near the valence band's edge, so the hole has gone to the band. From this start the defect doesn't localise that carrier, so this isn't counted as a charge state of its own. The carrier is taken as free, which leaves out any weaker binding.

##### Charge −2

VASP printed this energy after each step of the relaxation, in eV, and then these last iterations.

```
   1 F= -.94402386E+03 E0= -.94402386E+03  d E =-.982814E-12
   1 F= -.94433424E+03 E0= -.94433424E+03  d E =-.944334E+03
   2 F= -.94444110E+03 E0= -.94444110E+03  d E =-.944441E+03
   3 F= -.94445451E+03 E0= -.94445451E+03  d E =-.944455E+03
   4 F= -.94447651E+03 E0= -.94447651E+03  d E =-.944477E+03
   5 F= -.94448257E+03 E0= -.94448257E+03  d E =-.944483E+03
   6 F= -.94448633E+03 E0= -.94448633E+03  d E =-.944486E+03
   7 F= -.94448951E+03 E0= -.94448951E+03  d E =-.944490E+03
   8 F= -.94449186E+03 E0= -.94449186E+03  d E =-.944492E+03
   9 F= -.94449226E+03 E0= -.94449226E+03  d E =-.944492E+03
  10 F= -.94449522E+03 E0= -.94449522E+03  d E =-.944495E+03
  11 F= -.94449580E+03 E0= -.94449580E+03  d E =-.944496E+03
   1 F= -.94449632E+03 E0= -.94449632E+03  d E =-.241700E-19

       N       E                     dE             d eps       ncg     rms          rms(c)
...
DAV:   3    -0.944496457840E+03    0.29086E-01   -0.12602E-01   728   0.243E+00    0.766E-01
DAV:   4    -0.944497716804E+03   -0.12590E-02   -0.89091E-02   832   0.292E+00    0.514E-01
DAV:   5    -0.944496639491E+03    0.10773E-02   -0.26272E-02   776   0.172E+00    0.267E-01
DAV:   6    -0.944496622926E+03    0.16565E-04   -0.56363E-03   648   0.717E-01    0.207E-01
DAV:   7    -0.944496309622E+03    0.31330E-03   -0.24635E-03   624   0.447E-01    0.745E-02
DAV:   8    -0.944496318707E+03   -0.90843E-05   -0.69907E-04   464   0.197E-01
   1 F= -.94449632E+03 E0= -.94449632E+03  d E =-.241700E-19

  free  energy   TOTEN  =      -944.49631871 eV
  energy  without entropy=     -944.49631871  energy(sigma->0) =     -944.49631871
```

At this charge every ion could keep its nominal one. It started from the perfect crystal's positions, slightly shaken. In 13 steps F fell by 0.47 eV, E0 ended at −944.4963 eV, and the largest force ended at 0.028 eV/Å. Its electrons are even in number, and this run had no unpaired spins. The relaxation and the second sampling of k took 40 min of wall time on 16 CPU cores.

Its atoms are Na 1 to 9, Ca 10, Cu 11 to 19, Br 20 to 55, Pd 56 to 57 and Hg 58 to 62. These are the relaxed atoms nearest to the defect, and any others that moved far.

| Atom | From the defect (Å) | Offset x, y, z (Å) | Moved (Å) |
|---|---|---|---|
| Br53 | 2.51 | 2.30 0.94 0.38 | 0.20 |
| Br54 | 2.73 | 0.84 −1.92 −1.76 | 0.08 |
| Br20 | 2.76 | −2.54 −1.01 0.38 | 0.08 |
| Br46 | 2.80 | −0.74 1.74 −2.07 | 0.24 |
| Cu18 | 2.84 | −1.38 −0.57 2.42 | 0.11 |
| Br43 | 3.17 | −0.70 1.82 2.49 | 0.07 |
| Br39 | 3.56 | 0.66 −1.90 2.94 | 0.04 |
| Hg58 | 3.69 | −1.32 3.44 −0.21 | 0.52 |
| Na6 | 3.78 | −1.86 −2.89 −1.56 | 0.21 |
| Na1 | 3.81 | −3.36 0.78 −1.62 | 0.14 |
| Na7 | 4.07 | 3.28 −0.93 2.22 | 0.23 |
| Na9 | 4.25 | 2.07 2.84 2.39 | 0.13 |
| Cu19 | 4.27 | 1.43 −3.97 −0.65 | 0.18 |
| Cu14 | 4.28 | 0.34 0.13 4.26 | 0.13 |

VASP's levels round the last filled one were these, in eV.

```
 k-point     1 :       0.2300   -0.2300   -0.3330
  band No.  band energies     occupation
    248       1.1260      2.00000
    249       1.1916      2.00000
    250       1.2426      2.00000
    251       1.2783      2.00000
    252       1.3597      2.00000
    253       1.4037      2.00000
    254       1.6734      0.00000
    255       1.8682      0.00000
    256       2.3514      0.00000
    257       2.6252      0.00000
    258       2.8417      0.00000
    259       2.9133      0.00000
```

The mean potential at the atoms differs from the perfect cell's so that +0.081 eV is added to each, and the perfect cell's highest filled level, 1.404 eV, is taken away. The shares are from VASP's projections on the atoms.

| Band | Level (eV) | Filling | Atoms spanned | Largest shares |
|---|---|---|---|---|
| 253 | 0.08 | 1.00 | 4.5 | Cu19 44%, Cu15 9%, Cu18 7% |
| 254 | 0.35 | 0.00 | 3.6 | Pd57 49%, Br32 9%, Br22 9% |

VASP's potentials at the atoms were these, in eV.

```
       1 -52.2675       2 -52.8001       3 -52.4590       4 -52.6525       5 -52.6757
       6 -52.5056       7 -52.2821       8 -52.6671       9 -52.4269      10 -52.1219
      11 -73.7393      12 -73.9844      13 -73.5208      14 -73.8745      15 -73.5330
      16 -73.8859      17 -74.3907      18 -73.4679      19 -73.3576      20 -67.9405
      21 -69.0533      22 -69.4849      23 -69.3010      24 -69.3676      25 -69.3233
      26 -69.2929      27 -69.1295      28 -69.2468      29 -69.4193      30 -69.3628
      31 -69.4811      32 -69.6124      33 -69.2363      34 -69.3790      35 -69.1627
      36 -69.5321      37 -69.0062      38 -69.3587      39 -69.2360      40 -69.0532
      41 -69.3658      42 -68.9818      43 -69.3106      44 -68.9340      45 -69.0748
      46 -68.3788      47 -69.1424      48 -68.7932      49 -68.7316      50 -68.7434
      51 -69.3060      52 -68.8299      53 -68.0216      54 -68.6391      55 -69.2325
      56 -83.9477      57 -84.1761      58 -47.1651      59 -47.4575      60 -47.6800
      61 -47.5721      62 -47.5777
```

The point-charge model gives +0.710 eV for the images. Beyond 5.95 Å the 34 far atoms' potentials differ from the model's by +0.111 V, with a scatter of 0.070 V. So E_corr = 0.710 − (−2)(0.111) = +0.932 eV.

E_defect − E_perfect = −944.4963 − (−996.5568) = 52.060 eV.

With the second sampling of k the same atoms gave this.

```
   1 F= -.94459599E+03 E0= -.94459599E+03  d E =-.175742E-22
```

There the difference is −944.5960 − (−996.6593) = 52.063 eV. The error bar is √(0.003² + 0.140² + 0.001²), which is rounded to 0.14 eV.

Against the pure elements, with E_F = 0, E_f = 52.060 + (0.932) + (−49.055) + (−2)(0.554) = 2.83 ± 0.14 eV. It becomes 2.83 + (−0.40) = 2.43 eV when fixed by the rival phases.

##### Its transition levels

Only charge −2 counts as a state of its own, so no level is found.

#### The Hg interstitial, from void 3

##### Charge +2, from void 1

VASP printed this energy after each step of the relaxation, in eV, and then these last iterations.

```
   1 F= -.10476090E+04 E0= -.10476047E+04  d E =-.852142E-02
   1 F= -.10478867E+04 E0= -.10478864E+04  d E =-.104789E+04
   2 F= -.10479875E+04 E0= -.10479875E+04  d E =-.104799E+04
   3 F= -.10480301E+04 E0= -.10480301E+04  d E =-.104803E+04
   4 F= -.10480496E+04 E0= -.10480496E+04  d E =-.104805E+04
   5 F= -.10480619E+04 E0= -.10480619E+04  d E =-.104806E+04
   6 F= -.10480675E+04 E0= -.10480675E+04  d E =-.104807E+04
   7 F= -.10480703E+04 E0= -.10480703E+04  d E =-.104807E+04
   1 F= -.10480722E+04 E0= -.10480722E+04  d E =-.149659E-25
   1 F= -.10480712E+04 E0= -.10480712E+04  d E =-.379575E-34
   1 F= -.10480760E+04 E0= -.10480760E+04  d E =-.146345E-29

       N       E                     dE             d eps       ncg     rms          rms(c)
...
DAV:   5    -0.104807935906E+04    0.68274E-02   -0.20397E-01   856   0.380E+00    0.646E-01
DAV:   6    -0.104807770993E+04    0.16491E-02   -0.54088E-02   784   0.225E+00    0.439E-01
DAV:   7    -0.104807618005E+04    0.15299E-02   -0.12149E-02   792   0.907E-01    0.196E-01
DAV:   8    -0.104807607267E+04    0.10739E-03   -0.59890E-03   696   0.734E-01    0.108E-01
DAV:   9    -0.104807595788E+04    0.11479E-03   -0.14545E-03   480   0.390E-01    0.568E-02
DAV:  10    -0.104807595135E+04    0.65287E-05   -0.38997E-04   384   0.133E-01
   1 F= -.10480760E+04 E0= -.10480760E+04  d E =-.146345E-29

  free  energy   TOTEN  =     -1048.07595135 eV
  energy  without entropy=    -1048.07595135  energy(sigma->0) =    -1048.07595135
```

At this charge every ion could keep its nominal one. It started from PET-OMat's structure, slightly shaken. In 11 steps F fell by 0.47 eV, E0 ended at −1048.0759 eV, and the largest force ended at 0.038 eV/Å. Its electrons are even in number, and this run had no unpaired spins. The relaxation and the second sampling of k took 32 min of wall time on 16 CPU cores.

Its atoms are Na 1 to 9, Ca 10, Cu 11 to 19, Br 20 to 55, Pd 56 to 57 and Hg 58 to 64. These are the relaxed atoms nearest to the defect, and any others that moved far.

| Atom | From the defect (Å) | Offset x, y, z (Å) | Moved (Å) |
|---|---|---|---|
| Hg64 (the defect's) | 0.00 | 0.00 0.00 0.00 |  |
| Br27 | 2.81 | −0.70 2.01 −1.84 | 0.19 |
| Br50 | 2.82 | −0.94 1.80 1.96 | 0.17 |
| Br23 | 2.84 | 0.69 −2.06 −1.82 | 0.02 |
| Br46 | 2.84 | 0.57 −1.93 2.01 | 0.05 |
| Br40 | 2.87 | 2.72 0.86 0.26 | 0.08 |
| Br21 | 3.17 | −2.94 −1.18 0.07 | 0.08 |
| Na8 | 3.96 | 3.34 −0.89 −1.92 | 0.11 |
| Na3 | 3.99 | 1.75 2.90 2.11 | 0.04 |
| Hg58 | 3.99 | −0.10 0.00 3.99 | 0.30 |
| Na5 | 4.02 | −3.36 0.87 −2.04 | 0.13 |
| Na4 | 4.21 | −2.10 −3.00 −2.09 | 0.07 |
| Na1 | 4.27 | −2.12 −2.98 2.20 | 0.05 |
| Hg61 | 4.69 | −0.30 1.73 −4.35 | 0.12 |

VASP's levels round the last filled one were these, in eV.

```
 k-point     1 :       0.2300   -0.2300   -0.3330
  band No.  band energies     occupation
    258       1.0931      2.00000
    259       1.1596      2.00000
    260       1.1735      2.00000
    261       1.2372      2.00000
    262       1.3020      2.00000
    263       1.4085      2.00000
    264       1.7464      0.00000
    265       2.1070      0.00000
    266       2.1663      0.00000
    267       2.5314      0.00000
    268       2.6783      0.00000
    269       2.8694      0.00000
```

The mean potential at the atoms differs from the perfect cell's so that −0.080 eV is added to each, and the perfect cell's highest filled level, 1.404 eV, is taken away. The shares are from VASP's projections on the atoms.

| Band | Level (eV) | Filling | Atoms spanned | Largest shares |
|---|---|---|---|---|
| 263 | −0.08 | 1.00 | 8 | Cu16 28%, Cu14 13%, Cu13 10% |
| 264 | 0.26 | 0.00 | 13.5 | Hg64 17%, Pd56 15%, Cu19 8% |

VASP's potentials at the atoms were these, in eV.

```
       1 -52.1426       2 -52.1794       3 -52.0802       4 -52.0571       5 -52.0834
       6 -52.2557       7 -52.0287       8 -52.1956       9 -52.1245      10 -51.7844
      11 -73.6425      12 -73.7380      13 -73.6618      14 -73.6378      15 -73.5941
      16 -73.4595      17 -74.1798      18 -74.1336      19 -73.9323      20 -69.1278
      21 -68.8600      22 -68.9317      23 -69.2965      24 -69.3869      25 -68.6660
      26 -68.9554      27 -69.3417      28 -69.3415      29 -68.9293      30 -69.0327
      31 -69.1210      32 -69.2283      33 -69.0545      34 -69.0424      35 -68.9702
      36 -69.3647      37 -68.8866      38 -68.8849      39 -69.2335      40 -68.7470
      41 -69.0722      42 -68.6036      43 -69.2253      44 -68.5462      45 -69.0845
      46 -69.0298      47 -68.9782      48 -68.3325      49 -68.7019      50 -69.2139
      51 -68.9205      52 -68.3922      53 -69.1974      54 -69.0399      55 -68.8925
      56 -83.6312      57 -83.7488      58 -47.2282      59 -46.9249      60 -47.2155
      61 -47.1542      62 -47.1414      63 -47.2366      64 -47.1909
```

The point-charge model gives +0.710 eV for the images. Beyond 5.95 Å the 36 far atoms' potentials differ from the model's by +0.007 V, with a scatter of 0.125 V. So E_corr = 0.710 − (+2)(0.007) = +0.695 eV.

E_defect − E_perfect = −1048.0759 − (−996.5568) = −51.519 eV.

With the second sampling of k the same atoms gave this.

```
   1 F= -.10481596E+04 E0= -.10481596E+04  d E =-.297914E-29
```

There the difference is −1048.1596 − (−996.6593) = −51.500 eV. The error bar is √(0.019² + 0.250² + 0.002²), which is rounded to 0.25 eV.

Against the pure elements, with E_F = 0, E_f = −51.519 + (0.695) − (−49.055) + (+2)(0.554) = −0.66 ± 0.25 eV. It becomes −0.66 − (−0.40) = −0.26 eV when fixed by the rival phases.

##### Charge +2, another start

VASP printed this energy after each step of the relaxation, in eV, and then these last iterations.

```
   1 F= -.10475708E+04 E0= -.10475705E+04  d E =-.563114E-03
   1 F= -.10478021E+04 E0= -.10478021E+04  d E =-.104780E+04
   2 F= -.10478733E+04 E0= -.10478733E+04  d E =-.104787E+04
   3 F= -.10478845E+04 E0= -.10478845E+04  d E =-.104788E+04
   4 F= -.10478953E+04 E0= -.10478953E+04  d E =-.104790E+04
   5 F= -.10479053E+04 E0= -.10479053E+04  d E =-.104791E+04
   6 F= -.10479103E+04 E0= -.10479103E+04  d E =-.104791E+04
   7 F= -.10479091E+04 E0= -.10479091E+04  d E =-.104791E+04
   8 F= -.10479148E+04 E0= -.10479148E+04  d E =-.104791E+04
   9 F= -.10479178E+04 E0= -.10479178E+04  d E =-.104792E+04
  10 F= -.10478388E+04 E0= -.10478388E+04  d E =-.104784E+04
  11 F= -.10479183E+04 E0= -.10479183E+04  d E =-.104792E+04
  12 F= -.10479205E+04 E0= -.10479205E+04  d E =-.104792E+04
  13 F= -.10479176E+04 E0= -.10479176E+04  d E =-.104792E+04
  14 F= -.10479224E+04 E0= -.10479224E+04  d E =-.104792E+04
  15 F= -.10479166E+04 E0= -.10479166E+04  d E =-.104792E+04
  16 F= -.10479239E+04 E0= -.10479239E+04  d E =-.104792E+04
  17 F= -.10479131E+04 E0= -.10479131E+04  d E =-.104791E+04
  18 F= -.10479242E+04 E0= -.10479242E+04  d E =-.104792E+04
   1 F= -.10479242E+04 E0= -.10479242E+04  d E =-.272081E-09

       N       E                     dE             d eps       ncg     rms          rms(c)
DAV:   1    -0.104792428422E+04   -0.10479E+04   -0.38490E-04   344   0.286E-01    0.659E-02
DAV:   2    -0.104792431400E+04   -0.29784E-04   -0.13704E-03   360   0.531E-01    0.837E-02
DAV:   3    -0.104792420635E+04    0.10765E-03   -0.41251E-04   344   0.286E-01    0.923E-03
DAV:   4    -0.104792421029E+04   -0.39416E-05   -0.20167E-05   276   0.363E-02
   1 F= -.10479242E+04 E0= -.10479242E+04  d E =-.272081E-09

  free  energy   TOTEN  =     -1047.92421029 eV
  energy  without entropy=    -1047.92421029  energy(sigma->0) =    -1047.92421029
```

It started from PET-MAD's structure, slightly shaken. In 20 steps F fell by 0.35 eV, E0 ended at −1047.9242 eV, and the largest force ended at 0.046 eV/Å. Its electrons are even in number, and this run had no unpaired spins. The relaxation and the second sampling of k took 47 min of wall time on 16 CPU cores.

Its atoms are Na 1 to 9, Ca 10, Cu 11 to 19, Br 20 to 55, Pd 56 to 57 and Hg 58 to 64. These are the relaxed atoms nearest to the defect, and any others that moved far.

| Atom | From the defect (Å) | Offset x, y, z (Å) | Moved (Å) |
|---|---|---|---|
| Hg64 (the defect's) | 0.00 | 0.00 0.00 0.00 |  |
| Cu15 | 2.59 | −1.41 −0.22 −2.16 | 0.14 |
| Br26 | 2.75 | −0.64 1.91 1.88 | 0.14 |
| Br22 | 2.80 | 0.84 −2.26 1.43 | 0.28 |
| Br52 | 2.90 | 2.61 1.18 −0.49 | 0.21 |
| Br35 | 3.03 | 0.47 −1.87 −2.34 | 0.28 |
| Br33 | 3.04 | −2.92 −0.77 −0.36 | 0.09 |
| Br39 | 3.20 | −0.87 2.25 −2.10 | 0.04 |
| Pd56 | 3.73 | −0.16 0.29 3.72 | 0.04 |
| Na4 | 3.77 | 3.30 −0.74 1.65 | 0.19 |
| Na8 | 4.14 | −3.47 1.54 1.66 | 0.08 |
| Ca10 | 4.19 | 3.17 −0.78 −2.63 | 0.12 |
| Na5 | 4.22 | 2.02 3.26 1.75 | 0.16 |
| Br21 | 4.40 | 2.19 1.07 3.67 | 0.04 |
| Cu16 | 4.81 | 0.16 −4.66 1.16 | 0.42 |
| Hg62 | 5.41 | −4.06 −3.56 −0.31 | 0.33 |

VASP's levels round the last filled one were these, in eV.

```
 k-point     1 :       0.2300   -0.2300   -0.3330
  band No.  band energies     occupation
    258       1.1358      2.00000
    259       1.1826      2.00000
    260       1.2329      2.00000
    261       1.2726      2.00000
    262       1.3388      2.00000
    263       1.4027      2.00000
    264       1.5735      0.00000
    265       2.0150      0.00000
    266       2.1459      0.00000
    267       2.6421      0.00000
    268       2.8007      0.00000
    269       3.1025      0.00000
```

The mean potential at the atoms differs from the perfect cell's so that −0.064 eV is added to each, and the perfect cell's highest filled level, 1.404 eV, is taken away. The shares are from VASP's projections on the atoms.

| Band | Level (eV) | Filling | Atoms spanned | Largest shares |
|---|---|---|---|---|
| 263 | −0.06 | 1.00 | 2.2 | Cu19 67%, Cu11 6%, Br28 4% |
| 264 | 0.11 | 0.00 | 9.2 | Pd57 27%, Hg64 13%, Cu15 6% |

The defect, or an ion beside it, has taken one or more electrons from the host, each of which leaves a hole. The orbital that holds the hole, or part of it, spans 9.2 atoms and lies near the valence band's edge, so the hole has gone to the band. Another start for this charge left no carrier in a band, and that one counts as the defect's own state. Its cell's energy is 0.15 eV lower than this.

##### Charge +1

VASP printed this energy after each step of the relaxation, in eV, and then these last iterations.

```
   1 F= -.10461648E+04 E0= -.10461648E+04  d E =-.377552E-08  mag=     1.0028
   1 F= -.10463521E+04 E0= -.10463521E+04  d E =-.104635E+04  mag=     1.0000
   2 F= -.10463960E+04 E0= -.10463960E+04  d E =-.104640E+04  mag=     0.9999
   3 F= -.10464147E+04 E0= -.10464147E+04  d E =-.104641E+04  mag=     1.0000
   4 F= -.10464278E+04 E0= -.10464278E+04  d E =-.104643E+04  mag=     1.0000
   5 F= -.10464363E+04 E0= -.10464363E+04  d E =-.104644E+04  mag=     1.0000
   6 F= -.10464435E+04 E0= -.10464435E+04  d E =-.104644E+04  mag=     1.0001
   7 F= -.10464375E+04 E0= -.10464375E+04  d E =-.104644E+04  mag=     1.0000
   8 F= -.10464498E+04 E0= -.10464498E+04  d E =-.104645E+04  mag=     1.0000
   9 F= -.10464545E+04 E0= -.10464545E+04  d E =-.104645E+04  mag=     1.0000
  10 F= -.10464558E+04 E0= -.10464558E+04  d E =-.104646E+04  mag=     1.0000
  11 F= -.10464565E+04 E0= -.10464565E+04  d E =-.104646E+04  mag=     1.0000
   1 F= -.10464560E+04 E0= -.10464560E+04  d E =-.802472E-15  mag=     1.0000

       N       E                     dE             d eps       ncg     rms          rms(c)
...
DAV:   5    -0.104645787673E+04   -0.24399E-02   -0.12415E-01  1608   0.367E+00    0.653E-01
DAV:   6    -0.104645662377E+04    0.12530E-02   -0.40819E-02  1584   0.194E+00    0.322E-01
DAV:   7    -0.104645647834E+04    0.14543E-03   -0.12036E-02  1424   0.870E-01    0.231E-01
DAV:   8    -0.104645633723E+04    0.14111E-03   -0.41701E-03  1408   0.528E-01    0.172E-01
DAV:   9    -0.104645605061E+04    0.28662E-03   -0.21561E-03  1032   0.516E-01    0.623E-02
DAV:  10    -0.104645603753E+04    0.13081E-04   -0.63165E-04   784   0.201E-01
   1 F= -.10464560E+04 E0= -.10464560E+04  d E =-.802472E-15  mag=     1.0000

  free  energy   TOTEN  =     -1046.45603753 eV
  energy  without entropy=    -1046.45603753  energy(sigma->0) =    -1046.45603753
```

It started from PET-MAD's structure, with the bonds round one or two ions bent to hold the extra charge, slightly shaken. In 13 steps F fell by 0.29 eV, E0 ended at −1046.4560 eV, and the largest force ended at 0.051 eV/Å. The cell's moment is 1.00 μB. The relaxation and the second sampling of k took 42 min of wall time on 16 CPU cores.

Its atoms are Na 1 to 9, Ca 10, Cu 11 to 19, Br 20 to 55, Pd 56 to 57 and Hg 58 to 64. These are the relaxed atoms nearest to the defect, and any others that moved far or hold much spin, with the moments that VASP found in their spheres.

| Atom | From the defect (Å) | Offset x, y, z (Å) | Moved (Å) | Moment (μB) |
|---|---|---|---|---|
| Hg64 (the defect's) | 0.00 | 0.00 0.00 0.00 |  | 0.09 |
| Cu15 | 2.62 | −1.39 −0.13 −2.22 | 0.14 | 0.09 |
| Br22 | 2.74 | 0.79 −2.10 1.56 | 0.13 | 0.00 |
| Br26 | 2.89 | −0.68 2.11 1.85 | 0.25 | 0.02 |
| Br52 | 3.09 | 2.72 1.34 −0.58 | 0.09 | 0.02 |
| Br33 | 3.11 | −3.01 −0.63 −0.49 | 0.18 | 0.01 |
| Br35 | 3.12 | 0.46 −1.78 −2.53 | 0.40 | 0.02 |
| Br39 | 3.30 | −0.86 2.35 −2.14 | 0.04 | 0.01 |
| Pd56 | 3.63 | −0.15 0.41 3.61 | 0.04 | 0.00 |
| Na4 | 3.72 | 3.29 −0.64 1.60 | 0.17 | 0.00 |
| Na8 | 4.13 | −3.46 1.61 1.57 | 0.07 | 0.00 |
| Ca10 | 4.17 | 3.15 −0.65 −2.66 | 0.08 | 0.00 |
| Na5 | 4.24 | 1.97 3.36 1.67 | 0.12 | 0.00 |
| Br21 | 4.38 | 2.20 1.20 3.59 | 0.04 | 0.00 |
| Cu16 | 4.69 | 0.12 −4.52 1.24 | 0.52 | 0.04 |
| Pd57 | 5.20 | 1.27 −3.51 3.63 | 0.13 | 0.33 |
| Hg59 | 6.11 | −1.63 4.40 3.92 | 0.31 | 0.00 |

VASP's levels round the last filled one were these, in eV.

```
 spin component 1
 k-point     1 :       0.2300   -0.2300   -0.3330
  band No.  band energies     occupation
    259       1.1567      1.00000
    260       1.2178      1.00000
    261       1.2334      1.00000
    262       1.3220      1.00000
    263       1.3810      1.00000
    264       1.4156      1.00000
    265       2.0058      0.00000
    266       2.0764      0.00000
    267       2.5723      0.00000
    268       2.7295      0.00000
    269       3.0499      0.00000
    270       3.2408      0.00000
 spin component 2
 k-point     1 :       0.2300   -0.2300   -0.3330
  band No.  band energies     occupation
    258       1.1726      1.00000
    259       1.2092      1.00000
    260       1.2655      1.00000
    261       1.3114      1.00000
    262       1.3384      1.00000
    263       1.4312      1.00000
    264       1.6698      0.00000
    265       2.0171      0.00000
    266       2.3616      0.00000
    267       2.6307      0.00000
    268       2.7438      0.00000
    269       3.0560      0.00000
```

The mean potential at the atoms differs from the perfect cell's so that −0.086 eV is added to each, and the perfect cell's highest filled level, 1.404 eV, is taken away. The shares are from VASP's projections on the atoms.

| Spin | Band | Level (eV) | Filling | Atoms spanned | Largest shares |
|---|---|---|---|---|---|
| up | 264 | −0.07 | 1.00 | 2.7 | Cu19 60%, Cu12 4%, Br28 4% |
| up | 265 | 0.52 | 0.00 | 3.7 | Pd56 49%, Br55 10%, Br21 9% |
| down | 263 | −0.06 | 1.00 | 2.1 | Cu19 69%, Cu11 5%, Br28 4% |
| down | 264 | 0.18 | 0.00 | 11.5 | Pd57 18%, Hg64 17%, Cu15 12% |

The defect, or an ion beside it, has taken one or more electrons from the host, each of which leaves a hole. The orbital that holds the hole, or part of it, spans 11.5 atoms and lies near the valence band's edge, so the hole has gone to the band. From this start the defect doesn't localise that carrier, so this isn't counted as a charge state of its own. The carrier is taken as free, which leaves out any weaker binding.

##### Charge 0

VASP printed this energy after each step of the relaxation, in eV, and then these last iterations.

```
   1 F= -.10443537E+04 E0= -.10443537E+04  d E =-.259072E-05  mag=    -0.0007
   1 F= -.10447624E+04 E0= -.10447624E+04  d E =-.104476E+04  mag=     0.0000
   2 F= -.10448155E+04 E0= -.10448155E+04  d E =-.104482E+04  mag=     0.0000
   3 F= -.10448364E+04 E0= -.10448364E+04  d E =-.104484E+04  mag=     0.0000
   4 F= -.10448487E+04 E0= -.10448487E+04  d E =-.104485E+04  mag=     0.0000
   5 F= -.10448548E+04 E0= -.10448548E+04  d E =-.104485E+04  mag=     0.0000
   6 F= -.10448631E+04 E0= -.10448631E+04  d E =-.104486E+04  mag=    -0.0000
   7 F= -.10448700E+04 E0= -.10448700E+04  d E =-.104487E+04  mag=     0.0000
   8 F= -.10448730E+04 E0= -.10448730E+04  d E =-.104487E+04  mag=     0.0000
   9 F= -.10448678E+04 E0= -.10448678E+04  d E =-.104487E+04  mag=     0.0000
  10 F= -.10448775E+04 E0= -.10448775E+04  d E =-.104488E+04  mag=    -0.0000
  11 F= -.10448786E+04 E0= -.10448786E+04  d E =-.104488E+04  mag=     0.0000
  12 F= -.10448794E+04 E0= -.10448794E+04  d E =-.104488E+04  mag=     0.0000
  13 F= -.10448769E+04 E0= -.10448769E+04  d E =-.104488E+04  mag=     0.0000
  14 F= -.10448799E+04 E0= -.10448799E+04  d E =-.104488E+04  mag=     0.0000
   1 F= -.10448794E+04 E0= -.10448794E+04  d E =-.133480E-36  mag=    -0.0000

       N       E                     dE             d eps       ncg     rms          rms(c)
...
DAV:   4    -0.104487776591E+04    0.30992E-01   -0.16392E-01  1760   0.356E+00    0.723E-01
DAV:   5    -0.104488046150E+04   -0.26956E-02   -0.69552E-02  1712   0.233E+00    0.439E-01
DAV:   6    -0.104488007345E+04    0.38805E-03   -0.19146E-02  1616   0.119E+00    0.268E-01
DAV:   7    -0.104487954183E+04    0.53162E-03   -0.41676E-03  1392   0.473E-01    0.131E-01
DAV:   8    -0.104487941781E+04    0.12402E-03   -0.24317E-03  1328   0.423E-01    0.660E-02
DAV:   9    -0.104487939397E+04    0.23838E-04   -0.39017E-04   736   0.212E-01
   1 F= -.10448794E+04 E0= -.10448794E+04  d E =-.133480E-36  mag=    -0.0000

  free  energy   TOTEN  =     -1044.87939397 eV
  energy  without entropy=    -1044.87939397  energy(sigma->0) =    -1044.87939397
```

It has 2 electrons more than the nominal charges would give. It started from PET-MAD's structure, with the bonds round one or two ions bent to hold the extra charge, slightly shaken. In 16 steps F fell by 0.53 eV, E0 ended at −1044.8794 eV, and the largest force ended at 0.024 eV/Å. The cell's moment is 0.00 μB. The relaxation and the second sampling of k took 44 min of wall time on 16 CPU cores.

Its atoms are Na 1 to 9, Ca 10, Cu 11 to 19, Br 20 to 55, Pd 56 to 57 and Hg 58 to 64. These are the relaxed atoms nearest to the defect, and any others that moved far or hold much spin, with the moments that VASP found in their spheres.

| Atom | From the defect (Å) | Offset x, y, z (Å) | Moved (Å) | Moment (μB) |
|---|---|---|---|---|
| Hg64 (the defect's) | 0.00 | 0.00 0.00 0.00 |  | 0.00 |
| Cu15 | 2.67 | −1.56 −0.08 −2.16 | 0.12 | 0.00 |
| Br22 | 2.83 | 0.64 −2.12 1.76 | 0.22 | 0.00 |
| Br26 | 3.08 | −0.86 2.20 1.98 | 0.33 | 0.00 |
| Br35 | 3.18 | 0.28 −1.75 −2.64 | 0.58 | 0.00 |
| Br33 | 3.24 | −3.16 −0.57 −0.43 | 0.18 | 0.00 |
| Br52 | 3.25 | 2.82 1.52 −0.56 | 0.21 | 0.00 |
| Br39 | 3.37 | −1.02 2.42 −2.13 | 0.07 | 0.00 |
| Na4 | 3.54 | 3.08 −0.58 1.64 | 0.10 | 0.00 |
| Pd56 | 3.72 | −0.31 0.46 3.68 | 0.04 | 0.00 |
| Ca10 | 3.96 | 2.95 −0.59 −2.57 | 0.04 | 0.00 |
| Na5 | 4.21 | 1.82 3.39 1.71 | 0.10 | 0.00 |
| Na8 | 4.30 | −3.62 1.64 1.63 | 0.06 | 0.00 |
| Br21 | 4.37 | 2.05 1.24 3.66 | 0.05 | 0.00 |
| Cu16 | 4.65 | −0.01 −4.47 1.29 | 0.48 | 0.00 |
| Cu17 | 5.03 | −0.22 −4.15 −2.84 | 0.32 | 0.00 |

VASP's levels round the last filled one were these, in eV. The second spin's were the same.

```
 spin component 1
 k-point     1 :       0.2300   -0.2300   -0.3330
  band No.  band energies     occupation
    259       1.2395      1.00000
    260       1.2740      1.00000
    261       1.3246      1.00000
    262       1.3592      1.00000
    263       1.4566      1.00000
    264       1.5407      1.00000
    265       2.0403      0.00000
    266       2.2461      0.00000
    267       2.5389      0.00000
    268       2.7034      0.00000
    269       2.9960      0.00000
    270       3.2283      0.00000
```

The mean potential at the atoms differs from the perfect cell's so that −0.108 eV is added to each, and the perfect cell's highest filled level, 1.404 eV, is taken away. The shares are from VASP's projections on the atoms.

| Band | Level (eV) | Filling | Atoms spanned | Largest shares |
|---|---|---|---|---|
| 264 | 0.03 | 1.00 | 13.2 | Cu15 16%, Pd57 14%, Hg64 9% |
| 265 | 0.53 | 0.00 | 3.5 | Pd56 50%, Br55 10%, Br21 9% |

E_defect − E_perfect = −1044.8794 − (−996.5568) = −48.323 eV.

With the second sampling of k the same atoms gave this.

```
   1 F= -.10449537E+04 E0= -.10449537E+04  d E =-.387517E-37  mag=     0.0000
```

There the difference is −1044.9537 − (−996.6593) = −48.294 eV. The error bar is √(0.028² + 0.001²), which is rounded to 0.03 eV.

Against the pure elements, with E_F = 0, E_f = −48.323 − (−49.055) = 0.73 ± 0.03 eV. It becomes 0.73 − (−0.40) = 1.13 eV when fixed by the rival phases.

Another start, from void 1, ended at nearly the same energy, in 38 min of wall time on 16 CPU cores.

```
1 F= -.10448759E+04 E0= -.10448759E+04  d E =-.225919E-21  mag=     0.0000
```

##### Its transition levels

Its lowest states cross where E_F = (0.73 − (−0.66))/2 = 0.70 eV, from +2 to 0.

#### The Hg-on-Na antisite, on site Na1

##### Charge +1

VASP printed this energy after each step of the relaxation, in eV, and then these last iterations.

```
   1 F= -.10405923E+04 E0= -.10405923E+04  d E =-.101072E-14
   1 F= -.10407001E+04 E0= -.10407001E+04  d E =-.104070E+04
   2 F= -.10407260E+04 E0= -.10407260E+04  d E =-.104073E+04
   3 F= -.10407377E+04 E0= -.10407377E+04  d E =-.104074E+04
   4 F= -.10407437E+04 E0= -.10407437E+04  d E =-.104074E+04
   5 F= -.10407477E+04 E0= -.10407477E+04  d E =-.104075E+04
   6 F= -.10407511E+04 E0= -.10407511E+04  d E =-.104075E+04
   7 F= -.10407538E+04 E0= -.10407538E+04  d E =-.104075E+04
   8 F= -.10407444E+04 E0= -.10407444E+04  d E =-.104074E+04
   9 F= -.10407556E+04 E0= -.10407556E+04  d E =-.104076E+04
  10 F= -.10407560E+04 E0= -.10407560E+04  d E =-.104076E+04
  11 F= -.10407571E+04 E0= -.10407571E+04  d E =-.104076E+04
   1 F= -.10407573E+04 E0= -.10407573E+04  d E =-.964921E-14

       N       E                     dE             d eps       ncg     rms          rms(c)
DAV:   1    -0.104077339283E+04   -0.10408E+04   -0.14800E+00   560   0.249E+00    0.149E+00
DAV:   2    -0.104076200262E+04    0.11390E-01   -0.82482E-02   728   0.110E+00    0.598E-01
DAV:   3    -0.104075773761E+04    0.42650E-02   -0.24975E-02   768   0.108E+00    0.344E-01
DAV:   4    -0.104075736276E+04    0.37484E-03   -0.15231E-02   864   0.110E+00    0.219E-01
DAV:   5    -0.104075727702E+04    0.85740E-04   -0.35354E-03   688   0.563E-01    0.959E-02
DAV:   6    -0.104075727195E+04    0.50714E-05   -0.83156E-04   432   0.288E-01
   1 F= -.10407573E+04 E0= -.10407573E+04  d E =-.964921E-14

  free  energy   TOTEN  =     -1040.75727195 eV
  energy  without entropy=    -1040.75727195  energy(sigma->0) =    -1040.75727195
```

At this charge every ion could keep its nominal one. It started from the perfect crystal's positions, slightly shaken. In 13 steps F fell by 0.16 eV, E0 ended at −1040.7573 eV, and the largest force ended at 0.017 eV/Å. Its electrons are even in number, and this run had no unpaired spins. The relaxation and the second sampling of k took 20 min of wall time on 16 CPU cores.

Its atoms are Na 1 to 8, Ca 9, Cu 10 to 18, Br 19 to 54, Pd 55 to 56 and Hg 57 to 63. These are the relaxed atoms nearest to the defect, and any others that moved far.

| Atom | From the defect (Å) | Offset x, y, z (Å) | Moved (Å) |
|---|---|---|---|
| Hg57 (the defect's) | 0.00 | 0.00 0.00 0.00 | 0.10 |
| Br45 | 2.69 | 2.50 0.95 −0.17 | 0.15 |
| Br54 | 2.75 | −2.70 −0.51 −0.13 | 0.20 |
| Br19 | 2.84 | 0.77 −1.94 1.92 | 0.11 |
| Br20 | 2.91 | −0.90 1.74 −2.15 | 0.08 |
| Br23 | 2.98 | −0.68 2.02 2.08 | 0.08 |
| Br28 | 3.06 | 0.39 −2.09 −2.20 | 0.04 |
| Pd55 | 3.96 | −3.21 0.89 −2.14 | 0.09 |
| Hg63 | 3.99 | 3.50 −0.94 1.68 | 0.14 |
| Hg58 | 4.10 | 1.77 3.29 1.67 | 0.31 |
| Pd56 | 4.19 | −1.95 −2.94 −2.26 | 0.02 |
| Na5 | 4.23 | 1.47 −3.97 −0.09 | 0.07 |
| Na3 | 4.31 | 0.01 −0.07 −4.31 | 0.04 |
| Br41 | 4.36 | −2.46 −0.93 3.48 | 0.04 |

VASP's levels round the last filled one were these, in eV.

```
 k-point     1 :       0.2300   -0.2300   -0.3330
  band No.  band energies     occupation
    255       1.0677      2.00000
    256       1.1650      2.00000
    257       1.1791      2.00000
    258       1.2463      2.00000
    259       1.3489      2.00000
    260       1.3815      2.00000
    261       1.8344      0.00000
    262       1.9927      0.00000
    263       2.2128      0.00000
    264       2.4067      0.00000
    265       2.5050      0.00000
    266       2.9466      0.00000
```

The mean potential at the atoms differs from the perfect cell's so that −0.001 eV is added to each, and the perfect cell's highest filled level, 1.404 eV, is taken away. The shares are from VASP's projections on the atoms.

| Band | Level (eV) | Filling | Atoms spanned | Largest shares |
|---|---|---|---|---|
| 260 | −0.02 | 1.00 | 5.7 | Cu18 32%, Cu14 23%, Cu13 9% |
| 261 | 0.43 | 0.00 | 3.8 | Pd55 48%, Br20 9%, Br25 9% |

VASP's potentials at the atoms were these, in eV.

```
       1 -52.3717       2 -52.1229       3 -52.2023       4 -52.2103       5 -52.4760
       6 -52.1262       7 -52.2203       8 -52.2585       9 -51.8691      10 -73.6253
      11 -73.8489      12 -73.8346      13 -73.6919      14 -73.4494      15 -73.5609
      16 -74.4352      17 -74.4732      18 -73.4079      19 -69.3679      20 -69.2397
      21 -69.1267      22 -68.9238      23 -69.6366      24 -69.0199      25 -69.0150
      26 -68.6840      27 -69.2183      28 -69.2994      29 -69.0031      30 -69.1761
      31 -69.3111      32 -68.9514      33 -69.0355      34 -69.1063      35 -69.5750
      36 -68.6333      37 -69.0414      38 -69.3995      39 -68.7157      40 -69.1959
      41 -68.6723      42 -69.3420      43 -68.6055      44 -69.1105      45 -69.2975
      46 -68.8601      47 -68.4133      48 -68.6126      49 -68.9593      50 -68.9529
      51 -68.4756      52 -69.1934      53 -69.2641      54 -69.6962      55 -83.9618
      56 -83.9317      57 -47.2773      58 -47.3228      59 -47.0850      60 -47.3059
      61 -47.1399      62 -47.1578      63 -47.2680
```

The point-charge model gives +0.177 eV for the images. Beyond 5.95 Å the 37 far atoms' potentials differ from the model's by +0.004 V, with a scatter of 0.053 V. So E_corr = 0.177 − (+1)(0.004) = +0.174 eV.

E_defect − E_perfect = −1040.7573 − (−996.5568) = −44.200 eV.

With the second sampling of k the same atoms gave this.

```
   1 F= -.10408576E+04 E0= -.10408576E+04  d E =-.198411E-15
```

There the difference is −1040.8576 − (−996.6593) = −44.198 eV. The error bar is √(0.002² + 0.053² + 0.000²), which is rounded to 0.05 eV.

Against the pure elements, with E_F = 0, E_f = −44.200 + (0.174) + (−3.274) − (−49.055) + (+1)(0.554) = 2.31 ± 0.05 eV. It becomes 2.31 + (−3.03) − (−0.40) = −0.32 eV when fixed by the rival phases.

##### Charge 0

VASP printed this energy after each step of the relaxation, in eV, and then these last iterations.

```
   1 F= -.10385958E+04 E0= -.10385930E+04  d E =-.557831E-02  mag=     1.0008
   1 F= -.10387737E+04 E0= -.10387677E+04  d E =-.103877E+04  mag=     0.3033
   2 F= -.10388223E+04 E0= -.10388173E+04  d E =-.103882E+04  mag=     0.3904
   3 F= -.10388489E+04 E0= -.10388445E+04  d E =-.103885E+04  mag=     0.4886
   4 F= -.10388696E+04 E0= -.10388658E+04  d E =-.103887E+04  mag=     0.5971
   5 F= -.10388839E+04 E0= -.10388817E+04  d E =-.103888E+04  mag=     0.7627
   6 F= -.10388859E+04 E0= -.10388850E+04  d E =-.103889E+04  mag=     0.8154
   7 F= -.10389047E+04 E0= -.10389047E+04  d E =-.103890E+04  mag=     1.1841
   8 F= -.10389140E+04 E0= -.10389140E+04  d E =-.103891E+04  mag=     1.1883
   9 F= -.10389204E+04 E0= -.10389203E+04  d E =-.103892E+04  mag=     0.9371
  10 F= -.10389020E+04 E0= -.10388976E+04  d E =-.103890E+04  mag=     0.8511
  11 F= -.10389001E+04 E0= -.10388947E+04  d E =-.103890E+04  mag=     0.4140
  12 F= -.10389069E+04 E0= -.10389013E+04  d E =-.103891E+04  mag=     0.0153
  13 F= -.10389262E+04 E0= -.10389262E+04  d E =-.103893E+04  mag=    -0.7643
  14 F= -.10389713E+04 E0= -.10389713E+04  d E =-.103897E+04  mag=    -1.0004
  15 F= -.10390223E+04 E0= -.10390223E+04  d E =-.103902E+04  mag=    -1.0009
  16 F= -.10388913E+04 E0= -.10388913E+04  d E =-.103889E+04  mag=    -0.9989
  17 F= -.10390559E+04 E0= -.10390559E+04  d E =-.103906E+04  mag=    -1.0002
  18 F= -.10390610E+04 E0= -.10390610E+04  d E =-.103906E+04  mag=    -1.0006
  19 F= -.10390643E+04 E0= -.10390643E+04  d E =-.103906E+04  mag=    -1.0004
   1 F= -.10390660E+04 E0= -.10390660E+04  d E =-.101972E-40  mag=    -1.0000

       N       E                     dE             d eps       ncg     rms          rms(c)
...
DAV:   4    -0.103907061837E+04    0.61244E-02   -0.19300E-01  1752   0.447E+00    0.735E-01
DAV:   5    -0.103906664999E+04    0.39684E-02   -0.61234E-02  1744   0.238E+00    0.351E-01
DAV:   6    -0.103906701342E+04   -0.36343E-03   -0.17456E-02  1512   0.919E-01    0.300E-01
DAV:   7    -0.103906622489E+04    0.78852E-03   -0.43260E-03  1376   0.740E-01    0.153E-01
DAV:   8    -0.103906600370E+04    0.22120E-03   -0.22893E-03  1424   0.259E-01    0.606E-02
DAV:   9    -0.103906596298E+04    0.40714E-04   -0.62767E-04   816   0.246E-01
   1 F= -.10390660E+04 E0= -.10390660E+04  d E =-.101972E-40  mag=    -1.0000

  free  energy   TOTEN  =     -1039.06596298 eV
  energy  without entropy=    -1039.06596298  energy(sigma->0) =    -1039.06596298
```

It has 1 electron more than the nominal charges would give. It started from PET-MAD's structure, with the bonds round one or two ions bent to hold the extra charge, slightly shaken. In 21 steps F fell by 0.47 eV, E0 ended at −1039.0660 eV, and the largest force ended at 0.031 eV/Å. The cell's moment is −1.00 μB. The relaxation and the second sampling of k took 96 min of wall time on 16 CPU cores.

Its atoms are Na 1 to 8, Ca 9, Cu 10 to 18, Br 19 to 54, Pd 55 to 56 and Hg 57 to 63. These are the relaxed atoms nearest to the defect, and any others that moved far or hold much spin, with the moments that VASP found in their spheres.

| Atom | From the defect (Å) | Offset x, y, z (Å) | Moved (Å) | Moment (μB) |
|---|---|---|---|---|
| Hg57 (the defect's) | 0.00 | 0.00 0.00 0.00 | 0.11 | 0.00 |
| Br54 | 2.67 | −2.59 −0.67 0.04 | 0.25 | −0.06 |
| Br45 | 2.70 | 2.55 0.88 −0.10 | 0.20 | 0.00 |
| Br20 | 2.82 | −0.74 1.71 −2.12 | 0.16 | −0.06 |
| Br19 | 2.94 | 0.88 −1.97 2.00 | 0.07 | 0.00 |
| Br23 | 3.02 | −0.61 1.99 2.18 | 0.13 | 0.00 |
| Br28 | 3.09 | 0.49 −2.16 −2.15 | 0.01 | 0.00 |
| Pd55 | 3.91 | −3.17 0.84 −2.13 | 0.07 | −0.68 |
| Hg58 | 4.06 | 1.88 3.16 1.71 | 0.24 | 0.00 |
| Hg63 | 4.13 | 3.60 −1.02 1.74 | 0.17 | 0.00 |
| Pd56 | 4.14 | −1.88 −2.98 −2.17 | 0.03 | −0.01 |
| Na3 | 4.22 | 0.08 −0.13 −4.22 | 0.01 | 0.00 |
| Na5 | 4.28 | 1.56 −3.99 −0.02 | 0.04 | 0.00 |
| Br41 | 4.39 | −2.33 −0.97 3.59 | 0.08 | 0.00 |

VASP's levels round the last filled one were these, in eV.

```
 spin component 1
 k-point     1 :       0.2300   -0.2300   -0.3330
  band No.  band energies     occupation
    255       1.1661      1.00000
    256       1.2085      1.00000
    257       1.2635      1.00000
    258       1.3430      1.00000
    259       1.3795      1.00000
    260       1.5763      1.00000
    261       1.9801      0.00000
    262       2.2068      0.00000
    263       2.3796      0.00000
    264       2.6626      0.00000
    265       2.7371      0.00000
    266       2.8924      0.00000
 spin component 2
 k-point     1 :       0.2300   -0.2300   -0.3330
  band No.  band energies     occupation
    256       1.1792      1.00000
    257       1.2513      1.00000
    258       1.3054      1.00000
    259       1.3521      1.00000
    260       1.4217      1.00000
    261       1.5564      1.00000
    262       1.9719      0.00000
    263       2.2101      0.00000
    264       2.3826      0.00000
    265       2.6655      0.00000
    266       2.8828      0.00000
    267       3.0838      0.00000
```

The mean potential at the atoms differs from the perfect cell's so that −0.038 eV is added to each, and the perfect cell's highest filled level, 1.404 eV, is taken away. The shares are from VASP's projections on the atoms.

| Spin | Band | Level (eV) | Filling | Atoms spanned | Largest shares |
|---|---|---|---|---|---|
| up | 260 | 0.13 | 1.00 | 4.5 | Pd55 41%, Cu12 20%, Cu15 9% |
| up | 261 | 0.54 | 0.00 | 3.5 | Pd56 50%, Br31 10%, Br21 9% |
| down | 261 | 0.11 | 1.00 | 5.9 | Pd55 37%, Cu13 9%, Br35 7% |
| down | 262 | 0.53 | 0.00 | 3.6 | Pd56 50%, Br31 10%, Br21 9% |

E_defect − E_perfect = −1039.0660 − (−996.5568) = −42.509 eV.

With the second sampling of k the same atoms gave this.

```
   1 F= -.10391618E+04 E0= -.10391618E+04  d E =-.186638E-18  mag=    -1.0001
```

There the difference is −1039.1618 − (−996.6593) = −42.503 eV. The error bar is √(0.007² + 0.002²), which is rounded to 0.01 eV.

Against the pure elements, with E_F = 0, E_f = −42.509 + (−3.274) − (−49.055) = 3.27 ± 0.01 eV. It becomes 3.27 + (−3.03) − (−0.40) = 0.65 eV when fixed by the rival phases.

##### Charge −1

VASP printed this energy after each step of the relaxation, in eV, and then these last iterations.

```
   1 F= -.10366337E+04 E0= -.10366334E+04  d E =-.635872E-03  mag=     2.0010
   1 F= -.10367971E+04 E0= -.10367955E+04  d E =-.103680E+04  mag=     1.9994
   2 F= -.10368575E+04 E0= -.10368547E+04  d E =-.103686E+04  mag=     2.0003
   3 F= -.10368918E+04 E0= -.10368888E+04  d E =-.103689E+04  mag=     2.0053
   4 F= -.10369708E+04 E0= -.10369708E+04  d E =-.103697E+04  mag=     2.0011
   5 F= -.10370487E+04 E0= -.10370487E+04  d E =-.103705E+04  mag=     2.0005
   6 F= -.10371302E+04 E0= -.10371302E+04  d E =-.103713E+04  mag=     2.0001
   7 F= -.10371821E+04 E0= -.10371821E+04  d E =-.103718E+04  mag=     1.9998
   8 F= -.10372065E+04 E0= -.10372065E+04  d E =-.103721E+04  mag=     2.0005
   9 F= -.10372182E+04 E0= -.10372182E+04  d E =-.103722E+04  mag=     1.9999
  10 F= -.10372247E+04 E0= -.10372247E+04  d E =-.103722E+04  mag=     1.9998
  11 F= -.10372327E+04 E0= -.10372327E+04  d E =-.103723E+04  mag=     1.9996
  12 F= -.10372428E+04 E0= -.10372428E+04  d E =-.103724E+04  mag=     1.9998
  13 F= -.10372453E+04 E0= -.10372453E+04  d E =-.103725E+04  mag=     2.0001
  14 F= -.10372641E+04 E0= -.10372641E+04  d E =-.103726E+04  mag=     2.0000
  15 F= -.10372734E+04 E0= -.10372734E+04  d E =-.103727E+04  mag=     2.0000
  16 F= -.10372794E+04 E0= -.10372794E+04  d E =-.103728E+04  mag=     2.0000
  17 F= -.10372856E+04 E0= -.10372856E+04  d E =-.103729E+04  mag=     2.0001
  18 F= -.10372901E+04 E0= -.10372901E+04  d E =-.103729E+04  mag=     2.0000
  19 F= -.10372923E+04 E0= -.10372923E+04  d E =-.103729E+04  mag=     2.0000
  20 F= -.10372951E+04 E0= -.10372951E+04  d E =-.103730E+04  mag=     2.0001
  21 F= -.10372947E+04 E0= -.10372947E+04  d E =-.103729E+04  mag=     2.0001
  22 F= -.10372978E+04 E0= -.10372978E+04  d E =-.103730E+04  mag=     2.0000
  23 F= -.10372991E+04 E0= -.10372991E+04  d E =-.103730E+04  mag=     1.9999
  24 F= -.10373020E+04 E0= -.10373020E+04  d E =-.103730E+04  mag=     2.0000
  25 F= -.10373035E+04 E0= -.10373035E+04  d E =-.103730E+04  mag=     1.9999
   1 F= -.10373047E+04 E0= -.10373047E+04  d E =-.170800E-15  mag=     2.0000

       N       E                     dE             d eps       ncg     rms          rms(c)
...
DAV:   2    -0.103731673274E+04    0.34734E-01   -0.19416E-01  1448   0.153E+00    0.881E-01
DAV:   3    -0.103730583767E+04    0.10895E-01   -0.65340E-02  1632   0.174E+00    0.501E-01
DAV:   4    -0.103730550497E+04    0.33270E-03   -0.46587E-02  1744   0.212E+00    0.380E-01
DAV:   5    -0.103730455720E+04    0.94777E-03   -0.12426E-02  1592   0.118E+00    0.146E-01
DAV:   6    -0.103730472038E+04   -0.16317E-03   -0.23183E-03  1368   0.355E-01    0.113E-01
DAV:   7    -0.103730465897E+04    0.61404E-04   -0.71479E-04   816   0.314E-01
   1 F= -.10373047E+04 E0= -.10373047E+04  d E =-.170800E-15  mag=     2.0000

  free  energy   TOTEN  =     -1037.30465897 eV
  energy  without entropy=    -1037.30465897  energy(sigma->0) =    -1037.30465897
```

It started from the perfect crystal's positions, with the bonds round one or two ions bent to hold the extra charge, slightly shaken. In 27 steps F fell by 0.67 eV, E0 ended at −1037.3047 eV, and the largest force ended at 0.038 eV/Å. The cell's moment is 2.00 μB. The relaxation and the second sampling of k took 73 min of wall time on 16 CPU cores.

Its atoms are Na 1 to 8, Ca 9, Cu 10 to 18, Br 19 to 54, Pd 55 to 56 and Hg 57 to 63. These are the relaxed atoms nearest to the defect, and any others that moved far or hold much spin, with the moments that VASP found in their spheres.

| Atom | From the defect (Å) | Offset x, y, z (Å) | Moved (Å) | Moment (μB) |
|---|---|---|---|---|
| Hg57 (the defect's) | 0.00 | 0.00 0.00 0.00 | 0.06 | 0.00 |
| Br54 | 2.73 | −2.62 −0.76 0.10 | 0.36 | 0.06 |
| Br45 | 2.74 | 2.55 1.00 −0.06 | 0.15 | 0.00 |
| Br20 | 2.82 | −0.84 1.77 −2.03 | 0.09 | 0.05 |
| Br19 | 2.87 | 0.76 −1.88 2.04 | 0.15 | 0.00 |
| Br28 | 2.93 | 0.60 −1.96 −2.09 | 0.17 | 0.05 |
| Br23 | 3.07 | −0.67 2.07 2.17 | 0.06 | 0.00 |
| Pd55 | 3.93 | −3.20 0.77 −2.16 | 0.22 | 0.67 |
| Pd56 | 4.00 | −1.92 −2.79 −2.13 | 0.09 | 0.69 |
| Hg58 | 4.06 | 1.90 3.16 1.70 | 0.09 | 0.00 |
| Na5 | 4.15 | 1.53 −3.86 0.02 | 0.04 | 0.00 |
| Hg63 | 4.17 | 3.63 −0.93 1.84 | 0.27 | −0.02 |
| Na3 | 4.18 | −0.03 −0.04 −4.18 | 0.06 | 0.00 |
| Cu12 | 4.42 | −4.31 0.97 0.19 | 0.35 | 0.02 |
| Cu15 | 6.43 | −2.78 −3.66 −4.50 | 0.32 | 0.02 |
| Cu13 | 7.93 | 4.19 −1.15 6.63 | 0.79 | 0.03 |

VASP's levels round the last filled one were these, in eV.

```
 spin component 1
 k-point     1 :       0.2300   -0.2300   -0.3330
  band No.  band energies     occupation
    257       1.2387      1.00000
    258       1.2754      1.00000
    259       1.3698      1.00000
    260       1.4969      1.00000
    261       1.5948      1.00000
    262       1.6473      1.00000
    263       2.1002      0.00000
    264       2.3785      0.00000
    265       2.6395      0.00000
    266       2.8428      0.00000
    267       3.0432      0.00000
    268       3.1969      0.00000
 spin component 2
 k-point     1 :       0.2300   -0.2300   -0.3330
  band No.  band energies     occupation
    255       1.2014      1.00000
    256       1.2451      1.00000
    257       1.2941      1.00000
    258       1.3898      1.00000
    259       1.4938      1.00000
    260       1.8281      1.00000
    261       2.0668      0.00000
    262       2.3660      0.00000
    263       2.4726      0.00000
    264       2.6602      0.00000
    265       2.7296      0.00000
    266       2.9087      0.00000
```

The mean potential at the atoms differs from the perfect cell's so that −0.075 eV is added to each, and the perfect cell's highest filled level, 1.404 eV, is taken away. The shares are from VASP's projections on the atoms.

| Spin | Band | Level (eV) | Filling | Atoms spanned | Largest shares |
|---|---|---|---|---|---|
| up | 261 | 0.12 | 1.00 | 8.1 | Pd56 22%, Cu15 21%, Pd55 14% |
| up | 262 | 0.17 | 1.00 | 5.9 | Pd56 32%, Cu15 19%, Cu11 10% |
| up | 263 | 0.62 | 0.00 | 10 | Hg63 26%, Cu17 9%, Br52 7% |
| down | 260 | 0.35 | 1.00 | 6.4 | Cu15 24%, Pd56 24%, Pd55 19% |
| down | 261 | 0.59 | 0.00 | 11.4 | Hg63 24%, Cu17 9%, Pd55 8% |

The orbital that holds the electron, or part of it, spans 6.4 atoms and lies near the conduction band's edge, so the electron has gone to the band. From this start the defect doesn't localise that carrier, so this isn't counted as a charge state of its own. The carrier is taken as free, which leaves out any weaker binding.

##### Its transition levels

Its lowest states cross where E_F = (3.27 − (2.31))/1 = 0.96 eV, from +1 to 0.

#### The Hg-on-Ca antisite, on site Ca1

##### Charge 0

VASP printed this energy after each step of the relaxation, in eV, and then these last iterations.

```
   1 F= -.10335280E+04 E0= -.10335280E+04  d E =-.853578E-30
   1 F= -.10335390E+04 E0= -.10335390E+04  d E =-.103354E+04
   2 F= -.10335409E+04 E0= -.10335409E+04  d E =-.103354E+04
   3 F= -.10335427E+04 E0= -.10335427E+04  d E =-.103354E+04
   4 F= -.10335433E+04 E0= -.10335433E+04  d E =-.103354E+04
   5 F= -.10335432E+04 E0= -.10335432E+04  d E =-.103354E+04
   1 F= -.10335443E+04 E0= -.10335443E+04  d E =-.224603E-29

       N       E                     dE             d eps       ncg     rms          rms(c)
...
DAV:   3    -0.103354657296E+04    0.15200E-01   -0.81133E-02   744   0.231E+00    0.552E-01
DAV:   4    -0.103354504814E+04    0.15248E-02   -0.45144E-02   832   0.222E+00    0.346E-01
DAV:   5    -0.103354449727E+04    0.55087E-03   -0.12117E-02   784   0.879E-01    0.169E-01
DAV:   6    -0.103354446928E+04    0.27989E-04   -0.30839E-03   696   0.445E-01    0.137E-01
DAV:   7    -0.103354426650E+04    0.20278E-03   -0.83734E-04   400   0.319E-01    0.491E-02
DAV:   8    -0.103354429256E+04   -0.26057E-04   -0.83717E-04   552   0.135E-01
   1 F= -.10335443E+04 E0= -.10335443E+04  d E =-.224603E-29

  free  energy   TOTEN  =     -1033.54429256 eV
  energy  without entropy=    -1033.54429256  energy(sigma->0) =    -1033.54429256
```

At this charge every ion could keep its nominal one. It started from PET-MAD's structure, slightly shaken. In 7 steps F fell by 0.02 eV, E0 ended at −1033.5443 eV, and the largest force ended at 0.030 eV/Å. Its electrons are even in number, and this run had no unpaired spins. The relaxation and the second sampling of k took 12 min of wall time on 16 CPU cores.

Its atoms are Na 1 to 9, Cu 10 to 18, Br 19 to 54, Pd 55 to 56 and Hg 57 to 63. These are the relaxed atoms nearest to the defect, and any others that moved far.

| Atom | From the defect (Å) | Offset x, y, z (Å) | Moved (Å) |
|---|---|---|---|
| Hg57 (the defect's) | 0.00 | 0.00 0.00 0.00 | 0.05 |
| Br48 | 2.79 | −1.13 1.58 −2.00 | 0.06 |
| Br34 | 2.81 | −2.58 −1.00 0.50 | 0.05 |
| Br51 | 2.84 | −0.23 2.00 2.00 | 0.05 |
| Br37 | 2.87 | 2.69 0.81 −0.57 | 0.09 |
| Br44 | 2.89 | 0.55 −1.96 −2.05 | 0.01 |
| Br47 | 2.89 | 1.10 −1.76 2.02 | 0.05 |
| Hg60 | 3.81 | 3.17 0.98 1.88 | 0.05 |
| Na7 | 3.96 | −1.22 3.77 −0.09 | 0.02 |
| Na9 | 4.09 | 1.64 −3.74 0.03 | 0.01 |
| Na4 | 4.11 | 0.11 0.04 4.11 | 0.04 |
| Na3 | 4.20 | −0.07 0.00 −4.20 | 0.00 |
| Hg58 | 4.24 | −1.96 −2.76 −2.54 | 0.03 |
| Cu18 | 4.46 | −3.22 0.78 −2.98 | 0.04 |

VASP's levels round the last filled one were these, in eV.

```
 k-point     1 :       0.2300   -0.2300   -0.3330
  band No.  band energies     occupation
    254       1.0253      2.00000
    255       1.1245      2.00000
    256       1.1654      2.00000
    257       1.1954      2.00000
    258       1.2842      2.00000
    259       1.3239      2.00000
    260       1.9021      0.00000
    261       1.9712      0.00000
    262       2.3126      0.00000
    263       2.5115      0.00000
    264       2.6339      0.00000
    265       2.8576      0.00000
```

The mean potential at the atoms differs from the perfect cell's so that +0.044 eV is added to each, and the perfect cell's highest filled level, 1.404 eV, is taken away. The shares are from VASP's projections on the atoms.

| Band | Level (eV) | Filling | Atoms spanned | Largest shares |
|---|---|---|---|---|
| 259 | −0.04 | 1.00 | 8.7 | Cu14 20%, Cu18 19%, Cu10 12% |
| 260 | 0.54 | 0.00 | 4.6 | Pd56 42%, Pd55 12%, Br21 8% |

E_defect − E_perfect = −1033.5443 − (−996.5568) = −36.988 eV.

With the second sampling of k the same atoms gave this.

```
   1 F= -.10336438E+04 E0= -.10336438E+04  d E =-.331457E-16
```

There the difference is −1033.6438 − (−996.6593) = −36.985 eV. The error bar is √(0.003² + 0.001²), which is rounded to 0.01 eV.

Against the pure elements, with E_F = 0, E_f = −36.988 + (−6.751) − (−49.055) = 5.32 ± 0.01 eV. It becomes 5.32 + (−5.71) − (−0.40) = 0.01 eV when fixed by the rival phases.

##### Charge −1

VASP printed this energy after each step of the relaxation, in eV, and then these last iterations.

```
   1 F= -.10313048E+04 E0= -.10313005E+04  d E =-.851692E-02  mag=     1.0003
   1 F= -.10315231E+04 E0= -.10315209E+04  d E =-.103152E+04  mag=     1.0018
   2 F= -.10312312E+04 E0= -.10312311E+04  d E =-.103123E+04  mag=     1.0011
   3 F= -.10316564E+04 E0= -.10316562E+04  d E =-.103166E+04  mag=     1.0003
   4 F= -.10316896E+04 E0= -.10316895E+04  d E =-.103169E+04  mag=     1.0001
   5 F= -.10317037E+04 E0= -.10317037E+04  d E =-.103170E+04  mag=     0.9998
   6 F= -.10317215E+04 E0= -.10317215E+04  d E =-.103172E+04  mag=     1.0001
   7 F= -.10317131E+04 E0= -.10317131E+04  d E =-.103171E+04  mag=     0.9996
   8 F= -.10317422E+04 E0= -.10317422E+04  d E =-.103174E+04  mag=     1.0001
   9 F= -.10317510E+04 E0= -.10317510E+04  d E =-.103175E+04  mag=     1.0000
  10 F= -.10317519E+04 E0= -.10317519E+04  d E =-.103175E+04  mag=     1.0000
  11 F= -.10317583E+04 E0= -.10317583E+04  d E =-.103176E+04  mag=     1.0000
   1 F= -.10317591E+04 E0= -.10317591E+04  d E =-.106993E-12  mag=     1.0000

       N       E                     dE             d eps       ncg     rms          rms(c)
...
DAV:   2    -0.103177259127E+04    0.31868E-01   -0.19154E-01  1520   0.220E+00    0.895E-01
DAV:   3    -0.103176071486E+04    0.11876E-01   -0.64935E-02  1528   0.178E+00    0.502E-01
DAV:   4    -0.103175967644E+04    0.10384E-02   -0.35703E-02  1576   0.180E+00    0.332E-01
DAV:   5    -0.103175916236E+04    0.51408E-03   -0.94151E-03  1552   0.765E-01    0.139E-01
DAV:   6    -0.103175919932E+04   -0.36960E-04   -0.23111E-03  1320   0.392E-01    0.115E-01
DAV:   7    -0.103175910109E+04    0.98231E-04   -0.69194E-04   792   0.290E-01
   1 F= -.10317591E+04 E0= -.10317591E+04  d E =-.106993E-12  mag=     1.0000

  free  energy   TOTEN  =     -1031.75910109 eV
  energy  without entropy=    -1031.75910109  energy(sigma->0) =    -1031.75910109
```

It started from the perfect crystal's positions, with the bonds round one or two ions bent to hold the extra charge, slightly shaken. In 13 steps F fell by 0.45 eV, E0 ended at −1031.7591 eV, and the largest force ended at 0.028 eV/Å. The cell's moment is 1.00 μB. The relaxation and the second sampling of k took 36 min of wall time on 16 CPU cores.

Its atoms are Na 1 to 9, Cu 10 to 18, Br 19 to 54, Pd 55 to 56 and Hg 57 to 63. These are the relaxed atoms nearest to the defect, and any others that moved far or hold much spin, with the moments that VASP found in their spheres.

| Atom | From the defect (Å) | Offset x, y, z (Å) | Moved (Å) | Moment (μB) |
|---|---|---|---|---|
| Hg57 (the defect's) | 0.00 | 0.00 0.00 0.00 | 0.06 | 0.00 |
| Br48 | 2.80 | −1.11 1.60 −2.01 | 0.04 | 0.00 |
| Br34 | 2.82 | −2.61 −1.00 0.38 | 0.08 | 0.00 |
| Br51 | 2.84 | −0.23 2.00 2.00 | 0.04 | 0.00 |
| Br47 | 2.86 | 1.07 −1.75 1.98 | 0.08 | 0.00 |
| Br37 | 2.89 | 2.70 0.83 −0.58 | 0.10 | 0.00 |
| Br44 | 2.89 | 0.56 −1.95 −2.06 | 0.03 | 0.00 |
| Hg60 | 3.80 | 3.17 0.93 1.87 | 0.08 | 0.00 |
| Na7 | 3.97 | −1.22 3.78 −0.10 | 0.01 | 0.00 |
| Na9 | 4.09 | 1.67 −3.73 0.01 | 0.04 | 0.00 |
| Na4 | 4.16 | 0.09 0.00 4.16 | 0.05 | 0.00 |
| Hg58 | 4.23 | −1.95 −2.76 −2.55 | 0.04 | 0.00 |
| Na3 | 4.26 | −0.05 0.03 −4.26 | 0.07 | 0.00 |
| Cu18 | 4.46 | −3.22 0.81 −2.98 | 0.06 | 0.00 |
| Pd56 | 6.99 | −1.80 −2.81 6.15 | 0.04 | 0.68 |

VASP's levels round the last filled one were these, in eV.

```
 spin component 1
 k-point     1 :       0.2300   -0.2300   -0.3330
  band No.  band energies     occupation
    255       1.1070      1.00000
    256       1.1642      1.00000
    257       1.2151      1.00000
    258       1.2610      1.00000
    259       1.5186      1.00000
    260       1.6636      1.00000
    261       1.9694      0.00000
    262       2.2399      0.00000
    263       2.4362      0.00000
    264       2.5567      0.00000
    265       2.8094      0.00000
    266       3.0310      0.00000
 spin component 2
 k-point     1 :       0.2300   -0.2300   -0.3330
  band No.  band energies     occupation
    254       1.1179      1.00000
    255       1.1292      1.00000
    256       1.2229      1.00000
    257       1.2450      1.00000
    258       1.2710      1.00000
    259       1.6987      1.00000
    260       1.9681      0.00000
    261       2.2392      0.00000
    262       2.4367      0.00000
    263       2.5558      0.00000
    264       2.7321      0.00000
    265       2.8955      0.00000
```

The mean potential at the atoms differs from the perfect cell's so that +0.007 eV is added to each, and the perfect cell's highest filled level, 1.404 eV, is taken away. The shares are from VASP's projections on the atoms.

| Spin | Band | Level (eV) | Filling | Atoms spanned | Largest shares |
|---|---|---|---|---|---|
| up | 259 | 0.12 | 1.00 | 4.8 | Cu15 35%, Pd56 27%, Br21 9% |
| up | 260 | 0.27 | 1.00 | 4.3 | Pd56 43%, Cu15 14%, Br31 11% |
| up | 261 | 0.57 | 0.00 | 3.6 | Pd55 49%, Br20 9%, Br54 9% |
| down | 259 | 0.30 | 1.00 | 3.8 | Pd56 36%, Cu15 35%, Br21 5% |
| down | 260 | 0.57 | 0.00 | 3.6 | Pd55 49%, Br20 9%, Br54 9% |

The orbital that holds the electron, or part of it, spans 3.8 atoms and lies near the conduction band's edge, so the electron has gone to the band. From this start the defect doesn't localise that carrier, so this isn't counted as a charge state of its own. The carrier is taken as free, which leaves out any weaker binding.

##### Its transition levels

Only charge 0 counts as a state of its own, so no level is found.

#### The Hg-on-Cu antisite, on site Cu4

##### Charge +1

VASP printed this energy after each step of the relaxation, in eV, and then these last iterations.

```
   1 F= -.10355910E+04 E0= -.10355910E+04  d E =-.482776E-39
   1 F= -.10363390E+04 E0= -.10363390E+04  d E =-.103634E+04
   2 F= -.10364080E+04 E0= -.10364080E+04  d E =-.103641E+04
   3 F= -.10364363E+04 E0= -.10364363E+04  d E =-.103644E+04
   4 F= -.10364514E+04 E0= -.10364514E+04  d E =-.103645E+04
   5 F= -.10364603E+04 E0= -.10364603E+04  d E =-.103646E+04
   6 F= -.10364668E+04 E0= -.10364668E+04  d E =-.103647E+04
   7 F= -.10364719E+04 E0= -.10364719E+04  d E =-.103647E+04
   8 F= -.10364739E+04 E0= -.10364739E+04  d E =-.103647E+04
   9 F= -.10364769E+04 E0= -.10364769E+04  d E =-.103648E+04
  10 F= -.10364809E+04 E0= -.10364809E+04  d E =-.103648E+04
  11 F= -.10364825E+04 E0= -.10364825E+04  d E =-.103648E+04
  12 F= -.10364859E+04 E0= -.10364859E+04  d E =-.103649E+04
  13 F= -.10364884E+04 E0= -.10364884E+04  d E =-.103649E+04
  14 F= -.10364877E+04 E0= -.10364877E+04  d E =-.103649E+04
  15 F= -.10364900E+04 E0= -.10364900E+04  d E =-.103649E+04
  16 F= -.10364893E+04 E0= -.10364893E+04  d E =-.103649E+04
  17 F= -.10364913E+04 E0= -.10364913E+04  d E =-.103649E+04
  18 F= -.10364748E+04 E0= -.10364748E+04  d E =-.103647E+04
  19 F= -.10364970E+04 E0= -.10364970E+04  d E =-.103650E+04
  20 F= -.10364939E+04 E0= -.10364939E+04  d E =-.103649E+04
  21 F= -.10364990E+04 E0= -.10364990E+04  d E =-.103650E+04
  22 F= -.10364909E+04 E0= -.10364909E+04  d E =-.103649E+04
  23 F= -.10365001E+04 E0= -.10365001E+04  d E =-.103650E+04
  24 F= -.10364911E+04 E0= -.10364911E+04  d E =-.103649E+04
  25 F= -.10365010E+04 E0= -.10365010E+04  d E =-.103650E+04
  26 F= -.10364849E+04 E0= -.10364849E+04  d E =-.103648E+04
   1 F= -.10364849E+04 E0= -.10364849E+04  d E =-.603616E-13
   1 F= -.10365009E+04 E0= -.10365009E+04  d E =-.387552E-17

       N       E                     dE             d eps       ncg     rms          rms(c)
...
DAV:   8    -0.103650077571E+04    0.77155E-03   -0.19111E-01   784   0.340E+00    0.900E-01
DAV:   9    -0.103650067559E+04    0.10012E-03   -0.74159E-02   712   0.221E+00    0.386E-01
DAV:  10    -0.103650116557E+04   -0.48999E-03   -0.20846E-02   704   0.154E+00    0.277E-01
DAV:  11    -0.103650078391E+04    0.38166E-03   -0.59009E-03   640   0.799E-01    0.150E-01
DAV:  12    -0.103650089549E+04   -0.11158E-03   -0.18280E-03   504   0.367E-01    0.101E-01
DAV:  13    -0.103650092022E+04   -0.24726E-04   -0.62991E-04   384   0.219E-01
   1 F= -.10365009E+04 E0= -.10365009E+04  d E =-.387552E-17

  free  energy   TOTEN  =     -1036.50092022 eV
  energy  without entropy=    -1036.50092022  energy(sigma->0) =    -1036.50092022
```

At this charge every ion could keep its nominal one. It started from the perfect crystal's positions, slightly shaken. In 29 steps F fell by 0.91 eV, E0 ended at −1036.5009 eV, and the largest force ended at 0.047 eV/Å. Its electrons are even in number, and this run had no unpaired spins. The relaxation and the second sampling of k took 40 min of wall time on 16 CPU cores.

Its atoms are Na 1 to 9, Ca 10, Cu 11 to 18, Br 19 to 54, Pd 55 to 56 and Hg 57 to 63. These are the relaxed atoms nearest to the defect, and any others that moved far.

| Atom | From the defect (Å) | Offset x, y, z (Å) | Moved (Å) |
|---|---|---|---|
| Hg57 (the defect's) | 0.00 | 0.00 0.00 0.00 | 0.40 |
| Cu17 | 2.63 | −1.61 −0.48 −2.03 | 0.27 |
| Br29 | 2.65 | −0.91 1.82 1.70 | 0.47 |
| Br38 | 2.80 | 0.44 −1.96 −1.95 | 0.27 |
| Br43 | 2.83 | 2.62 1.05 −0.08 | 0.11 |
| Br25 | 3.13 | 0.66 −2.20 2.12 | 0.05 |
| Br42 | 3.15 | −1.04 1.92 −2.28 | 0.16 |
| Br36 | 3.25 | −3.03 −1.16 −0.23 | 0.18 |
| Na5 | 4.00 | 3.30 −0.89 2.08 | 0.08 |
| Na8 | 4.02 | −2.14 −2.70 2.08 | 0.21 |
| Na7 | 4.04 | 3.18 −0.95 −2.29 | 0.05 |
| Na2 | 4.04 | 1.76 3.06 1.97 | 0.16 |
| Na9 | 4.06 | 1.71 2.98 −2.16 | 0.07 |
| Hg59 | 4.23 | −0.21 0.06 4.22 | 0.03 |
| Cu15 | 4.59 | −2.94 3.16 1.57 | 0.51 |
| Hg63 | 5.06 | −0.22 0.29 −5.05 | 0.44 |

VASP's levels round the last filled one were these, in eV.

```
 k-point     1 :       0.2300   -0.2300   -0.3330
  band No.  band energies     occupation
    253       0.9950      2.00000
    254       1.0571      2.00000
    255       1.1250      2.00000
    256       1.1919      2.00000
    257       1.3124      2.00000
    258       1.3738      2.00000
    259       1.7775      0.00000
    260       1.9023      0.00000
    261       2.2459      0.00000
    262       2.5681      0.00000
    263       2.7743      0.00000
    264       3.0126      0.00000
```

The mean potential at the atoms differs from the perfect cell's so that +0.001 eV is added to each, and the perfect cell's highest filled level, 1.404 eV, is taken away. The shares are from VASP's projections on the atoms.

| Band | Level (eV) | Filling | Atoms spanned | Largest shares |
|---|---|---|---|---|
| 258 | −0.03 | 1.00 | 2.6 | Cu18 60%, Cu14 13%, Br27 5% |
| 259 | 0.38 | 0.00 | 6.1 | Pd55 37%, Br54 8%, Hg57 7% |

VASP's potentials at the atoms were these, in eV.

```
       1 -52.2613       2 -52.4486       3 -52.1740       4 -52.1800       5 -52.2504
       6 -52.4554       7 -52.2454       8 -52.2240       9 -52.3331      10 -51.8881
      11 -73.5993      12 -73.8794      13 -73.6872      14 -73.6232      15 -73.8775
      16 -74.3143      17 -74.2252      18 -73.3943      19 -69.0953      20 -68.8125
      21 -69.1390      22 -68.9886      23 -69.4887      24 -69.1387      25 -69.1198
      26 -68.7487      27 -69.2148      28 -69.1432      29 -69.4067      30 -69.2508
      31 -69.6167      32 -68.9457      33 -69.1145      34 -69.0335      35 -69.5313
      36 -68.8477      37 -69.0855      38 -69.4363      39 -68.8086      40 -69.1941
      41 -68.7662      42 -69.1738      43 -68.9422      44 -69.0413      45 -68.9002
      46 -68.9783      47 -68.4956      48 -68.6397      49 -68.8683      50 -68.9760
      51 -68.4906      52 -69.2478      53 -69.1594      54 -69.0789      55 -83.8135
      56 -83.9855      57 -47.3499      58 -47.2267      59 -47.2030      60 -47.3628
      61 -47.2281      62 -47.2394      63 -47.1932
```

The point-charge model gives +0.177 eV for the images. Beyond 5.95 Å the 33 far atoms' potentials differ from the model's by +0.048 V, with a scatter of 0.067 V. So E_corr = 0.177 − (+1)(0.048) = +0.130 eV.

E_defect − E_perfect = −1036.5009 − (−996.5568) = −39.944 eV.

With the second sampling of k the same atoms gave this.

```
   1 F= -.10366054E+04 E0= -.10366054E+04  d E =-.213885E-26
```

There the difference is −1036.6054 − (−996.6593) = −39.946 eV. The error bar is √(0.002² + 0.067² + 0.002²), which is rounded to 0.07 eV.

Against the pure elements, with E_F = 0, E_f = −39.944 + (0.130) + (−10.538) − (−49.055) + (+1)(0.554) = −0.74 ± 0.07 eV. It becomes −0.74 + (−0.02) − (−0.40) = −0.36 eV when fixed by the rival phases.

##### Charge 0

VASP printed this energy after each step of the relaxation, in eV, and then these last iterations.

```
   1 F= -.10344827E+04 E0= -.10344827E+04  d E =-.101743E-17  mag=     0.9975
   1 F= -.10346956E+04 E0= -.10346956E+04  d E =-.103470E+04  mag=     1.0001
   2 F= -.10347783E+04 E0= -.10347783E+04  d E =-.103478E+04  mag=     0.9999
   3 F= -.10348039E+04 E0= -.10348039E+04  d E =-.103480E+04  mag=     1.0000
   4 F= -.10348335E+04 E0= -.10348335E+04  d E =-.103483E+04  mag=     1.0000
   5 F= -.10348486E+04 E0= -.10348486E+04  d E =-.103485E+04  mag=     1.0000
   6 F= -.10348621E+04 E0= -.10348621E+04  d E =-.103486E+04  mag=     0.9999
   7 F= -.10348717E+04 E0= -.10348717E+04  d E =-.103487E+04  mag=     1.0001
   8 F= -.10348404E+04 E0= -.10348404E+04  d E =-.103484E+04  mag=     1.0000
   9 F= -.10348851E+04 E0= -.10348851E+04  d E =-.103489E+04  mag=     1.0000
  10 F= -.10348916E+04 E0= -.10348916E+04  d E =-.103489E+04  mag=     1.0000
  11 F= -.10348967E+04 E0= -.10348967E+04  d E =-.103490E+04  mag=     1.0000
  12 F= -.10348966E+04 E0= -.10348966E+04  d E =-.103490E+04  mag=     1.0000
  13 F= -.10349062E+04 E0= -.10349062E+04  d E =-.103491E+04  mag=     1.0000
  14 F= -.10349116E+04 E0= -.10349116E+04  d E =-.103491E+04  mag=     1.0000
  15 F= -.10349151E+04 E0= -.10349151E+04  d E =-.103492E+04  mag=     1.0000
  16 F= -.10349167E+04 E0= -.10349167E+04  d E =-.103492E+04  mag=     1.0000
  17 F= -.10349197E+04 E0= -.10349197E+04  d E =-.103492E+04  mag=     1.0000
  18 F= -.10349214E+04 E0= -.10349214E+04  d E =-.103492E+04  mag=     1.0000
   1 F= -.10349230E+04 E0= -.10349230E+04  d E =-.317406E-14  mag=     1.0000

       N       E                     dE             d eps       ncg     rms          rms(c)
...
DAV:   3    -0.103492572613E+04    0.18373E-01   -0.16287E-01  1520   0.270E+00    0.105E+00
DAV:   4    -0.103492468462E+04    0.10415E-02   -0.10652E-01  1680   0.297E+00    0.686E-01
DAV:   5    -0.103492344231E+04    0.12423E-02   -0.26559E-02  1560   0.162E+00    0.269E-01
DAV:   6    -0.103492337155E+04    0.70765E-04   -0.66853E-03  1400   0.743E-01    0.215E-01
DAV:   7    -0.103492300346E+04    0.36809E-03   -0.25250E-03  1344   0.412E-01    0.882E-02
DAV:   8    -0.103492300439E+04   -0.93281E-06   -0.65496E-04   864   0.248E-01
   1 F= -.10349230E+04 E0= -.10349230E+04  d E =-.317406E-14  mag=     1.0000

  free  energy   TOTEN  =     -1034.92300439 eV
  energy  without entropy=    -1034.92300439  energy(sigma->0) =    -1034.92300439
```

It has 1 electron more than the nominal charges would give. It started from PET-MAD's structure, with the bonds round one or two ions bent to hold the extra charge, slightly shaken. In 20 steps F fell by 0.44 eV, E0 ended at −1034.9230 eV, and the largest force ended at 0.029 eV/Å. The cell's moment is 1.00 μB. The relaxation and the second sampling of k took 39 min of wall time on 16 CPU cores.

Its atoms are Na 1 to 9, Ca 10, Cu 11 to 18, Br 19 to 54, Pd 55 to 56 and Hg 57 to 63. These are the relaxed atoms nearest to the defect, and any others that moved far or hold much spin, with the moments that VASP found in their spheres.

| Atom | From the defect (Å) | Offset x, y, z (Å) | Moved (Å) | Moment (μB) |
|---|---|---|---|---|
| Hg57 (the defect's) | 0.00 | 0.00 0.00 0.00 | 0.66 | 0.01 |
| Cu17 | 2.66 | −1.56 −0.20 −2.14 | 0.31 | 0.00 |
| Br25 | 2.74 | 0.61 −1.85 1.92 | 0.13 | 0.00 |
| Br29 | 2.80 | −0.96 2.19 1.46 | 0.54 | 0.01 |
| Br43 | 2.94 | 2.60 1.34 −0.25 | 0.12 | 0.00 |
| Br38 | 2.95 | 0.41 −1.66 −2.40 | 0.54 | 0.01 |
| Br36 | 3.21 | −3.08 −0.83 −0.38 | 0.17 | 0.00 |
| Br42 | 3.40 | −1.06 2.19 −2.37 | 0.10 | 0.00 |
| Na8 | 3.82 | −2.15 −2.49 1.93 | 0.27 | 0.00 |
| Na5 | 3.86 | 3.26 −0.62 1.96 | 0.10 | 0.00 |
| Hg59 | 3.95 | −0.31 0.45 3.91 | 0.21 | 0.00 |
| Na7 | 4.05 | 3.13 −0.63 −2.50 | 0.08 | 0.00 |
| Na2 | 4.13 | 1.67 3.35 1.75 | 0.13 | 0.00 |
| Na9 | 4.29 | 1.66 3.24 −2.28 | 0.09 | 0.00 |
| Cu15 | 4.83 | −2.98 3.51 1.46 | 0.56 | 0.02 |
| Br19 | 5.16 | −2.59 −0.55 −4.43 | 0.32 | 0.00 |
| Hg63 | 5.19 | −0.17 0.53 −5.16 | 0.40 | 0.00 |
| Pd55 | 5.45 | 1.13 −3.62 3.91 | 0.16 | 0.54 |
| Cu13 | 7.17 | 0.27 −3.37 6.33 | 0.48 | 0.12 |
| Br54 | 8.19 | 5.35 0.32 −6.20 | 0.46 | 0.04 |

VASP's levels round the last filled one were these, in eV.

```
 spin component 1
 k-point     1 :       0.2300   -0.2300   -0.3330
  band No.  band energies     occupation
    254       1.0604      1.00000
    255       1.1362      1.00000
    256       1.1692      1.00000
    257       1.2472      1.00000
    258       1.3977      1.00000
    259       1.5023      1.00000
    260       1.8373      0.00000
    261       2.1924      0.00000
    262       2.5236      0.00000
    263       2.7027      0.00000
    264       2.9454      0.00000
    265       3.0654      0.00000
 spin component 2
 k-point     1 :       0.2300   -0.2300   -0.3330
  band No.  band energies     occupation
    253       1.0449      1.00000
    254       1.0763      1.00000
    255       1.1666      1.00000
    256       1.2458      1.00000
    257       1.4288      1.00000
    258       1.4498      1.00000
    259       1.8425      0.00000
    260       1.9796      0.00000
    261       2.3508      0.00000
    262       2.6507      0.00000
    263       2.7386      0.00000
    264       2.9535      0.00000
```

The mean potential at the atoms differs from the perfect cell's so that −0.024 eV is added to each, and the perfect cell's highest filled level, 1.404 eV, is taken away. The shares are from VASP's projections on the atoms.

| Spin | Band | Level (eV) | Filling | Atoms spanned | Largest shares |
|---|---|---|---|---|---|
| up | 259 | 0.07 | 1.00 | 9.1 | Pd55 23%, Cu18 18%, Cu13 11% |
| up | 260 | 0.41 | 0.00 | 3.4 | Pd56 51%, Br31 10%, Br21 9% |
| down | 258 | 0.02 | 1.00 | 7.3 | Pd55 24%, Cu18 23%, Cu13 11% |
| down | 259 | 0.41 | 0.00 | 3.5 | Pd56 50%, Br31 9%, Br21 9% |

E_defect − E_perfect = −1034.9230 − (−996.5568) = −38.366 eV.

With the second sampling of k the same atoms gave this.

```
   1 F= -.10350172E+04 E0= -.10350172E+04  d E =-.256448E-36  mag=     1.0000
```

There the difference is −1035.0172 − (−996.6593) = −38.358 eV. The error bar is √(0.008² + 0.002²), which is rounded to 0.01 eV.

Against the pure elements, with E_F = 0, E_f = −38.366 + (−10.538) − (−49.055) = 0.15 ± 0.01 eV. It becomes 0.15 + (−0.02) − (−0.40) = 0.53 eV when fixed by the rival phases.

##### Charge −1

VASP printed this energy after each step of the relaxation, in eV, and then these last iterations.

```
   1 F= -.10318509E+04 E0= -.10318463E+04  d E =-.922159E-02  mag=     0.2267
   1 F= -.10325455E+04 E0= -.10325423E+04  d E =-.103255E+04  mag=     0.0004
   2 F= -.10328065E+04 E0= -.10328062E+04  d E =-.103281E+04  mag=    -0.0008
   3 F= -.10329171E+04 E0= -.10329171E+04  d E =-.103292E+04  mag=     0.0001
   4 F= -.10329884E+04 E0= -.10329884E+04  d E =-.103299E+04  mag=    -0.0002
   5 F= -.10330362E+04 E0= -.10330362E+04  d E =-.103304E+04  mag=    -0.0001
   6 F= -.10330671E+04 E0= -.10330671E+04  d E =-.103307E+04  mag=    -0.0000
   7 F= -.10330907E+04 E0= -.10330907E+04  d E =-.103309E+04  mag=    -0.0002
   8 F= -.10331028E+04 E0= -.10331028E+04  d E =-.103310E+04  mag=    -0.0002
   9 F= -.10331088E+04 E0= -.10331088E+04  d E =-.103311E+04  mag=     0.0000
  10 F= -.10331177E+04 E0= -.10331177E+04  d E =-.103312E+04  mag=    -0.0001
  11 F= -.10331240E+04 E0= -.10331240E+04  d E =-.103312E+04  mag=    -0.0002
  12 F= -.10331300E+04 E0= -.10331300E+04  d E =-.103313E+04  mag=    -0.0000
  13 F= -.10331403E+04 E0= -.10331403E+04  d E =-.103314E+04  mag=     0.0000
  14 F= -.10331518E+04 E0= -.10331518E+04  d E =-.103315E+04  mag=    -0.0000
  15 F= -.10331597E+04 E0= -.10331597E+04  d E =-.103316E+04  mag=     0.0000
  16 F= -.10331639E+04 E0= -.10331639E+04  d E =-.103316E+04  mag=    -0.0000
  17 F= -.10331662E+04 E0= -.10331662E+04  d E =-.103317E+04  mag=     0.0000
  18 F= -.10331670E+04 E0= -.10331670E+04  d E =-.103317E+04  mag=     0.0000
   1 F= -.10331683E+04 E0= -.10331683E+04  d E =-.166598E-11  mag=     0.0000

       N       E                     dE             d eps       ncg     rms          rms(c)
...
DAV:   3    -0.103317612510E+04    0.31586E-01   -0.19899E-01  1552   0.375E+00    0.869E-01
DAV:   4    -0.103316992566E+04    0.61994E-02   -0.11558E-01  1760   0.334E+00    0.534E-01
DAV:   5    -0.103316878663E+04    0.11390E-02   -0.30581E-02  1728   0.121E+00    0.231E-01
DAV:   6    -0.103316871012E+04    0.76511E-04   -0.64265E-03  1504   0.579E-01    0.193E-01
DAV:   7    -0.103316833045E+04    0.37967E-03   -0.26674E-03  1312   0.522E-01    0.747E-02
DAV:   8    -0.103316825586E+04    0.74594E-04   -0.52142E-04   816   0.176E-01
   1 F= -.10331683E+04 E0= -.10331683E+04  d E =-.166598E-11  mag=     0.0000

  free  energy   TOTEN  =     -1033.16825586 eV
  energy  without entropy=    -1033.16825586  energy(sigma->0) =    -1033.16825586
```

It has 2 electrons more than the nominal charges would give. It started from the perfect crystal's positions, with the bonds round one or two ions bent to hold the extra charge, slightly shaken. In 20 steps F fell by 1.32 eV, E0 ended at −1033.1683 eV, and the largest force ended at 0.038 eV/Å. The cell's moment is 0.00 μB. The relaxation and the second sampling of k took 44 min of wall time on 16 CPU cores.

Its atoms are Na 1 to 9, Ca 10, Cu 11 to 18, Br 19 to 54, Pd 55 to 56 and Hg 57 to 63. These are the relaxed atoms nearest to the defect, and any others that moved far or hold much spin, with the moments that VASP found in their spheres.

| Atom | From the defect (Å) | Offset x, y, z (Å) | Moved (Å) | Moment (μB) |
|---|---|---|---|---|
| Hg57 (the defect's) | 0.00 | 0.00 0.00 0.00 | 0.84 | 0.00 |
| Cu17 | 2.84 | −1.66 −0.01 −2.31 | 0.23 | 0.00 |
| Br25 | 2.90 | 0.52 −1.83 2.18 | 0.25 | 0.00 |
| Br29 | 3.07 | −1.17 2.42 1.49 | 0.56 | 0.00 |
| Br38 | 3.13 | 0.18 −1.59 −2.69 | 0.83 | 0.00 |
| Br43 | 3.27 | 2.73 1.78 −0.24 | 0.53 | 0.00 |
| Br36 | 3.33 | −3.23 −0.63 −0.51 | 0.10 | 0.00 |
| Br42 | 3.55 | −1.28 2.41 −2.27 | 0.06 | 0.00 |
| Na5 | 3.61 | 3.04 −0.34 1.92 | 0.10 | 0.00 |
| Na8 | 3.69 | −2.28 −2.24 1.85 | 0.24 | 0.00 |
| Na7 | 3.76 | 2.85 −0.41 −2.41 | 0.09 | 0.00 |
| Hg59 | 3.89 | −0.54 0.72 3.78 | 0.31 | 0.00 |
| Na2 | 4.21 | 1.45 3.55 1.74 | 0.11 | 0.00 |
| Br51 | 4.34 | 3.70 −2.24 −0.33 | 0.13 | 0.00 |
| Cu15 | 5.07 | −3.19 3.69 1.40 | 0.53 | 0.00 |
| Br54 | 7.96 | 1.39 −4.86 6.15 | 0.32 | 0.00 |
| Cu11 | 8.01 | 1.83 −0.60 7.78 | 0.31 | 0.00 |

VASP's levels round the last filled one were these, in eV. The second spin's were the same.

```
 spin component 1
 k-point     1 :       0.2300   -0.2300   -0.3330
  band No.  band energies     occupation
    254       1.1333      1.00000
    255       1.1898      1.00000
    256       1.2553      1.00000
    257       1.4035      1.00000
    258       1.4515      1.00000
    259       1.6130      1.00000
    260       1.8784      0.00000
    261       2.2464      0.00000
    262       2.4622      0.00000
    263       2.6037      0.00000
    264       2.8772      0.00000
    265       3.0037      0.00000
```

The mean potential at the atoms differs from the perfect cell's so that −0.033 eV is added to each, and the perfect cell's highest filled level, 1.404 eV, is taken away. The shares are from VASP's projections on the atoms.

| Band | Level (eV) | Filling | Atoms spanned | Largest shares |
|---|---|---|---|---|
| 259 | 0.18 | 1.00 | 11.2 | Cu13 20%, Pd55 15%, Cu18 7% |
| 260 | 0.44 | 0.00 | 3.4 | Pd56 51%, Br21 10%, Br31 9% |

VASP's potentials at the atoms were these, in eV.

```
       1 -52.2168       2 -52.4310       3 -52.3294       4 -52.3331       5 -52.4363
       6 -52.5261       7 -52.3875       8 -52.4098       9 -52.4077      10 -52.0120
      11 -73.6518      12 -73.8397      13 -73.5387      14 -73.4758      15 -73.6647
      16 -74.4068      17 -74.0576      18 -73.3228      19 -68.9182      20 -68.6026
      21 -69.1082      22 -69.0289      23 -69.5276      24 -69.1311      25 -69.2014
      26 -68.8386      27 -69.0490      28 -69.1478      29 -68.6502      30 -69.2761
      31 -69.5891      32 -69.0053      33 -69.1379      34 -69.1267      35 -69.1390
      36 -68.8114      37 -69.1674      38 -69.0369      39 -68.8126      40 -69.2606
      41 -68.7972      42 -69.1871      43 -68.4619      44 -69.0785      45 -68.9370
      46 -68.8832      47 -68.6127      48 -68.6507      49 -68.9263      50 -69.0549
      51 -68.6506      52 -69.1610      53 -69.1901      54 -68.7341      55 -83.2020
      56 -83.7930      57 -45.9956      58 -47.2902      59 -47.2085      60 -47.4506
      61 -47.2888      62 -47.2964      63 -47.1981
```

The point-charge model gives +0.177 eV for the images. Beyond 5.95 Å the 31 far atoms' potentials differ from the model's by −0.075 V, with a scatter of 0.104 V. So E_corr = 0.177 − (−1)(−0.075) = +0.103 eV.

E_defect − E_perfect = −1033.1683 − (−996.5568) = −36.611 eV.

With the second sampling of k the same atoms gave this.

```
   1 F= -.10332590E+04 E0= -.10332590E+04  d E =-.245377E-17  mag=     0.0000
```

There the difference is −1033.2590 − (−996.6593) = −36.600 eV. The error bar is √(0.012² + 0.104² + 0.002²), which is rounded to 0.11 eV.

Against the pure elements, with E_F = 0, E_f = −36.611 + (0.103) + (−10.538) − (−49.055) + (−1)(0.554) = 1.45 ± 0.11 eV. It becomes 1.45 + (−0.02) − (−0.40) = 1.84 eV when fixed by the rival phases.

##### Its transition levels

Its lowest states cross where E_F = (0.15 − (−0.74))/1 = 0.89 eV, from +1 to 0 and E_F = (1.45 − (0.15))/1 = 1.30 eV, from 0 to −1.

#### The Hg-on-Pd antisite, on site Pd1

##### Charge 0

VASP printed this energy after each step of the relaxation, in eV, and then these last iterations.

```
   1 F= -.10231948E+04 E0= -.10231948E+04  d E =-.406585E-12
   1 F= -.10232873E+04 E0= -.10232873E+04  d E =-.102329E+04
   2 F= -.10233174E+04 E0= -.10233174E+04  d E =-.102332E+04
   3 F= -.10233315E+04 E0= -.10233315E+04  d E =-.102333E+04
   4 F= -.10233446E+04 E0= -.10233446E+04  d E =-.102334E+04
   5 F= -.10233534E+04 E0= -.10233534E+04  d E =-.102335E+04
   6 F= -.10233588E+04 E0= -.10233588E+04  d E =-.102336E+04
   7 F= -.10233623E+04 E0= -.10233623E+04  d E =-.102336E+04
   8 F= -.10233646E+04 E0= -.10233646E+04  d E =-.102336E+04
   9 F= -.10233658E+04 E0= -.10233658E+04  d E =-.102337E+04
  10 F= -.10233674E+04 E0= -.10233674E+04  d E =-.102337E+04
   1 F= -.10233683E+04 E0= -.10233683E+04  d E =-.180754E-19

       N       E                     dE             d eps       ncg     rms          rms(c)
...
DAV:   3    -0.102337121983E+04    0.16852E-01   -0.11716E-01   728   0.344E+00    0.718E-01
DAV:   4    -0.102336837455E+04    0.28453E-02   -0.63531E-02   784   0.304E+00    0.417E-01
DAV:   5    -0.102336844692E+04   -0.72372E-04   -0.15429E-02   800   0.113E+00    0.190E-01
DAV:   6    -0.102336850217E+04   -0.55247E-04   -0.35345E-03   680   0.457E-01    0.166E-01
DAV:   7    -0.102336827581E+04    0.22635E-03   -0.12872E-03   560   0.361E-01    0.556E-02
DAV:   8    -0.102336829477E+04   -0.18961E-04   -0.52319E-04   440   0.182E-01
   1 F= -.10233683E+04 E0= -.10233683E+04  d E =-.180754E-19

  free  energy   TOTEN  =     -1023.36829477 eV
  energy  without entropy=    -1023.36829477  energy(sigma->0) =    -1023.36829477
```

At this charge every ion could keep its nominal one. It started from PET-MAD's structure, slightly shaken. In 12 steps F fell by 0.17 eV, E0 ended at −1023.3683 eV, and the largest force ended at 0.031 eV/Å. Its electrons are even in number, and this run had no unpaired spins. The relaxation and the second sampling of k took 25 min of wall time on 16 CPU cores.

Its atoms are Na 1 to 9, Ca 10, Cu 11 to 19, Br 20 to 55, Pd 56 and Hg 57 to 63. These are the relaxed atoms nearest to the defect, and any others that moved far.

| Atom | From the defect (Å) | Offset x, y, z (Å) | Moved (Å) |
|---|---|---|---|
| Hg57 (the defect's) | 0.00 | 0.00 0.00 0.00 | 0.14 |
| Cu13 | 2.60 | −1.45 −0.24 2.14 | 0.47 |
| Br21 | 2.65 | 2.50 0.88 −0.01 | 0.31 |
| Br26 | 2.87 | −0.67 1.78 −2.15 | 0.38 |
| Br36 | 2.93 | −2.80 −0.85 0.14 | 0.30 |
| Br55 | 2.98 | 0.36 −1.82 2.34 | 0.48 |
| Br22 | 3.04 | 0.60 −2.28 −1.92 | 0.21 |
| Br47 | 3.31 | −0.87 2.12 2.39 | 0.44 |
| Na1 | 3.87 | 3.06 −0.95 2.16 | 0.06 |
| Pd56 | 3.96 | 1.20 −3.78 −0.02 | 0.07 |
| Na4 | 3.98 | 3.22 −0.97 −2.13 | 0.07 |
| Na5 | 4.06 | 2.02 2.89 −2.02 | 0.06 |
| Na8 | 4.11 | −3.41 1.12 −2.01 | 0.11 |
| Hg59 | 4.17 | −1.57 3.86 0.06 | 0.15 |
| Cu16 | 5.33 | 0.20 −4.74 −2.43 | 0.37 |
| Cu14 | 5.46 | −1.04 3.55 −4.02 | 0.51 |

VASP's levels round the last filled one were these, in eV.

```
 k-point     1 :       0.2300   -0.2300   -0.3330
  band No.  band energies     occupation
    254       1.0068      2.00000
    255       1.0836      2.00000
    256       1.1928      2.00000
    257       1.2055      2.00000
    258       1.3000      2.00000
    259       1.4431      2.00000
    260       1.7258      0.00000
    261       2.2672      0.00000
    262       2.3761      0.00000
    263       2.5966      0.00000
    264       2.8716      0.00000
    265       3.0502      0.00000
```

The mean potential at the atoms differs from the perfect cell's so that +0.022 eV is added to each, and the perfect cell's highest filled level, 1.404 eV, is taken away. The shares are from VASP's projections on the atoms.

| Band | Level (eV) | Filling | Atoms spanned | Largest shares |
|---|---|---|---|---|
| 259 | 0.06 | 1.00 | 2.8 | Cu19 57%, Cu15 16%, Br28 5% |
| 260 | 0.34 | 0.00 | 3.3 | Pd56 51%, Br32 10%, Br22 9% |

E_defect − E_perfect = −1023.3683 − (−996.5568) = −26.812 eV.

With the second sampling of k the same atoms gave this.

```
   1 F= -.10234690E+04 E0= -.10234690E+04  d E =-.596441E-13
```

There the difference is −1023.4690 − (−996.6593) = −26.810 eV. The error bar is √(0.002² + 0.001²), which is rounded to 0.01 eV.

Against the pure elements, with E_F = 0, E_f = −26.812 − (−49.055) + (−22.691) = −0.45 ± 0.01 eV. It becomes −0.45 − (−0.40) + (−0.05) = −0.10 eV when fixed by the rival phases.

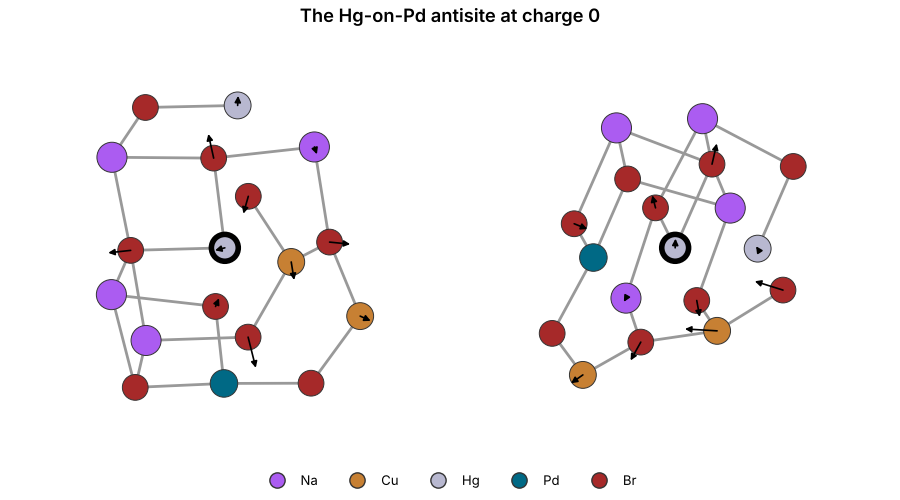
The relaxed atoms within 4.9 Å of the Hg-on-Pd antisite at charge 0, in two views. The defect's own atom has a thick black ring. An arrow starts at an atom's new place and shows the move that brought it there, 2 times enlarged, where that is over 0.1 Å.

##### Its transition levels

Only charge 0 counts as a state of its own, so no level is found.

#### The Pd vacancy, on site Pd1

##### Charge 0

VASP printed this energy after each step of the relaxation, in eV, and then these last iterations.

```
   1 F= -.97067627E+03 E0= -.97067581E+03  d E =-.925668E-03  mag=     2.0000
   1 F= -.97313845E+03 E0= -.97313824E+03  d E =-.973138E+03  mag=     2.0000
   2 F= -.97332001E+03 E0= -.97331998E+03  d E =-.973320E+03  mag=     2.0000
   3 F= -.97342619E+03 E0= -.97342617E+03  d E =-.973426E+03  mag=     2.0000
   4 F= -.97350977E+03 E0= -.97350976E+03  d E =-.973510E+03  mag=     2.0000
   5 F= -.97344980E+03 E0= -.97344980E+03  d E =-.973450E+03  mag=     2.0000
   6 F= -.97338340E+03 E0= -.97338340E+03  d E =-.973383E+03  mag=     2.0000
   7 F= -.97341311E+03 E0= -.97341311E+03  d E =-.973413E+03  mag=     2.0000
   8 F= -.97347075E+03 E0= -.97347075E+03  d E =-.973471E+03  mag=     2.0000
   9 F= -.97335048E+03 E0= -.97335048E+03  d E =-.973350E+03  mag=     2.0000
  10 F= -.97343646E+03 E0= -.97343646E+03  d E =-.973436E+03  mag=     2.0000
  11 F= -.97351024E+03 E0= -.97351024E+03  d E =-.973510E+03  mag=     2.0000
  12 F= -.97358687E+03 E0= -.97358687E+03  d E =-.973587E+03  mag=     2.0000
  13 F= -.97346313E+03 E0= -.97346313E+03  d E =-.973463E+03  mag=     2.0000
  14 F= -.97338153E+03 E0= -.97338153E+03  d E =-.973382E+03  mag=     2.0000
  15 F= -.97350077E+03 E0= -.97350077E+03  d E =-.973501E+03  mag=     2.0000
  16 F= -.97351762E+03 E0= -.97351762E+03  d E =-.973518E+03  mag=     2.0000
  17 F= -.97357412E+03 E0= -.97357412E+03  d E =-.973574E+03  mag=     2.0000
  18 F= -.97359566E+03 E0= -.97359566E+03  d E =-.973596E+03  mag=     2.0000
  19 F= -.97368235E+03 E0= -.97368235E+03  d E =-.973682E+03  mag=     2.0000
  20 F= -.97355787E+03 E0= -.97355787E+03  d E =-.973558E+03  mag=     2.0000
  21 F= -.97368546E+03 E0= -.97368546E+03  d E =-.973685E+03  mag=     2.0000
  22 F= -.97370149E+03 E0= -.97370149E+03  d E =-.973701E+03  mag=     2.0000
  23 F= -.97349356E+03 E0= -.97349356E+03  d E =-.973494E+03  mag=     2.0000
  24 F= -.97367607E+03 E0= -.97367607E+03  d E =-.973676E+03  mag=     2.0000
  25 F= -.97370807E+03 E0= -.97370807E+03  d E =-.973708E+03  mag=     2.0000
  26 F= -.97371101E+03 E0= -.97371101E+03  d E =-.973711E+03  mag=     2.0000
  27 F= -.97371208E+03 E0= -.97371208E+03  d E =-.973712E+03  mag=     2.0000
  28 F= -.97369055E+03 E0= -.97369055E+03  d E =-.973691E+03  mag=     2.0000
  29 F= -.97368002E+03 E0= -.97368002E+03  d E =-.973680E+03  mag=     2.0000
  30 F= -.97367166E+03 E0= -.97367166E+03  d E =-.973672E+03  mag=     2.0000
  31 F= -.97368437E+03 E0= -.97368437E+03  d E =-.973684E+03  mag=     2.0000
  32 F= -.97372483E+03 E0= -.97372483E+03  d E =-.973725E+03  mag=     2.0000
  33 F= -.97357342E+03 E0= -.97357342E+03  d E =-.973573E+03  mag=     2.0000
  34 F= -.97372138E+03 E0= -.97372138E+03  d E =-.973721E+03  mag=     2.0000
  35 F= -.97373587E+03 E0= -.97373587E+03  d E =-.973736E+03  mag=     2.0000
  36 F= -.97357189E+03 E0= -.97357189E+03  d E =-.973572E+03  mag=     2.0000
  37 F= -.97372806E+03 E0= -.97372806E+03  d E =-.973728E+03  mag=     2.0000
  38 F= -.97373890E+03 E0= -.97373890E+03  d E =-.973739E+03  mag=     2.0000
  39 F= -.97369539E+03 E0= -.97369539E+03  d E =-.973695E+03  mag=     2.0000
  40 F= -.97374199E+03 E0= -.97374199E+03  d E =-.973742E+03  mag=     2.0000
  41 F= -.97374508E+03 E0= -.97374508E+03  d E =-.973745E+03  mag=     2.0000
  42 F= -.97372494E+03 E0= -.97372494E+03  d E =-.973725E+03  mag=     2.0000
  43 F= -.97370015E+03 E0= -.97370015E+03  d E =-.973700E+03  mag=     2.0000
  44 F= -.97368470E+03 E0= -.97368470E+03  d E =-.973685E+03  mag=     2.0000
  45 F= -.97369945E+03 E0= -.97369945E+03  d E =-.973699E+03  mag=     2.0000
  46 F= -.97368410E+03 E0= -.97368410E+03  d E =-.973684E+03  mag=     2.0000
  47 F= -.97373804E+03 E0= -.97373804E+03  d E =-.973738E+03  mag=     2.0000
   1 F= -.97374213E+03 E0= -.97374213E+03  d E =-.530778E-07  mag=     2.0000

       N       E                     dE             d eps       ncg     rms          rms(c)
DAV:   1    -0.973742163103E+03   -0.97374E+03   -0.15323E-03   560   0.183E-01    0.213E-01
DAV:   2    -0.973742163632E+03   -0.52893E-06   -0.47175E-04   560   0.664E-02    0.194E-01
DAV:   3    -0.973742133635E+03    0.29997E-04   -0.12646E-04   560   0.447E-02
   1 F= -.97374213E+03 E0= -.97374213E+03  d E =-.530778E-07  mag=     2.0000

  free  energy   TOTEN  =      -973.74213364 eV
  energy  without entropy=     -973.74213358  energy(sigma->0) =     -973.74213361
```

It started from PET-MAD's structure, with the bonds round one or two ions bent to hold the extra charge, slightly shaken. In 49 steps F fell by 3.07 eV, E0 ended at −973.7421 eV, and the largest force ended at 0.252 eV/Å. The cell's moment is 2.00 μB. The relaxation and the second sampling of k took 178 min of wall time on 16 CPU cores.

Its atoms are Na 1 to 9, Ca 10, Cu 11 to 19, Br 20 to 55, Pd 56 and Hg 57 to 62. These are the relaxed atoms nearest to the defect, and any others that moved far or hold much spin, with the moments that VASP found in their spheres.

| Atom | From the defect (Å) | Offset x, y, z (Å) | Moved (Å) | Moment (μB) |
|---|---|---|---|---|
| Cu13 | 1.63 | −0.42 −0.19 1.56 | 1.28 | 0.33 |
| Br21 | 2.10 | 1.98 0.69 0.07 | 0.39 | 0.01 |
| Br36 | 2.44 | −2.30 −0.81 0.15 | 0.15 | 0.05 |
| Br26 | 2.99 | −0.64 1.87 −2.24 | 0.51 | 0.02 |
| Br22 | 3.01 | 0.63 −2.23 −1.92 | 0.30 | 0.02 |
| Br47 | 3.21 | −0.73 2.03 2.37 | 0.51 | 0.04 |
| Br55 | 3.22 | 0.67 −2.07 2.38 | 0.75 | 0.09 |
| Hg58 | 3.88 | −1.34 3.64 −0.02 | 0.21 | 0.00 |
| Na1 | 3.88 | 3.21 −0.89 2.00 | 0.11 | 0.00 |
| Na4 | 3.89 | 3.20 −0.86 −2.03 | 0.16 | 0.00 |
| Na5 | 3.89 | 2.03 2.78 −1.82 | 0.24 | 0.00 |
| Na8 | 3.91 | −3.25 0.99 −1.93 | 0.28 | 0.00 |
| Pd56 | 3.97 | 1.26 −3.76 −0.05 | 0.12 | 0.12 |
| Cu12 | 4.22 | −2.83 −3.13 0.09 | 0.16 | 0.08 |
| Cu11 | 4.86 | 0.91 2.63 3.99 | 0.27 | 0.11 |
| Cu16 | 5.23 | 0.54 −4.49 −2.61 | 0.23 | 0.14 |
| Cu14 | 5.42 | −0.99 3.52 −3.99 | 0.56 | 0.23 |
| Br50 | 6.22 | 4.34 3.98 2.02 | 0.30 | 0.01 |
| Hg62 | 6.30 | −4.99 −1.68 3.46 | 0.32 | 0.00 |
| Hg61 | 6.35 | −3.38 −3.48 −4.10 | 0.34 | 0.00 |
| Cu15 | 6.40 | −1.29 −0.38 −6.26 | 0.36 | 0.10 |
| Br20 | 6.65 | 4.47 −2.62 4.17 | 0.35 | 0.01 |
| Br28 | 6.68 | 1.50 5.00 4.17 | 0.32 | 0.04 |
| Cu18 | 7.43 | −2.77 3.38 −6.00 | 0.37 | 0.08 |
| Cu19 | 7.81 | 3.78 5.72 3.73 | 0.50 | 0.19 |

VASP's levels round the last filled one were these, in eV.

```
 spin component 1
 k-point     1 :       0.2300   -0.2300   -0.3330
  band No.  band energies     occupation
    249       0.5289      1.00000
    250       0.5825      1.00000
    251       0.6270      1.00000
    252       0.6706      1.00000
    253       0.6938      1.00000
    254       0.7105      1.00000
    255       1.5380      0.00000
    256       2.2191      0.00000
    257       2.6191      0.00000
    258       2.8041      0.00000
    259       2.8826      0.00000
    260       3.0819      0.00000
 spin component 2
 k-point     1 :       0.2300   -0.2300   -0.3330
  band No.  band energies     occupation
    247       0.5942      1.00000
    248       0.6562      1.00000
    249       0.6873      1.00000
    250       0.7450      1.00000
    251       0.7975      1.00000
    252       0.9271      1.00000
    253       1.0672      0.00000
    254       1.1156      0.00000
    255       1.6134      0.00000
    256       2.2295      0.00000
    257       2.6281      0.00000
    258       2.8109      0.00000
```

The mean potential at the atoms differs from the perfect cell's so that +0.184 eV is added to each, and the perfect cell's highest filled level, 1.404 eV, is taken away. The shares are from VASP's projections on the atoms.

| Spin | Band | Level (eV) | Filling | Atoms spanned | Largest shares |
|---|---|---|---|---|---|
| up | 254 | −0.51 | 1.00 | 5.8 | Cu12 39%, Cu19 8%, Cu11 7% |
| up | 255 | 0.32 | 0.00 | 3.3 | Pd56 51%, Br32 11%, Br22 10% |
| down | 252 | −0.29 | 1.00 | 10.2 | Cu19 22%, Cu13 13%, Cu15 10% |
| down | 253 | −0.15 | 0.00 | 10.7 | Cu19 19%, Cu14 16%, Cu15 10% |
| down | 255 | 0.39 | 0.00 | 3.4 | Pd56 50%, Br32 11%, Br22 10% |

The orbital that holds the hole, or part of it, spans 10.7 atoms and lies near the valence band's edge, so the hole has gone to the band. From this start the defect doesn't localise that carrier, so this isn't counted as a charge state of its own. The carrier is taken as free, which leaves out any weaker binding.

##### Charge −1

VASP printed this energy after each step of the relaxation, in eV, and then these last iterations.

```
   1 F= -.97122311E+03 E0= -.97122281E+03  d E =-.591229E-03  mag=     0.9996
   1 F= -.97192055E+03 E0= -.97191869E+03  d E =-.971921E+03  mag=     0.9996
   2 F= -.97224385E+03 E0= -.97224216E+03  d E =-.972244E+03  mag=     1.0009
   3 F= -.97235045E+03 E0= -.97234910E+03  d E =-.972350E+03  mag=     1.0006
   4 F= -.97243480E+03 E0= -.97243473E+03  d E =-.972435E+03  mag=     1.0002
   5 F= -.97242343E+03 E0= -.97242343E+03  d E =-.972423E+03  mag=     1.0001
   6 F= -.97249958E+03 E0= -.97249956E+03  d E =-.972500E+03  mag=     1.0001
   7 F= -.97254812E+03 E0= -.97254807E+03  d E =-.972548E+03  mag=     1.0001
   8 F= -.97256662E+03 E0= -.97256657E+03  d E =-.972567E+03  mag=     1.0002
   9 F= -.97257274E+03 E0= -.97257269E+03  d E =-.972573E+03  mag=     0.9999
  10 F= -.97257982E+03 E0= -.97257976E+03  d E =-.972580E+03  mag=     0.9999
  11 F= -.97258516E+03 E0= -.97258499E+03  d E =-.972585E+03  mag=     1.0001
  12 F= -.97258991E+03 E0= -.97258972E+03  d E =-.972590E+03  mag=     0.9999
  13 F= -.97259392E+03 E0= -.97259371E+03  d E =-.972594E+03  mag=     1.0000
  14 F= -.97259647E+03 E0= -.97259624E+03  d E =-.972596E+03  mag=     1.0000
  15 F= -.97259725E+03 E0= -.97259703E+03  d E =-.972597E+03  mag=     0.9999
  16 F= -.97260122E+03 E0= -.97260098E+03  d E =-.972601E+03  mag=     0.9999
  17 F= -.97260329E+03 E0= -.97260303E+03  d E =-.972603E+03  mag=     1.0000
  18 F= -.97260525E+03 E0= -.97260501E+03  d E =-.972605E+03  mag=     0.9999
  19 F= -.97260570E+03 E0= -.97260553E+03  d E =-.972606E+03  mag=     1.0000
  20 F= -.97261014E+03 E0= -.97260996E+03  d E =-.972610E+03  mag=     1.0000
  21 F= -.97261364E+03 E0= -.97261344E+03  d E =-.972614E+03  mag=     0.9999
  22 F= -.97260710E+03 E0= -.97260696E+03  d E =-.972607E+03  mag=     1.0000
  23 F= -.97262074E+03 E0= -.97262061E+03  d E =-.972621E+03  mag=     1.0000
  24 F= -.97262026E+03 E0= -.97262011E+03  d E =-.972620E+03  mag=     1.0000
  25 F= -.97262521E+03 E0= -.97262510E+03  d E =-.972625E+03  mag=     1.0000
  26 F= -.97260721E+03 E0= -.97260714E+03  d E =-.972607E+03  mag=     1.0000
  27 F= -.97252047E+03 E0= -.97252043E+03  d E =-.972520E+03  mag=     1.0000
  28 F= -.97261457E+03 E0= -.97261451E+03  d E =-.972615E+03  mag=     1.0000
  29 F= -.97263183E+03 E0= -.97263175E+03  d E =-.972632E+03  mag=     1.0000
  30 F= -.97264086E+03 E0= -.97264078E+03  d E =-.972641E+03  mag=     1.0000
  31 F= -.97264706E+03 E0= -.97264694E+03  d E =-.972647E+03  mag=     1.0000
  32 F= -.97265115E+03 E0= -.97265102E+03  d E =-.972651E+03  mag=     1.0000
  33 F= -.97265479E+03 E0= -.97265463E+03  d E =-.972655E+03  mag=     1.0000
  34 F= -.97265811E+03 E0= -.97265793E+03  d E =-.972658E+03  mag=     1.0000
  35 F= -.97266093E+03 E0= -.97266076E+03  d E =-.972661E+03  mag=     1.0000
  36 F= -.97267006E+03 E0= -.97266981E+03  d E =-.972670E+03  mag=     1.0000
  37 F= -.97268343E+03 E0= -.97268284E+03  d E =-.972683E+03  mag=     1.0000
  38 F= -.97235864E+03 E0= -.97235754E+03  d E =-.972359E+03  mag=     1.0000
  39 F= -.97271206E+03 E0= -.97271150E+03  d E =-.972712E+03  mag=     1.0000
  40 F= -.97274076E+03 E0= -.97274038E+03  d E =-.972741E+03  mag=     1.0000
  41 F= -.97275868E+03 E0= -.97275812E+03  d E =-.972759E+03  mag=     1.0000
  42 F= -.97277140E+03 E0= -.97277089E+03  d E =-.972771E+03  mag=     1.0000
  43 F= -.97278070E+03 E0= -.97278030E+03  d E =-.972781E+03  mag=     1.0000
  44 F= -.97274587E+03 E0= -.97274568E+03  d E =-.972746E+03  mag=     1.0000
  45 F= -.97261051E+03 E0= -.97261048E+03  d E =-.972611E+03  mag=     1.0000
  46 F= -.97273942E+03 E0= -.97273929E+03  d E =-.972739E+03  mag=     1.0000
  47 F= -.97276772E+03 E0= -.97276756E+03  d E =-.972768E+03  mag=     1.0000
  48 F= -.97278596E+03 E0= -.97278573E+03  d E =-.972786E+03  mag=     1.0000
  49 F= -.97278453E+03 E0= -.97278420E+03  d E =-.972785E+03  mag=     1.0000
  50 F= -.97279530E+03 E0= -.97279496E+03  d E =-.972795E+03  mag=     1.0000
  51 F= -.97275333E+03 E0= -.97275318E+03  d E =-.972753E+03  mag=     1.0000
  52 F= -.97280010E+03 E0= -.97279984E+03  d E =-.972800E+03  mag=     1.0000
   1 F= -.97280189E+03 E0= -.97280163E+03  d E =-.539350E-03  mag=     1.0000

       N       E                     dE             d eps       ncg     rms          rms(c)
...
DAV:   9    -0.972795267551E+03    0.59434E-02   -0.13987E-02  1344   0.836E-01    0.966E-01
DAV:  10    -0.972798480640E+03   -0.32131E-02   -0.10931E-02  1344   0.665E-01    0.240E-01
DAV:  11    -0.972801513763E+03   -0.30331E-02   -0.20090E-03  1232   0.185E-01    0.236E-01
DAV:  12    -0.972801713018E+03   -0.19925E-03   -0.48030E-04   648   0.194E-01    0.762E-02
DAV:  13    -0.972801885914E+03   -0.17290E-03   -0.38572E-04   712   0.145E-01    0.931E-02
DAV:  14    -0.972801894729E+03   -0.88143E-05   -0.53904E-04   640   0.116E-01
   1 F= -.97280189E+03 E0= -.97280163E+03  d E =-.539350E-03  mag=     1.0000

  free  energy   TOTEN  =      -972.80189473 eV
  energy  without entropy=     -972.80135538  energy(sigma->0) =     -972.80162505
```

It has 1 hole more than the nominal charges would give. It started from the perfect crystal's positions, with the bonds round one or two ions bent to hold the extra charge, slightly shaken. In 54 steps F fell by 1.58 eV, E0 ended at −972.8016 eV, and the largest force ended at 0.038 eV/Å. The cell's moment is 1.00 μB. The relaxation and the second sampling of k took 109 min of wall time on 16 CPU cores.

Its atoms are Na 1 to 9, Ca 10, Cu 11 to 19, Br 20 to 55, Pd 56 and Hg 57 to 62. These are the relaxed atoms nearest to the defect, and any others that moved far or hold much spin, with the moments that VASP found in their spheres.

| Atom | From the defect (Å) | Offset x, y, z (Å) | Moved (Å) | Moment (μB) |
|---|---|---|---|---|
| Cu13 | 1.05 | −0.04 −0.05 1.05 | 1.89 | 0.31 |
| Br21 | 2.24 | 2.11 0.74 0.13 | 0.26 | 0.02 |
| Br36 | 2.41 | −2.26 −0.78 0.29 | 0.25 | 0.04 |
| Br26 | 2.97 | −0.64 1.88 −2.21 | 0.48 | 0.01 |
| Br22 | 3.09 | 0.71 −2.31 −1.93 | 0.17 | 0.01 |
| Br55 | 3.12 | 0.58 −1.93 2.38 | 0.64 | 0.06 |
| Br47 | 3.13 | −0.73 2.04 2.25 | 0.60 | 0.03 |
| Na8 | 3.81 | −3.23 0.85 −1.84 | 0.47 | 0.00 |
| Na4 | 3.89 | 3.20 −0.88 −2.02 | 0.12 | 0.00 |
| Na5 | 3.93 | 2.02 2.80 −1.89 | 0.19 | 0.00 |
| Na1 | 3.96 | 3.19 −0.96 2.14 | 0.09 | 0.00 |
| Hg58 | 3.98 | −1.40 3.73 −0.01 | 0.18 | 0.00 |
| Pd56 | 4.02 | 1.33 −3.79 −0.03 | 0.06 | 0.02 |
| Cu12 | 4.09 | −2.65 −3.11 0.15 | 0.10 | 0.04 |
| Cu11 | 4.79 | 0.89 2.75 3.83 | 0.35 | 0.04 |
| Cu14 | 5.42 | −0.94 3.56 −3.97 | 0.57 | 0.12 |
| Br37 | 6.50 | −4.25 2.69 −4.12 | 0.32 | 0.00 |
| Br20 | 6.73 | 4.51 −2.66 4.22 | 0.38 | 0.00 |
| Cu18 | 7.29 | −2.77 3.41 −5.82 | 0.53 | 0.02 |

VASP's levels round the last filled one were these, in eV.

```
 spin component 1
 k-point     1 :       0.2300   -0.2300   -0.3330
  band No.  band energies     occupation
    249       0.7977      1.00000
    250       0.8476      1.00000
    251       0.9227      1.00000
    252       0.9385      1.00000
    253       0.9997      1.00000
    254       1.0360      1.00000
    255       1.7317      0.00000
    256       2.1968      0.00000
    257       2.6144      0.00000
    258       2.8044      0.00000
    259       2.8642      0.00000
    260       3.0454      0.00000
 spin component 2
 k-point     1 :       0.2300   -0.2300   -0.3330
  band No.  band energies     occupation
    248       0.8363      1.00000
    249       0.8882      1.00000
    250       0.9555      1.00000
    251       0.9913      1.00000
    252       1.1243      1.00000
    253       1.2036      0.99317
    254       1.2733      0.00683
    255       1.7413      0.00000
    256       2.2019      0.00000
    257       2.6179      0.00000
    258       2.8066      0.00000
    259       2.8661      0.00000
```

The mean potential at the atoms differs from the perfect cell's so that +0.129 eV is added to each, and the perfect cell's highest filled level, 1.404 eV, is taken away. The shares are from VASP's projections on the atoms.

| Spin | Band | Level (eV) | Filling | Atoms spanned | Largest shares |
|---|---|---|---|---|---|
| up | 254 | −0.24 | 1.00 | 10.4 | Cu14 20%, Cu16 13%, Cu15 10% |
| up | 255 | 0.46 | 0.00 | 3.2 | Pd56 52%, Br32 10%, Br22 10% |
| down | 253 | −0.07 | 0.99 | 8 | Cu14 29%, Cu13 12%, Cu16 8% |
| down | 254 | 0.00 | 0.01 | 6.8 | Cu13 33%, Cu14 12%, Cu19 7% |

VASP's potentials at the atoms were these, in eV.

```
       1 -52.3007       2 -52.6227       3 -52.4522       4 -52.4974       5 -52.4351
       6 -52.7362       7 -52.4337       8 -52.3689       9 -52.5464      10 -52.2174
      11 -73.9251      12 -73.9296      13 -74.4810      14 -74.0317      15 -73.8188
      16 -73.9213      17 -74.5336      18 -74.0164      19 -73.8168      20 -69.3283
      21 -68.4420      22 -69.3082      23 -69.2396      24 -69.5520      25 -69.1073
      26 -68.7469      27 -69.0566      28 -69.5460      29 -69.3043      30 -69.0900
      31 -69.4014      32 -69.6092      33 -69.2208      34 -69.3808      35 -69.2912
      36 -68.7256      37 -69.0541      38 -69.4001      39 -69.4632      40 -68.7745
      41 -69.3837      42 -69.0329      43 -69.3580      44 -68.8381      45 -69.2668
      46 -69.0749      47 -69.0173      48 -68.7316      49 -68.9211      50 -69.0413
      51 -69.1703      52 -68.7903      53 -68.9989      54 -69.3327      55 -68.0805
      56 -84.0673      57 -47.4511      58 -47.1939      59 -47.6520      60 -47.5199
      61 -47.5387      62 -47.4143
```

The point-charge model gives +0.177 eV for the images. Beyond 5.95 Å the 37 far atoms' potentials differ from the model's by +0.135 V, with a scatter of 0.116 V. So E_corr = 0.177 − (−1)(0.135) = +0.313 eV.

E_defect − E_perfect = −972.8016 − (−996.5568) = 23.755 eV.

With the second sampling of k the same atoms gave this.

```
   1 F= -.97288789E+03 E0= -.97288778E+03  d E =-.223642E-03  mag=     1.0000
```

There the difference is −972.8878 − (−996.6593) = 23.771 eV. The error bar is √(0.016² + 0.116² + 0.001²), which is rounded to 0.12 eV.

Against the pure elements, with E_F = 0, E_f = 23.755 + (0.313) + (−22.691) + (−1)(0.554) = 0.82 ± 0.12 eV. It becomes 0.82 + (−0.05) = 0.77 eV when fixed by the rival phases.

##### Charge −1, another start, from the atoms of charge −2

VASP printed this energy after each step of the relaxation, in eV, and then these last iterations.

```
   1 F= -.97255152E+03 E0= -.97255097E+03  d E =-.108756E-02  mag=     1.0015
   1 F= -.97258007E+03 E0= -.97257979E+03  d E =-.972580E+03  mag=     0.9999
   2 F= -.97258848E+03 E0= -.97258829E+03  d E =-.972588E+03  mag=     1.0000
   3 F= -.97259339E+03 E0= -.97259323E+03  d E =-.972593E+03  mag=     1.0002
   4 F= -.97259750E+03 E0= -.97259741E+03  d E =-.972598E+03  mag=     1.0000
   5 F= -.97258123E+03 E0= -.97258120E+03  d E =-.972581E+03  mag=     0.9998
   6 F= -.97250068E+03 E0= -.97250065E+03  d E =-.972501E+03  mag=     0.9999
   7 F= -.97256372E+03 E0= -.97256369E+03  d E =-.972564E+03  mag=     1.0001
   8 F= -.97258727E+03 E0= -.97258721E+03  d E =-.972587E+03  mag=     1.0000
   9 F= -.97260416E+03 E0= -.97260407E+03  d E =-.972604E+03  mag=     0.9999
  10 F= -.97256673E+03 E0= -.97256629E+03  d E =-.972567E+03  mag=     1.0000
  11 F= -.97260183E+03 E0= -.97260162E+03  d E =-.972602E+03  mag=     1.0001
  12 F= -.97260575E+03 E0= -.97260555E+03  d E =-.972606E+03  mag=     1.0000
  13 F= -.97260859E+03 E0= -.97260840E+03  d E =-.972609E+03  mag=     1.0000
  14 F= -.97260522E+03 E0= -.97260506E+03  d E =-.972605E+03  mag=     1.0000
  15 F= -.97259652E+03 E0= -.97259639E+03  d E =-.972597E+03  mag=     1.0000
  16 F= -.97260460E+03 E0= -.97260449E+03  d E =-.972605E+03  mag=     0.9999
   1 F= -.97260459E+03 E0= -.97260447E+03  d E =-.223204E-03  mag=     1.0000

       N       E                     dE             d eps       ncg     rms          rms(c)
DAV:   1    -0.972604952327E+03   -0.97260E+03   -0.32157E-03   776   0.406E-01    0.351E-01
DAV:   2    -0.972619135394E+03   -0.14183E-01   -0.16754E-01  1112   0.225E+00    0.271E+00
DAV:   3    -0.972592840286E+03    0.26295E-01   -0.15262E-01  1328   0.184E+00    0.597E-01
DAV:   4    -0.972604173969E+03   -0.11334E-01   -0.11471E-02  1304   0.708E-01    0.121E-01
DAV:   5    -0.972604568988E+03   -0.39502E-03   -0.11487E-03   928   0.257E-01    0.578E-02
DAV:   6    -0.972604585257E+03   -0.16270E-04   -0.21680E-04   656   0.913E-02
   1 F= -.97260459E+03 E0= -.97260447E+03  d E =-.223204E-03  mag=     1.0000

  free  energy   TOTEN  =      -972.60458526 eV
  energy  without entropy=     -972.60436205  energy(sigma->0) =     -972.60447366
```

It started from an earlier relaxed structure of charge −2, whose atoms had ended in other places. In 18 steps F fell by 0.05 eV, E0 ended at −972.6045 eV, and the largest force ended at 0.094 eV/Å. The cell's moment is 1.00 μB. The relaxation and the second sampling of k took 40 min of wall time on 16 CPU cores.

Its atoms are Na 1 to 9, Ca 10, Cu 11 to 19, Br 20 to 55, Pd 56 and Hg 57 to 62. These are the relaxed atoms nearest to the defect, and any others that moved far or hold much spin, with the moments that VASP found in their spheres.

| Atom | From the defect (Å) | Offset x, y, z (Å) | Moved (Å) | Moment (μB) |
|---|---|---|---|---|
| Cu13 | 1.96 | −0.84 −0.34 1.74 | 0.96 | 0.23 |
| Br21 | 2.54 | 2.38 0.87 −0.04 | 0.07 | 0.00 |
| Br36 | 2.73 | −2.61 −0.77 0.20 | 0.25 | 0.03 |
| Br22 | 2.91 | 0.62 −2.18 −1.82 | 0.39 | 0.01 |
| Br26 | 3.00 | −0.60 1.89 −2.25 | 0.50 | 0.01 |
| Br47 | 3.15 | −0.74 1.99 2.33 | 0.58 | 0.03 |
| Br55 | 3.19 | 0.63 −1.98 2.41 | 0.72 | 0.07 |
| Na1 | 3.81 | 3.15 −0.81 1.98 | 0.17 | 0.00 |
| Hg58 | 3.86 | −1.34 3.62 −0.04 | 0.25 | 0.00 |
| Na4 | 3.91 | 3.22 −0.85 −2.06 | 0.13 | 0.00 |
| Pd56 | 3.93 | 1.26 −3.72 0.03 | 0.18 | 0.08 |
| Na8 | 3.95 | −3.25 1.04 −1.98 | 0.23 | 0.00 |
| Na5 | 4.03 | 2.12 2.83 −1.94 | 0.13 | 0.00 |
| Cu12 | 4.22 | −2.84 −3.12 0.14 | 0.16 | 0.06 |
| Cu11 | 4.83 | 0.88 2.68 3.92 | 0.30 | 0.05 |
| Cu16 | 5.14 | 0.58 −4.40 −2.59 | 0.31 | 0.08 |
| Cu14 | 5.43 | −0.94 3.55 −3.99 | 0.56 | 0.11 |

VASP's levels round the last filled one were these, in eV.

```
 spin component 1
 k-point     1 :       0.2300   -0.2300   -0.3330
  band No.  band energies     occupation
    249       0.7288      1.00000
    250       0.7631      1.00000
    251       0.8904      1.00000
    252       0.9043      1.00000
    253       0.9531      1.00000
    254       1.0068      1.00000
    255       1.5941      0.00000
    256       2.1858      0.00000
    257       2.5477      0.00000
    258       2.6828      0.00000
    259       2.8405      0.00000
    260       3.0064      0.00000
 spin component 2
 k-point     1 :       0.2300   -0.2300   -0.3330
  band No.  band energies     occupation
    248       0.8008      1.00000
    249       0.8250      1.00000
    250       0.8562      1.00000
    251       0.9382      1.00000
    252       1.0864      1.00000
    253       1.1661      0.99745
    254       1.2453      0.00255
    255       1.6397      0.00000
    256       2.1902      0.00000
    257       2.5507      0.00000
    258       2.6872      0.00000
    259       2.8421      0.00000
```

The mean potential at the atoms differs from the perfect cell's so that +0.135 eV is added to each, and the perfect cell's highest filled level, 1.404 eV, is taken away. The shares are from VASP's projections on the atoms.

| Spin | Band | Level (eV) | Filling | Atoms spanned | Largest shares |
|---|---|---|---|---|---|
| up | 254 | −0.26 | 1.00 | 4.6 | Cu19 41%, Cu15 20%, Cu11 6% |
| up | 255 | 0.32 | 0.00 | 3.3 | Pd56 51%, Br32 11%, Br22 10% |
| down | 253 | −0.10 | 1.00 | 7.2 | Cu19 27%, Cu14 22%, Cu15 10% |
| down | 254 | −0.02 | 0.00 | 9.4 | Cu13 24%, Cu14 11%, Pd56 10% |
| down | 255 | 0.37 | 0.00 | 3.5 | Pd56 50%, Br32 10%, Br22 10% |

The orbital that holds the hole, or part of it, spans 9.4 atoms and lies near the valence band's edge, so the hole has gone to the band. Another start for this charge left no carrier in a band, and that one counts as the defect's own state. Its cell's energy is 0.20 eV lower than this.

##### Charge −2, from the atoms of charge −1

VASP printed this energy after each step of the relaxation, in eV, and then these last iterations.

```
   1 F= -.97131366E+03 E0= -.97131356E+03  d E =-.199986E-03
   1 F= -.97135386E+03 E0= -.97135378E+03  d E =-.971354E+03
   2 F= -.97108374E+03 E0= -.97108374E+03  d E =-.971084E+03
   3 F= -.97134588E+03 E0= -.97134587E+03  d E =-.971346E+03
   4 F= -.97136056E+03 E0= -.97136056E+03  d E =-.971361E+03
   5 F= -.97134163E+03 E0= -.97134163E+03  d E =-.971342E+03
   6 F= -.97136421E+03 E0= -.97136421E+03  d E =-.971364E+03
   7 F= -.97129885E+03 E0= -.97129882E+03  d E =-.971299E+03
   8 F= -.97136520E+03 E0= -.97136520E+03  d E =-.971365E+03
   9 F= -.97136826E+03 E0= -.97136825E+03  d E =-.971368E+03
  10 F= -.97134067E+03 E0= -.97134067E+03  d E =-.971341E+03
  11 F= -.97136156E+03 E0= -.97136156E+03  d E =-.971362E+03
  12 F= -.97136887E+03 E0= -.97136887E+03  d E =-.971369E+03
  13 F= -.97125896E+03 E0= -.97125873E+03  d E =-.971259E+03
   1 F= -.97136994E+03 E0= -.97136994E+03  d E =-.443284E-05

       N       E                     dE             d eps       ncg     rms          rms(c)
DAV:   1    -0.971369940643E+03   -0.97137E+03   -0.22098E-03   312   0.117E-01    0.111E-01
DAV:   2    -0.971369941737E+03   -0.10937E-05   -0.23775E-04   280   0.687E-02    0.956E-02
DAV:   3    -0.971369939726E+03    0.20108E-05   -0.13557E-04   268   0.331E-02
   1 F= -.97136994E+03 E0= -.97136994E+03  d E =-.443284E-05

  free  energy   TOTEN  =      -971.36993973 eV
  energy  without entropy=     -971.36993529  energy(sigma->0) =     -971.36993751
```

At this charge every ion could keep its nominal one. It started from an earlier relaxed structure of charge −1, whose atoms had ended in other places. In 15 steps F fell by 0.06 eV, E0 ended at −971.3699 eV, and the largest force ended at 0.191 eV/Å. Its electrons are even in number, and this run had no unpaired spins. The relaxation and the second sampling of k took 56 min of wall time on 16 CPU cores.

Its atoms are Na 1 to 9, Ca 10, Cu 11 to 19, Br 20 to 55, Pd 56 and Hg 57 to 62. These are the relaxed atoms nearest to the defect, and any others that moved far.

| Atom | From the defect (Å) | Offset x, y, z (Å) | Moved (Å) |
|---|---|---|---|
| Cu13 | 1.15 | 0.00 −0.11 1.14 | 1.87 |
| Br21 | 2.22 | 2.10 0.72 0.06 | 0.26 |
| Br36 | 2.34 | −2.21 −0.77 0.21 | 0.24 |
| Br26 | 2.99 | −0.63 1.88 −2.23 | 0.49 |
| Br22 | 3.06 | 0.70 −2.28 −1.92 | 0.20 |
| Br47 | 3.12 | −0.73 2.02 2.26 | 0.62 |
| Br55 | 3.24 | 0.60 −1.97 2.51 | 0.76 |
| Na8 | 3.81 | −3.22 0.85 −1.86 | 0.47 |
| Na4 | 3.89 | 3.19 −0.90 −2.04 | 0.12 |
| Hg58 | 3.89 | −1.37 3.64 0.01 | 0.21 |
| Na1 | 3.90 | 3.14 −0.92 2.12 | 0.09 |
| Na5 | 3.93 | 2.02 2.80 −1.88 | 0.19 |
| Pd56 | 3.97 | 1.32 −3.75 0.00 | 0.10 |
| Cu12 | 4.08 | −2.69 −3.07 0.12 | 0.06 |
| Cu11 | 4.82 | 0.85 2.79 3.83 | 0.34 |
| Cu14 | 5.42 | −0.92 3.57 −3.97 | 0.56 |
| Br37 | 6.51 | −4.24 2.69 −4.13 | 0.32 |
| Br20 | 6.70 | 4.48 −2.65 4.23 | 0.36 |
| Cu18 | 7.28 | −2.75 3.42 −5.81 | 0.55 |

VASP's levels round the last filled one were these, in eV.

```
 k-point     1 :       0.2300   -0.2300   -0.3330
  band No.  band energies     occupation
    249       1.1802      2.00000
    250       1.2308      2.00000
    251       1.3340      2.00000
    252       1.4086      2.00000
    253       1.4965      2.00000
    254       1.6941      1.99996
    255       1.8109      0.00004
    256       2.1422      0.00000
    257       2.5423      0.00000
    258       2.7272      0.00000
    259       2.7980      0.00000
    260       3.0101      0.00000
```

The mean potential at the atoms differs from the perfect cell's so that +0.084 eV is added to each, and the perfect cell's highest filled level, 1.404 eV, is taken away. The shares are from VASP's projections on the atoms.

| Band | Level (eV) | Filling | Atoms spanned | Largest shares |
|---|---|---|---|---|
| 253 | 0.18 | 1.00 | 1.9 | Cu13 71%, Br55 8%, Br47 4% |
| 254 | 0.37 | 1.00 | 1.8 | Cu13 75%, Br55 6%, Br36 4% |
| 255 | 0.49 | 0.00 | 3.5 | Pd56 50%, Br32 10%, Br22 9% |

VASP's potentials at the atoms were these, in eV.

```
       1 -52.2603       2 -52.6904       3 -52.5116       4 -52.4911       5 -52.4608
       6 -52.7835       7 -52.5385       8 -52.3691       9 -52.6629      10 -52.2831
      11 -73.8348      12 -73.7843      13 -73.0079      14 -73.5800      15 -73.6978
      16 -73.7533      17 -74.5764      18 -73.9638      19 -73.5578      20 -69.3507
      21 -68.1892      22 -69.1938      23 -69.2760      24 -69.5586      25 -69.0687
      26 -68.7240      27 -69.1093      28 -69.4950      29 -69.2671      30 -68.9650
      31 -69.4495      32 -69.5344      33 -69.2514      34 -69.4534      35 -69.3314
      36 -68.4148      37 -69.1178      38 -69.4865      39 -69.4657      40 -68.7294
      41 -69.4313      42 -69.1025      43 -69.4074      44 -68.8831      45 -69.3207
      46 -69.0902      47 -68.9484      48 -68.8196      49 -68.9508      50 -69.0787
      51 -69.0970      52 -68.8554      53 -69.0555      54 -69.3521      55 -67.8024
      56 -83.8300      57 -47.4843      58 -47.1514      59 -47.7222      60 -47.5675
      61 -47.5716      62 -47.4697
```

The point-charge model gives +0.710 eV for the images. Beyond 5.95 Å the 37 far atoms' potentials differ from the model's by +0.099 V, with a scatter of 0.129 V. So E_corr = 0.710 − (−2)(0.099) = +0.907 eV.

E_defect − E_perfect = −971.3699 − (−996.5568) = 25.187 eV.

With the second sampling of k the same atoms gave this.

```
   1 F= -.97145502E+03 E0= -.97145502E+03  d E =-.697149E-09
```

There the difference is −971.4550 − (−996.6593) = 25.204 eV. The error bar is √(0.017² + 0.258² + 0.006²), which is rounded to 0.26 eV.

Against the pure elements, with E_F = 0, E_f = 25.187 + (0.907) + (−22.691) + (−2)(0.554) = 2.29 ± 0.26 eV. It becomes 2.29 + (−0.05) = 2.24 eV when fixed by the rival phases.

##### Charge −2, another start

VASP printed this energy after each step of the relaxation, in eV, and then these last iterations.

```
   1 F= -.97007917E+03 E0= -.97007917E+03  d E =-.535566E-34
   1 F= -.97068474E+03 E0= -.97068474E+03  d E =-.970685E+03
   2 F= -.97096291E+03 E0= -.97096291E+03  d E =-.970963E+03
   3 F= -.97106492E+03 E0= -.97106492E+03  d E =-.971065E+03
   4 F= -.97113116E+03 E0= -.97113116E+03  d E =-.971131E+03
   5 F= -.97116587E+03 E0= -.97116587E+03  d E =-.971166E+03
   6 F= -.97120938E+03 E0= -.97120938E+03  d E =-.971209E+03
   7 F= -.97123856E+03 E0= -.97123856E+03  d E =-.971239E+03
   8 F= -.97125259E+03 E0= -.97125259E+03  d E =-.971253E+03
   9 F= -.97126054E+03 E0= -.97126054E+03  d E =-.971261E+03
  10 F= -.97126563E+03 E0= -.97126563E+03  d E =-.971266E+03
  11 F= -.97127033E+03 E0= -.97127033E+03  d E =-.971270E+03
  12 F= -.97127230E+03 E0= -.97127230E+03  d E =-.971272E+03
  13 F= -.97127407E+03 E0= -.97127407E+03  d E =-.971274E+03
  14 F= -.97127269E+03 E0= -.97127269E+03  d E =-.971273E+03
  15 F= -.97127623E+03 E0= -.97127623E+03  d E =-.971276E+03
  16 F= -.97127709E+03 E0= -.97127709E+03  d E =-.971277E+03
  17 F= -.97127801E+03 E0= -.97127801E+03  d E =-.971278E+03
   1 F= -.97127791E+03 E0= -.97127791E+03  d E =-.644728E-27

       N       E                     dE             d eps       ncg     rms          rms(c)
...
DAV:   4    -0.971279120286E+03    0.58839E-03   -0.11359E-01   824   0.268E+00    0.627E-01
DAV:   5    -0.971278778709E+03    0.34158E-03   -0.37754E-02   792   0.181E+00    0.361E-01
DAV:   6    -0.971278254293E+03    0.52442E-03   -0.94093E-03   656   0.974E-01    0.230E-01
DAV:   7    -0.971277994703E+03    0.25959E-03   -0.30407E-03   664   0.457E-01    0.114E-01
DAV:   8    -0.971277891661E+03    0.10304E-03   -0.14233E-03   512   0.380E-01    0.404E-02
DAV:   9    -0.971277911861E+03   -0.20200E-04   -0.48252E-04   416   0.116E-01
   1 F= -.97127791E+03 E0= -.97127791E+03  d E =-.644728E-27

  free  energy   TOTEN  =      -971.27791186 eV
  energy  without entropy=     -971.27791186  energy(sigma->0) =     -971.27791186
```

At this charge every ion could keep its nominal one. It started from the perfect crystal's positions, slightly shaken. In 19 steps F fell by 1.20 eV, E0 ended at −971.2779 eV, and the largest force ended at 0.027 eV/Å. Its electrons are even in number, and this run had no unpaired spins. The relaxation and the second sampling of k took 30 min of wall time on 16 CPU cores.

Its atoms are Na 1 to 9, Ca 10, Cu 11 to 19, Br 20 to 55, Pd 56 and Hg 57 to 62. These are the relaxed atoms nearest to the defect, and any others that moved far.

| Atom | From the defect (Å) | Offset x, y, z (Å) | Moved (Å) |
|---|---|---|---|
| Cu13 | 2.30 | −1.03 −0.34 2.03 | 0.69 |
| Br36 | 2.64 | −2.51 −0.78 0.17 | 0.16 |
| Br21 | 2.67 | 2.51 0.91 −0.03 | 0.19 |
| Br26 | 2.95 | −0.57 1.87 −2.21 | 0.44 |
| Br22 | 3.00 | 0.67 −2.23 −1.89 | 0.29 |
| Br47 | 3.18 | −0.72 2.05 2.33 | 0.53 |
| Br55 | 3.23 | 0.58 −1.96 2.50 | 0.75 |
| Na1 | 3.77 | 3.09 −0.86 1.99 | 0.17 |
| Hg58 | 3.84 | −1.32 3.60 0.00 | 0.24 |
| Na8 | 3.90 | −3.23 1.01 −1.94 | 0.29 |
| Na4 | 3.91 | 3.22 −0.85 −2.06 | 0.13 |
| Pd56 | 3.98 | 1.30 −3.77 −0.02 | 0.10 |
| Na5 | 4.03 | 2.12 2.83 −1.94 | 0.13 |
| Cu12 | 4.19 | −2.79 −3.12 0.15 | 0.11 |
| Cu14 | 5.40 | −0.88 3.53 −3.98 | 0.59 |

VASP's levels round the last filled one were these, in eV.

```
 k-point     1 :       0.2300   -0.2300   -0.3330
  band No.  band energies     occupation
    249       1.0294      2.00000
    250       1.1330      2.00000
    251       1.2019      2.00000
    252       1.2960      2.00000
    253       1.3376      2.00000
    254       1.4400      2.00000
    255       1.7788      0.00000
    256       2.1363      0.00000
    257       2.4310      0.00000
    258       2.5835      0.00000
    259       2.7733      0.00000
    260       2.9649      0.00000
```

The mean potential at the atoms differs from the perfect cell's so that +0.097 eV is added to each, and the perfect cell's highest filled level, 1.404 eV, is taken away. The shares are from VASP's projections on the atoms.

| Band | Level (eV) | Filling | Atoms spanned | Largest shares |
|---|---|---|---|---|
| 254 | 0.13 | 1.00 | 3.1 | Cu13 56%, Br55 7%, Pd56 5% |
| 255 | 0.47 | 0.00 | 3.4 | Pd56 51%, Br32 10%, Br22 9% |

VASP's potentials at the atoms were these, in eV.

```
       1 -52.1305       2 -52.6798       3 -52.4863       4 -52.3009       5 -52.2704
       6 -52.7580       7 -52.5760       8 -52.4206       9 -52.7110      10 -52.2434
      11 -73.8349      12 -73.8640      13 -73.2999      14 -73.5487      15 -73.7564
      16 -73.8096      17 -74.6233      18 -74.2915      19 -73.5657      20 -69.2633
      21 -67.3242      22 -69.2508      23 -69.2485      24 -69.6199      25 -69.0893
      26 -68.7633      27 -69.0899      28 -69.5094      29 -69.2769      30 -68.9997
      31 -69.4689      32 -69.4802      33 -69.3034      34 -69.4348      35 -69.3847
      36 -68.5443      37 -69.0327      38 -69.5062      39 -69.6196      40 -68.7864
      41 -69.4890      42 -69.1287      43 -69.4913      44 -68.8798      45 -69.3110
      46 -69.1009      47 -69.0361      48 -68.8051      49 -68.9488      50 -69.1072
      51 -69.1085      52 -68.8266      53 -69.2831      54 -69.3568      55 -67.9678
      56 -83.9469      57 -47.5021      58 -47.1996      59 -47.7453      60 -47.6036
      61 -47.5864      62 -47.4417
```

The point-charge model gives +0.710 eV for the images. Beyond 5.95 Å the 37 far atoms' potentials differ from the model's by +0.118 V, with a scatter of 0.082 V. So E_corr = 0.710 − (−2)(0.118) = +0.946 eV.

E_defect − E_perfect = −971.2779 − (−996.5568) = 25.279 eV.

With the second sampling of k the same atoms gave this.

```
   1 F= -.97136992E+03 E0= -.97136992E+03  d E =-.205105E-17
```

There the difference is −971.3699 − (−996.6593) = 25.289 eV. The error bar is √(0.010² + 0.165² + 0.001²), which is rounded to 0.17 eV.

Against the pure elements, with E_F = 0, E_f = 25.279 + (0.946) + (−22.691) + (−2)(0.554) = 2.43 ± 0.17 eV. It becomes 2.43 + (−0.05) = 2.37 eV when fixed by the rival phases. The first start shown for this charge has a formation energy lower by 0.131 eV, and that one counts.

##### Its transition levels

Its lowest states cross where E_F = (2.29 − (0.82))/1 = 1.47 eV, from −1 to −2.

#### The Pd interstitial, from void 8

##### Charge +2, from void 4

VASP printed this energy after each step of the relaxation, in eV, and then these last iterations.

```
   1 F= -.10209239E+04 E0= -.10209235E+04  d E =-.802286E-03
   1 F= -.10210581E+04 E0= -.10210581E+04  d E =-.102106E+04
   2 F= -.10210997E+04 E0= -.10210997E+04  d E =-.102110E+04
   3 F= -.10211083E+04 E0= -.10211083E+04  d E =-.102111E+04
   4 F= -.10211240E+04 E0= -.10211240E+04  d E =-.102112E+04
   5 F= -.10211321E+04 E0= -.10211321E+04  d E =-.102113E+04
   6 F= -.10211380E+04 E0= -.10211380E+04  d E =-.102114E+04
   7 F= -.10211416E+04 E0= -.10211416E+04  d E =-.102114E+04
   8 F= -.10211439E+04 E0= -.10211439E+04  d E =-.102114E+04
   9 F= -.10211434E+04 E0= -.10211434E+04  d E =-.102114E+04
  10 F= -.10211425E+04 E0= -.10211425E+04  d E =-.102114E+04
  11 F= -.10211372E+04 E0= -.10211372E+04  d E =-.102114E+04
  12 F= -.10211306E+04 E0= -.10211306E+04  d E =-.102113E+04
  13 F= -.10211409E+04 E0= -.10211409E+04  d E =-.102114E+04
   1 F= -.10211408E+04 E0= -.10211408E+04  d E =-.680567E-09

       N       E                     dE             d eps       ncg     rms          rms(c)
...
DAV:   2    -0.102123503451E+04   -0.90273E-01   -0.12480E+00   776   0.672E+00    0.281E+00
DAV:   3    -0.102114270489E+04    0.92330E-01   -0.38764E-01   728   0.547E+00    0.879E-01
DAV:   4    -0.102114069437E+04    0.20105E-02   -0.26238E-02   680   0.135E+00    0.385E-01
DAV:   5    -0.102114072357E+04   -0.29206E-04   -0.51223E-03   576   0.429E-01    0.205E-01
DAV:   6    -0.102114072803E+04   -0.44544E-05   -0.18556E-03   472   0.209E-01    0.728E-02
DAV:   7    -0.102114079166E+04   -0.63635E-04   -0.43473E-04   376   0.129E-01
   1 F= -.10211408E+04 E0= -.10211408E+04  d E =-.680567E-09

  free  energy   TOTEN  =     -1021.14079166 eV
  energy  without entropy=    -1021.14079166  energy(sigma->0) =    -1021.14079166
```

It started from PET-OMat's structure, slightly shaken. In 15 steps F fell by 0.22 eV, E0 ended at −1021.1408 eV, and the largest force ended at 0.067 eV/Å. Its electrons are even in number, and this run had no unpaired spins. The relaxation and the second sampling of k took 38 min of wall time on 16 CPU cores.

Its atoms are Na 1 to 9, Ca 10, Cu 11 to 19, Br 20 to 55, Pd 56 to 58 and Hg 59 to 64. These are the relaxed atoms nearest to the defect, and any others that moved far.

| Atom | From the defect (Å) | Offset x, y, z (Å) | Moved (Å) |
|---|---|---|---|
| Pd58 (the defect's) | 0.00 | 0.00 0.00 0.00 |  |
| Br42 | 2.52 | −0.55 1.76 1.72 | 0.15 |
| Br51 | 2.53 | 0.46 −1.56 −1.94 | 0.30 |
| Br55 | 2.71 | −0.77 1.83 −1.84 | 0.23 |
| Br38 | 2.79 | 0.83 −2.14 1.59 | 0.18 |
| Br20 | 2.87 | 2.78 0.73 0.11 | 0.12 |
| Br49 | 3.23 | −2.92 −1.37 0.19 | 0.11 |
| Na1 | 3.82 | 2.00 2.62 −1.93 | 0.14 |
| Na7 | 3.90 | −3.17 0.70 2.16 | 0.08 |
| Pd57 | 4.07 | −0.04 −0.31 −4.06 | 0.09 |
| Na6 | 4.16 | 3.45 −1.26 −1.95 | 0.15 |
| Na3 | 4.21 | −1.99 −3.13 −2.00 | 0.07 |
| Ca10 | 4.27 | −1.87 −3.10 2.26 | 0.04 |
| Hg62 | 4.47 | 0.04 1.49 4.21 | 0.27 |
| Cu19 | 5.64 | −5.16 −2.26 −0.27 | 0.49 |

VASP's levels round the last filled one were these, in eV.

```
 k-point     1 :       0.2300   -0.2300   -0.3330
  band No.  band energies     occupation
    257       0.9681      2.00000
    258       1.0332      2.00000
    259       1.0753      2.00000
    260       1.1224      2.00000
    261       1.1617      2.00000
    262       1.2272      2.00000
    263       1.3937      0.00000
    264       1.8808      0.00000
    265       2.0865      0.00000
    266       2.4697      0.00000
    267       2.7484      0.00000
    268       3.0065      0.00000
```

The mean potential at the atoms differs from the perfect cell's so that −0.069 eV is added to each, and the perfect cell's highest filled level, 1.404 eV, is taken away. The shares are from VASP's projections on the atoms.

| Band | Level (eV) | Filling | Atoms spanned | Largest shares |
|---|---|---|---|---|
| 262 | −0.25 | 1.00 | 10.5 | Cu19 21%, Cu11 13%, Cu15 13% |
| 263 | −0.08 | 0.00 | 13.7 | Pd58 19%, Pd56 8%, Cu19 8% |
| 264 | 0.41 | 0.00 | 3.8 | Pd57 48%, Br32 10%, Br22 10% |

The defect, or an ion beside it, has taken one or more electrons from the host, each of which leaves a hole. The orbital that holds the hole, or part of it, spans 13.7 atoms and lies near the valence band's edge, so the hole has gone to the band. From this start the defect doesn't localise that carrier, so this isn't counted as a charge state of its own. The carrier is taken as free, which leaves out any weaker binding.

##### Charge +2, another start

VASP printed this energy after each step of the relaxation, in eV, and then these last iterations.

```
   1 F= -.10202918E+04 E0= -.10202821E+04  d E =-.195261E-01
   1 F= -.10205556E+04 E0= -.10205465E+04  d E =-.182489E-01
   1 F= -.10206791E+04 E0= -.10206706E+04  d E =-.169696E-01
   1 F= -.10207781E+04 E0= -.10207715E+04  d E =-.130795E-01
   1 F= -.10208322E+04 E0= -.10208264E+04  d E =-.114812E-01
   1 F= -.10208845E+04 E0= -.10208794E+04  d E =-.103307E-01
   1 F= -.10209118E+04 E0= -.10209069E+04  d E =-.970107E-02
   1 F= -.10209332E+04 E0= -.10209294E+04  d E =-.771072E-02
   1 F= -.10209481E+04 E0= -.10209441E+04  d E =-.797484E-02
   1 F= -.10209554E+04 E0= -.10209512E+04  d E =-.849937E-02
   1 F= -.10209607E+04 E0= -.10209568E+04  d E =-.783347E-02
   1 F= -.10209661E+04 E0= -.10209626E+04  d E =-.700061E-02
   1 F= -.10209692E+04 E0= -.10209656E+04  d E =-.729763E-02

       N       E                     dE             d eps       ncg     rms          rms(c)
...
DAV:  13    -0.102096912394E+04    0.58731E-02   -0.45842E-02   712   0.131E+00    0.457E-01
DAV:  14    -0.102097086035E+04   -0.17364E-02   -0.27317E-02   720   0.615E-01    0.887E-01
DAV:  15    -0.102096914425E+04    0.17161E-02   -0.43098E-02   648   0.716E-01    0.565E-01
DAV:  16    -0.102096911323E+04    0.31022E-04   -0.65824E-03   520   0.350E-01    0.203E-01
DAV:  17    -0.102096922059E+04   -0.10736E-03   -0.25272E-03   376   0.239E-01    0.170E-01
DAV:  18    -0.102096921355E+04    0.70405E-05   -0.56706E-04   320   0.147E-01
   1 F= -.10209692E+04 E0= -.10209656E+04  d E =-.729763E-02

  free  energy   TOTEN  =     -1020.96921355 eV
  energy  without entropy=    -1020.96191593  energy(sigma->0) =    -1020.96556474
```

It started from PET-MAD's structure, slightly shaken. In 13 steps F fell by 0.68 eV, E0 ended at −1020.9656 eV, and the largest force ended at 0.048 eV/Å. Its electrons are even in number, and this run had no unpaired spins. The relaxation and the second sampling of k took 72 min of wall time on 16 CPU cores.

Its atoms are Na 1 to 9, Ca 10, Cu 11 to 19, Br 20 to 55, Pd 56 to 58 and Hg 59 to 64. These are the relaxed atoms nearest to the defect, and any others that moved far.

| Atom | From the defect (Å) | Offset x, y, z (Å) | Moved (Å) |
|---|---|---|---|
| Pd58 (the defect's) | 0.00 | 0.00 0.00 0.00 |  |
| Br42 | 2.42 | −1.03 −1.86 −1.15 | 0.51 |
| Br41 | 2.49 | 0.79 1.71 1.62 | 0.50 |
| Hg62 | 2.53 | −0.75 −1.11 2.15 | 0.74 |
| Cu18 | 2.70 | 2.35 −1.33 −0.03 | 1.17 |
| Br24 | 2.79 | 0.47 1.39 −2.38 | 0.04 |
| Cu17 | 2.92 | 2.00 2.04 −0.61 | 0.18 |
| Br34 | 3.36 | −2.44 2.29 −0.32 | 0.26 |
| Br37 | 3.73 | 1.85 −2.72 1.75 | 0.33 |
| Br43 | 3.93 | 3.87 0.49 −0.45 | 0.19 |
| Br20 | 4.07 | 2.36 −2.31 −2.38 | 0.41 |
| Cu11 | 4.09 | −1.21 3.15 −2.30 | 0.12 |
| Hg63 | 4.22 | −1.83 3.20 2.05 | 0.61 |
| Na7 | 4.42 | −3.73 −2.33 −0.43 | 0.27 |
| Cu16 | 4.51 | 2.64 1.72 3.22 | 0.36 |
| Br35 | 4.98 | 2.40 4.37 −0.15 | 0.31 |
| Br27 | 5.00 | −1.25 −1.77 4.50 | 0.67 |
| Br31 | 5.38 | −2.57 2.12 4.23 | 0.37 |
| Hg64 | 5.83 | 4.77 −1.38 −3.05 | 0.34 |
| Br33 | 5.85 | −0.69 5.54 1.77 | 0.39 |
| Cu15 | 6.07 | 0.59 6.04 −0.26 | 0.43 |
| Br39 | 6.14 | 5.30 −3.09 −0.17 | 0.37 |
| Na8 | 6.44 | 2.68 −4.20 4.09 | 0.31 |
| Br50 | 6.61 | 2.17 4.36 −4.47 | 0.38 |

These pairs are much closer than any of their kind in the perfect crystal: Hg–Pd at 2.53 Å.

VASP's levels round the last filled one were these, in eV.

```
 k-point     1 :       0.2300   -0.2300   -0.3330
  band No.  band energies     occupation
    257       0.8243      2.00000
    258       0.8801      2.00000
    259       0.9151      2.00000
    260       0.9590      2.00000
    261       1.0555      2.00000
    262       1.1393      1.86707
    263       1.1818      0.13293
    264       1.8926      0.00000
    265       2.0508      0.00000
    266       2.5335      0.00000
    267       2.8382      0.00000
    268       2.9853      0.00000
```

The mean potential at the atoms differs from the perfect cell's so that −0.045 eV is added to each, and the perfect cell's highest filled level, 1.404 eV, is taken away. The shares are from VASP's projections on the atoms.

| Band | Level (eV) | Filling | Atoms spanned | Largest shares |
|---|---|---|---|---|
| 262 | −0.31 | 0.93 | 13.8 | Cu16 13%, Pd58 13%, Cu18 12% |
| 263 | −0.27 | 0.07 | 16.9 | Cu19 11%, Cu14 10%, Cu13 9% |

The defect, or an ion beside it, has taken one or more electrons from the host, each of which leaves a hole. The orbital that holds the hole, or part of it, spans 16.9 atoms and lies near the valence band's edge, so the hole has gone to the band. From this start the defect doesn't localise that carrier, so this isn't counted as a charge state of its own. The carrier is taken as free, which leaves out any weaker binding.

##### Charge +1

VASP printed this energy after each step of the relaxation, in eV, and then these last iterations.

```
   1 F= -.10190435E+04 E0= -.10190390E+04  d E =-.899815E-02  mag=     1.0014
   1 F= -.10193939E+04 E0= -.10193925E+04  d E =-.289162E-02  mag=     1.0003
   1 F= -.10194974E+04 E0= -.10194964E+04  d E =-.191710E-02  mag=     0.9998
   1 F= -.10195749E+04 E0= -.10195747E+04  d E =-.547723E-03  mag=     1.0000
   1 F= -.10196318E+04 E0= -.10196317E+04  d E =-.194851E-03  mag=     1.0001
   1 F= -.10196801E+04 E0= -.10196800E+04  d E =-.793754E-04  mag=     1.0000
   1 F= -.10197202E+04 E0= -.10197201E+04  d E =-.124639E-03  mag=     1.0000
   1 F= -.10197440E+04 E0= -.10197439E+04  d E =-.196402E-03  mag=     1.0000
   1 F= -.10197566E+04 E0= -.10197565E+04  d E =-.228106E-03  mag=     1.0001
   1 F= -.10197653E+04 E0= -.10197652E+04  d E =-.231366E-03  mag=     1.0000
   1 F= -.10197723E+04 E0= -.10197721E+04  d E =-.232525E-03  mag=     1.0000
   1 F= -.10197756E+04 E0= -.10197755E+04  d E =-.196883E-03  mag=     1.0000
   1 F= -.10197787E+04 E0= -.10197786E+04  d E =-.212042E-03  mag=     1.0000

       N       E                     dE             d eps       ncg     rms          rms(c)
...
DAV:   7    -0.101977508142E+04    0.22951E-02   -0.76477E-02  1576   0.228E+00    0.881E-01
DAV:   8    -0.101977912130E+04   -0.40399E-02   -0.40739E-02  1712   0.187E+00    0.598E-01
DAV:   9    -0.101977865792E+04    0.46338E-03   -0.32087E-02  1432   0.161E+00    0.270E-01
DAV:  10    -0.101977864977E+04    0.81459E-05   -0.78028E-03  1328   0.763E-01    0.224E-01
DAV:  11    -0.101977877511E+04   -0.12534E-03   -0.29189E-03  1024   0.488E-01    0.119E-01
DAV:  12    -0.101977871548E+04    0.59627E-04   -0.99593E-04   848   0.350E-01
   1 F= -.10197787E+04 E0= -.10197786E+04  d E =-.212042E-03  mag=     1.0000

  free  energy   TOTEN  =     -1019.77871548 eV
  energy  without entropy=    -1019.77850344  energy(sigma->0) =    -1019.77860946
```

It started from PET-MAD's structure, with the bonds round one or two ions bent to hold the extra charge, slightly shaken. In 13 steps F fell by 0.74 eV, E0 ended at −1019.7786 eV, and the largest force ended at 0.076 eV/Å. The cell's moment is 1.00 μB. The relaxation and the second sampling of k took 97 min of wall time on 16 CPU cores.

Its atoms are Na 1 to 9, Ca 10, Cu 11 to 19, Br 20 to 55, Pd 56 to 58 and Hg 59 to 64. These are the relaxed atoms nearest to the defect, and any others that moved far or hold much spin, with the moments that VASP found in their spheres.

| Atom | From the defect (Å) | Offset x, y, z (Å) | Moved (Å) | Moment (μB) |
|---|---|---|---|---|
| Pd58 (the defect's) | 0.00 | 0.00 0.00 0.00 |  | 0.03 |
| Br42 | 2.42 | −1.01 −1.88 −1.13 | 0.50 | 0.00 |
| Br41 | 2.49 | 0.82 1.69 1.64 | 0.46 | 0.00 |
| Hg62 | 2.53 | −0.72 −1.11 2.15 | 0.69 | 0.00 |
| Cu18 | 2.72 | 2.38 −1.31 −0.02 | 1.23 | 0.06 |
| Br24 | 2.78 | 0.52 1.38 −2.36 | 0.05 | 0.00 |
| Cu17 | 2.92 | 2.04 2.00 −0.57 | 0.14 | 0.01 |
| Br34 | 3.40 | −2.41 2.36 −0.40 | 0.11 | 0.00 |
| Br37 | 3.77 | 1.93 −2.69 1.80 | 0.33 | 0.01 |
| Br43 | 3.99 | 3.95 0.49 −0.37 | 0.14 | 0.01 |
| Br20 | 4.06 | 2.37 −2.31 −2.35 | 0.34 | 0.00 |
| Cu11 | 4.12 | −1.11 3.18 −2.36 | 0.04 | 0.07 |
| Hg63 | 4.12 | −1.86 3.07 2.02 | 0.48 | 0.00 |
| Na7 | 4.41 | −3.70 −2.35 −0.41 | 0.20 | 0.00 |
| Cu16 | 4.52 | 2.71 1.69 3.21 | 0.32 | 0.03 |
| Br27 | 5.00 | −1.19 −1.75 4.53 | 0.65 | 0.00 |
| Cu14 | 5.31 | 4.96 −1.28 1.38 | 0.23 | 0.14 |
| Cu15 | 6.04 | 0.65 6.01 −0.17 | 0.36 | 0.11 |
| Br39 | 6.22 | 5.37 −3.13 −0.09 | 0.32 | 0.03 |
| Br50 | 6.55 | 2.23 4.30 −4.41 | 0.41 | 0.01 |
| Br23 | 6.82 | 0.30 −5.54 3.98 | 0.31 | 0.00 |
| Cu19 | 6.90 | 1.81 6.09 −2.69 | 0.58 | 0.18 |

These pairs are much closer than any of their kind in the perfect crystal: Hg–Pd at 2.53 Å.

VASP's levels round the last filled one were these, in eV.

```
 spin component 1
 k-point     1 :       0.2300   -0.2300   -0.3330
  band No.  band energies     occupation
    258       0.9675      1.00000
    259       1.0148      1.00000
    260       1.0483      1.00000
    261       1.0868      1.00000
    262       1.1713      1.00000
    263       1.2708      1.00000
    264       2.0017      0.00000
    265       2.1557      0.00000
    266       2.4769      0.00000
    267       2.8176      0.00000
    268       2.9911      0.00000
    269       3.1000      0.00000
 spin component 2
 k-point     1 :       0.2300   -0.2300   -0.3330
  band No.  band energies     occupation
    257       1.0213      1.00000
    258       1.0931      1.00000
    259       1.1119      1.00000
    260       1.1763      1.00000
    261       1.2853      1.00000
    262       1.3720      0.99759
    263       1.4518      0.00241
    264       2.0121      0.00000
    265       2.1743      0.00000
    266       2.4858      0.00000
    267       2.8242      0.00000
    268       2.9992      0.00000
```

The mean potential at the atoms differs from the perfect cell's so that −0.088 eV is added to each, and the perfect cell's highest filled level, 1.404 eV, is taken away. The shares are from VASP's projections on the atoms.

| Spin | Band | Level (eV) | Filling | Atoms spanned | Largest shares |
|---|---|---|---|---|---|
| up | 263 | −0.22 | 1.00 | 7.7 | Cu16 26%, Cu13 16%, Pd56 12% |
| up | 264 | 0.51 | 0.00 | 3.5 | Pd57 50%, Br32 10%, Br51 9% |
| down | 262 | −0.12 | 1.00 | 10.5 | Cu13 20%, Cu16 14%, Pd56 10% |
| down | 263 | −0.04 | 0.00 | 11.3 | Cu19 19%, Cu14 14%, Cu15 11% |

The defect, or an ion beside it, has taken one or more electrons from the host, each of which leaves a hole. The orbital that holds the hole, or part of it, spans 11.3 atoms and lies near the valence band's edge, so the hole has gone to the band. From this start the defect doesn't localise that carrier, so this isn't counted as a charge state of its own. The carrier is taken as free, which leaves out any weaker binding.

##### Charge 0

VASP printed this energy after each step of the relaxation, in eV, and then these last iterations.

```
   1 F= -.10173808E+04 E0= -.10173808E+04  d E =-.801887E-41  mag=    -0.0000
   1 F= -.10179382E+04 E0= -.10179382E+04  d E =-.101794E+04  mag=     0.0000
   2 F= -.10180409E+04 E0= -.10180409E+04  d E =-.101804E+04  mag=    -0.0000
   3 F= -.10180934E+04 E0= -.10180934E+04  d E =-.101809E+04  mag=     0.0000
   4 F= -.10181362E+04 E0= -.10181362E+04  d E =-.101814E+04  mag=     0.0000
   5 F= -.10181726E+04 E0= -.10181726E+04  d E =-.101817E+04  mag=     0.0000
   6 F= -.10182065E+04 E0= -.10182065E+04  d E =-.101821E+04  mag=     0.0000
   7 F= -.10182330E+04 E0= -.10182330E+04  d E =-.101823E+04  mag=     0.0000
   8 F= -.10182461E+04 E0= -.10182461E+04  d E =-.101825E+04  mag=    -0.0000
   9 F= -.10182540E+04 E0= -.10182540E+04  d E =-.101825E+04  mag=     0.0000
  10 F= -.10182508E+04 E0= -.10182508E+04  d E =-.101825E+04  mag=    -0.0000
  11 F= -.10182619E+04 E0= -.10182619E+04  d E =-.101826E+04  mag=     0.0000
  12 F= -.10182644E+04 E0= -.10182644E+04  d E =-.101826E+04  mag=    -0.0000
  13 F= -.10182701E+04 E0= -.10182701E+04  d E =-.101827E+04  mag=     0.0000
  14 F= -.10182718E+04 E0= -.10182718E+04  d E =-.101827E+04  mag=    -0.0000
  15 F= -.10182747E+04 E0= -.10182747E+04  d E =-.101827E+04  mag=     0.0000
  16 F= -.10182778E+04 E0= -.10182778E+04  d E =-.101828E+04  mag=    -0.0000
  17 F= -.10182806E+04 E0= -.10182806E+04  d E =-.101828E+04  mag=    -0.0000
  18 F= -.10182731E+04 E0= -.10182731E+04  d E =-.101827E+04  mag=    -0.0000
  19 F= -.10182827E+04 E0= -.10182827E+04  d E =-.101828E+04  mag=     0.0000
  20 F= -.10182787E+04 E0= -.10182787E+04  d E =-.101828E+04  mag=    -0.0000
  21 F= -.10182864E+04 E0= -.10182864E+04  d E =-.101829E+04  mag=    -0.0000
  22 F= -.10182866E+04 E0= -.10182866E+04  d E =-.101829E+04  mag=     0.0000
   1 F= -.10182884E+04 E0= -.10182884E+04  d E =-.121941E-13  mag=     0.0000

       N       E                     dE             d eps       ncg     rms          rms(c)
...
DAV:   3    -0.101828882563E+04    0.15387E-01   -0.73872E-02  1504   0.176E+00    0.500E-01
DAV:   4    -0.101828890597E+04   -0.80338E-04   -0.40138E-02  1760   0.188E+00    0.331E-01
DAV:   5    -0.101828853845E+04    0.36752E-03   -0.10082E-02  1600   0.102E+00    0.175E-01
DAV:   6    -0.101828851911E+04    0.19345E-04   -0.18800E-03  1312   0.357E-01    0.125E-01
DAV:   7    -0.101828838646E+04    0.13265E-03   -0.72582E-04   864   0.325E-01    0.419E-02
DAV:   8    -0.101828839385E+04   -0.73907E-05   -0.53153E-04   880   0.133E-01
   1 F= -.10182884E+04 E0= -.10182884E+04  d E =-.121941E-13  mag=     0.0000

  free  energy   TOTEN  =     -1018.28839385 eV
  energy  without entropy=    -1018.28839385  energy(sigma->0) =    -1018.28839385
```

It has 2 electrons more than the nominal charges would give. It started from PET-MAD's structure, with the bonds round one or two ions bent to hold the extra charge, slightly shaken. In 24 steps F fell by 0.91 eV, E0 ended at −1018.2884 eV, and the largest force ended at 0.041 eV/Å. The cell's moment is 0.00 μB. The relaxation and the second sampling of k took 37 min of wall time on 16 CPU cores.

Its atoms are Na 1 to 9, Ca 10, Cu 11 to 19, Br 20 to 55, Pd 56 to 58 and Hg 59 to 64. These are the relaxed atoms nearest to the defect, and any others that moved far or hold much spin, with the moments that VASP found in their spheres.

| Atom | From the defect (Å) | Offset x, y, z (Å) | Moved (Å) | Moment (μB) |
|---|---|---|---|---|
| Pd58 (the defect's) | 0.00 | 0.00 0.00 0.00 |  | 0.00 |
| Br42 | 2.42 | −0.93 −1.94 −1.12 | 0.42 | 0.00 |
| Br41 | 2.50 | 0.85 1.68 1.64 | 0.54 | 0.00 |
| Hg62 | 2.52 | −0.68 −1.10 2.16 | 0.73 | 0.00 |
| Cu18 | 2.63 | 2.21 −1.42 −0.15 | 1.50 | 0.00 |
| Br24 | 2.73 | 0.64 1.31 −2.31 | 0.09 | 0.00 |
| Cu17 | 2.94 | 2.20 1.89 −0.52 | 0.09 | 0.00 |
| Br34 | 3.34 | −2.35 2.33 −0.47 | 0.06 | 0.00 |
| Br37 | 3.84 | 2.07 −2.64 1.86 | 0.34 | 0.00 |
| Cu11 | 4.05 | −0.96 3.13 −2.39 | 0.08 | 0.00 |
| Br43 | 4.05 | 4.03 0.28 −0.28 | 0.12 | 0.00 |
| Hg63 | 4.12 | −1.97 3.05 1.96 | 0.67 | 0.00 |
| Br20 | 4.20 | 2.47 −2.46 −2.34 | 0.24 | 0.00 |
| Na7 | 4.37 | −3.59 −2.47 −0.36 | 0.15 | 0.00 |
| Hg59 | 4.99 | 3.50 2.16 −2.82 | 0.33 | 0.00 |
| Br27 | 5.00 | −1.06 −1.78 4.55 | 0.61 | 0.00 |
| Hg61 | 5.26 | 0.63 −4.99 1.54 | 0.39 | 0.00 |
| Cu15 | 5.96 | 0.82 5.90 −0.08 | 0.32 | 0.00 |
| Br50 | 6.48 | 2.47 4.07 −4.39 | 0.38 | 0.00 |
| Cu19 | 6.90 | 2.01 5.94 −2.87 | 0.38 | 0.00 |

These pairs are much closer than any of their kind in the perfect crystal: Hg–Pd at 2.52 Å.

VASP's levels round the last filled one were these, in eV. The second spin's were the same.

```
 spin component 1
 k-point     1 :       0.2300   -0.2300   -0.3330
  band No.  band energies     occupation
    258       1.2558      1.00000
    259       1.2863      1.00000
    260       1.3310      1.00000
    261       1.3733      1.00000
    262       1.4480      1.00000
    263       1.6086      1.00000
    264       2.0117      0.00000
    265       2.1836      0.00000
    266       2.4558      0.00000
    267       2.7529      0.00000
    268       2.9617      0.00000
    269       3.0532      0.00000
```

The mean potential at the atoms differs from the perfect cell's so that −0.138 eV is added to each, and the perfect cell's highest filled level, 1.404 eV, is taken away. The shares are from VASP's projections on the atoms.

| Band | Level (eV) | Filling | Atoms spanned | Largest shares |
|---|---|---|---|---|
| 263 | 0.07 | 1.00 | 3.2 | Cu19 53%, Cu15 14%, Br28 5% |
| 264 | 0.47 | 0.00 | 3.4 | Pd57 51%, Br32 10%, Br22 10% |

E_defect − E_perfect = −1018.2884 − (−996.5568) = −21.732 eV.

With the second sampling of k the same atoms gave this.

```
   1 F= -.10183687E+04 E0= -.10183687E+04  d E =-.348079E-22  mag=     0.0000
```

There the difference is −1018.3687 − (−996.6593) = −21.709 eV. The error bar is √(0.022² + 0.001²), which is rounded to 0.02 eV.

Against the pure elements, with E_F = 0, E_f = −21.732 − (−22.691) = 0.96 ± 0.02 eV. It becomes 0.96 − (−0.05) = 1.01 eV when fixed by the rival phases.

##### Charge 0, another start, from void 4

VASP printed this energy after each step of the relaxation, in eV, and then these last iterations.

```
   1 F= -.10175566E+04 E0= -.10175566E+04  d E =-.111798E-06  mag=     0.0050
   1 F= -.10180137E+04 E0= -.10180137E+04  d E =-.101801E+04  mag=     0.0000
   2 F= -.10180672E+04 E0= -.10180672E+04  d E =-.101807E+04  mag=    -0.0000
   3 F= -.10180825E+04 E0= -.10180825E+04  d E =-.101808E+04  mag=     0.0000
   4 F= -.10180914E+04 E0= -.10180914E+04  d E =-.101809E+04  mag=    -0.0000
   5 F= -.10180958E+04 E0= -.10180958E+04  d E =-.101810E+04  mag=     0.0000
   6 F= -.10180987E+04 E0= -.10180987E+04  d E =-.101810E+04  mag=     0.0000
   7 F= -.10181010E+04 E0= -.10181010E+04  d E =-.101810E+04  mag=     0.0000
   8 F= -.10181023E+04 E0= -.10181023E+04  d E =-.101810E+04  mag=    -0.0000
   1 F= -.10181041E+04 E0= -.10181041E+04  d E =-.123466E-11  mag=     0.0000

       N       E                     dE             d eps       ncg     rms          rms(c)
...
DAV:   4    -0.101810262430E+04    0.88343E-01   -0.15026E-01  1424   0.187E+00    0.743E-01
DAV:   5    -0.101810514554E+04   -0.25212E-02   -0.73916E-02  1712   0.177E+00    0.517E-01
DAV:   6    -0.101810481943E+04    0.32612E-03   -0.18521E-02  1664   0.123E+00    0.331E-01
DAV:   7    -0.101810429246E+04    0.52696E-03   -0.34898E-03  1344   0.500E-01    0.169E-01
DAV:   8    -0.101810418863E+04    0.10383E-03   -0.17425E-03  1352   0.357E-01    0.905E-02
DAV:   9    -0.101810411034E+04    0.78295E-04   -0.60121E-04   792   0.272E-01
   1 F= -.10181041E+04 E0= -.10181041E+04  d E =-.123466E-11  mag=     0.0000

  free  energy   TOTEN  =     -1018.10411034 eV
  energy  without entropy=    -1018.10411034  energy(sigma->0) =    -1018.10411034
```

It has 2 electrons more than the nominal charges would give. It started from PET-OMat's structure, with the bonds round one or two ions bent to hold the extra charge, slightly shaken. In 10 steps F fell by 0.55 eV, E0 ended at −1018.1041 eV, and the largest force ended at 0.031 eV/Å. The cell's moment is 0.00 μB. The relaxation and the second sampling of k took 38 min of wall time on 16 CPU cores.

Its atoms are Na 1 to 9, Ca 10, Cu 11 to 19, Br 20 to 55, Pd 56 to 58 and Hg 59 to 64. These are the relaxed atoms nearest to the defect, and any others that moved far or hold much spin, with the moments that VASP found in their spheres.

| Atom | From the defect (Å) | Offset x, y, z (Å) | Moved (Å) | Moment (μB) |
|---|---|---|---|---|
| Pd58 (the defect's) | 0.00 | 0.00 0.00 0.00 |  | −0.03 |
| Br51 | 2.56 | 0.45 −1.58 −1.96 | 0.25 | 0.00 |
| Br42 | 2.56 | −0.61 1.78 1.74 | 0.18 | 0.00 |
| Br55 | 2.77 | −0.88 1.86 −1.86 | 0.16 | 0.00 |
| Br20 | 2.78 | 2.68 0.72 0.19 | 0.13 | 0.00 |
| Br38 | 2.81 | 0.78 −2.12 1.67 | 0.21 | 0.00 |
| Br49 | 3.33 | −3.01 −1.41 0.21 | 0.07 | 0.00 |
| Na1 | 3.72 | 1.89 2.59 −1.88 | 0.08 | 0.00 |
| Na7 | 3.95 | −3.23 0.71 2.17 | 0.09 | 0.00 |
| Pd57 | 4.07 | −0.04 −0.30 −4.06 | 0.07 | 0.00 |
| Na6 | 4.09 | 3.42 −1.31 −1.83 | 0.04 | 0.00 |
| Na3 | 4.18 | −2.00 −3.11 −1.96 | 0.01 | 0.00 |
| Ca10 | 4.29 | −1.93 −3.08 2.28 | 0.06 | 0.00 |
| Hg62 | 4.51 | −0.02 1.61 4.21 | 0.17 | 0.00 |

VASP's levels round the last filled one were these, in eV.

```
 spin component 1
 k-point     1 :       0.2300   -0.2300   -0.3330
  band No.  band energies     occupation
    258       1.3264      1.00000
    259       1.3767      1.00000
    260       1.4140      1.00000
    261       1.5037      1.00000
    262       1.5397      1.00000
    263       1.6697      1.00000
    264       2.0656      0.00000
    265       2.3061      0.00000
    266       2.4679      0.00000
    267       2.6438      0.00000
    268       2.9546      0.00000
    269       3.0734      0.00000
 spin component 2
 k-point     1 :       0.2300   -0.2300   -0.3330
  band No.  band energies     occupation
    258       1.3241      1.00000
    259       1.3755      1.00000
    260       1.4135      1.00000
    261       1.4997      1.00000
    262       1.5399      1.00000
    263       1.6582      1.00000
    264       2.0683      0.00000
    265       2.3202      0.00000
    266       2.4686      0.00000
    267       2.6440      0.00000
    268       2.9543      0.00000
    269       3.0715      0.00000
```

The mean potential at the atoms differs from the perfect cell's so that −0.140 eV is added to each, and the perfect cell's highest filled level, 1.404 eV, is taken away. The shares are from VASP's projections on the atoms.

| Spin | Band | Level (eV) | Filling | Atoms spanned | Largest shares |
|---|---|---|---|---|---|
| up | 263 | 0.13 | 1.00 | 8.6 | Pd58 27%, Cu13 13%, Pd56 11% |
| up | 264 | 0.52 | 0.00 | 3.7 | Pd57 49%, Br32 9%, Br22 9% |
| down | 263 | 0.11 | 1.00 | 9.1 | Pd58 26%, Cu13 14%, Pd56 11% |
| down | 264 | 0.52 | 0.00 | 3.7 | Pd57 49%, Br32 9%, Br22 9% |

E_defect − E_perfect = −1018.1041 − (−996.5568) = −21.547 eV.

With the second sampling of k the same atoms gave this.

```
   1 F= -.10181969E+04 E0= -.10181969E+04  d E =-.105182E-22  mag=     0.0000
```

There the difference is −1018.1969 − (−996.6593) = −21.538 eV. The error bar is √(0.010² + 0.001²), which is rounded to 0.01 eV.

Against the pure elements, with E_F = 0, E_f = −21.547 − (−22.691) = 1.14 ± 0.01 eV. It becomes 1.14 − (−0.05) = 1.20 eV when fixed by the rival phases. The first start shown for this charge has a formation energy lower by 0.184 eV, and that one counts.

##### Its transition levels

Only charge 0 counts as a state of its own, so no level is found.

#### The Pd-on-Na antisite, on site Na1

##### Charge +1

VASP printed this energy after each step of the relaxation, in eV, and then these last iterations.

```
   1 F= -.10129768E+04 E0= -.10129679E+04  d E =-.177611E-01
   1 F= -.10133356E+04 E0= -.10133309E+04  d E =-.101334E+04
   2 F= -.10134420E+04 E0= -.10134420E+04  d E =-.101344E+04
   3 F= -.10135354E+04 E0= -.10135354E+04  d E =-.101354E+04
   4 F= -.10136216E+04 E0= -.10136216E+04  d E =-.101362E+04
   5 F= -.10136352E+04 E0= -.10136352E+04  d E =-.101364E+04
   6 F= -.10136716E+04 E0= -.10136716E+04  d E =-.101367E+04
   7 F= -.10136852E+04 E0= -.10136852E+04  d E =-.101369E+04
   8 F= -.10136953E+04 E0= -.10136953E+04  d E =-.101370E+04
   9 F= -.10137029E+04 E0= -.10137029E+04  d E =-.101370E+04
  10 F= -.10137069E+04 E0= -.10137069E+04  d E =-.101371E+04
  11 F= -.10137128E+04 E0= -.10137128E+04  d E =-.101371E+04
  12 F= -.10137158E+04 E0= -.10137158E+04  d E =-.101372E+04
  13 F= -.10137175E+04 E0= -.10137175E+04  d E =-.101372E+04
  14 F= -.10137188E+04 E0= -.10137188E+04  d E =-.101372E+04
  15 F= -.10137200E+04 E0= -.10137200E+04  d E =-.101372E+04
   1 F= -.10137206E+04 E0= -.10137206E+04  d E =-.915140E-13

       N       E                     dE             d eps       ncg     rms          rms(c)
...
DAV:   3    -0.101373876883E+04    0.19432E-02   -0.26743E-01   800   0.323E+00    0.122E+00
DAV:   4    -0.101372006245E+04    0.18706E-01   -0.10794E-01   792   0.279E+00    0.411E-01
DAV:   5    -0.101372108478E+04   -0.10223E-02   -0.26243E-02   840   0.144E+00    0.273E-01
DAV:   6    -0.101372076653E+04    0.31825E-03   -0.79783E-03   736   0.956E-01    0.156E-01
DAV:   7    -0.101372067950E+04    0.87028E-04   -0.16447E-03   560   0.387E-01    0.104E-01
DAV:   8    -0.101372057981E+04    0.99693E-04   -0.69738E-04   416   0.273E-01
   1 F= -.10137206E+04 E0= -.10137206E+04  d E =-.915140E-13

  free  energy   TOTEN  =     -1013.72057981 eV
  energy  without entropy=    -1013.72057981  energy(sigma->0) =    -1013.72057981
```

It started from the perfect crystal's positions, slightly shaken. In 17 steps F fell by 0.74 eV, E0 ended at −1013.7206 eV, and the largest force ended at 0.022 eV/Å. Its electrons are even in number, and this run had no unpaired spins. The relaxation and the second sampling of k took 54 min of wall time on 16 CPU cores.

Its atoms are Na 1 to 8, Ca 9, Cu 10 to 18, Br 19 to 54, Pd 55 to 57 and Hg 58 to 63. These are the relaxed atoms nearest to the defect, and any others that moved far.

| Atom | From the defect (Å) | Offset x, y, z (Å) | Moved (Å) |
|---|---|---|---|
| Pd55 (the defect's) | 0.00 | 0.00 0.00 0.00 | 0.09 |
| Br45 | 2.47 | 2.32 0.84 −0.13 | 0.42 |
| Br19 | 2.51 | 0.59 −1.72 1.73 | 0.52 |
| Br20 | 2.52 | −0.70 1.56 −1.84 | 0.34 |
| Br54 | 2.54 | −2.45 −0.65 0.06 | 0.39 |
| Br23 | 3.14 | −0.62 2.09 2.26 | 0.25 |
| Br28 | 3.27 | 0.49 −2.26 −2.30 | 0.18 |
| Pd56 | 3.69 | −3.03 0.72 −1.98 | 0.26 |
| Hg63 | 4.05 | 3.59 −0.88 1.66 | 0.08 |
| Hg58 | 4.09 | 1.79 3.25 1.73 | 0.34 |
| Na5 | 4.19 | 1.55 −3.89 −0.11 | 0.13 |
| Pd57 | 4.20 | −1.86 −3.03 −2.24 | 0.07 |
| Na3 | 4.27 | 0.13 −0.17 −4.26 | 0.07 |
| Cu17 | 4.42 | 1.97 −1.40 3.70 | 0.41 |

VASP's levels round the last filled one were these, in eV.

```
 k-point     1 :       0.2300   -0.2300   -0.3330
  band No.  band energies     occupation
    254       1.0951      2.00000
    255       1.1655      2.00000
    256       1.2128      2.00000
    257       1.2970      2.00000
    258       1.3771      2.00000
    259       1.4073      2.00000
    260       1.6212      0.00000
    261       1.7996      0.00000
    262       2.0818      0.00000
    263       2.2094      0.00000
    264       2.5424      0.00000
    265       2.9918      0.00000
```

The mean potential at the atoms differs from the perfect cell's so that −0.014 eV is added to each, and the perfect cell's highest filled level, 1.404 eV, is taken away. The shares are from VASP's projections on the atoms.

| Band | Level (eV) | Filling | Atoms spanned | Largest shares |
|---|---|---|---|---|
| 259 | −0.01 | 1.00 | 9.3 | Cu14 20%, Cu18 17%, Cu10 12% |
| 260 | 0.20 | 0.00 | 4.3 | Pd55 45%, Pd56 9%, Br54 9% |
| 261 | 0.38 | 0.00 | 4.9 | Pd56 41%, Br20 9%, Br35 8% |

The defect, or an ion beside it, has taken one or more electrons from the host, each of which leaves a hole. The orbital that holds the hole, or part of it, spans 4.3 atoms and lies near the valence band's edge, so the hole has gone to the band. From this start the defect doesn't localise that carrier, so this isn't counted as a charge state of its own. The carrier is taken as free, which leaves out any weaker binding.

##### Charge 0

VASP printed this energy after each step of the relaxation, in eV, and then these last iterations.

```
   1 F= -.10119906E+04 E0= -.10119906E+04  d E =-.130151E-11  mag=     1.0050
   1 F= -.10121834E+04 E0= -.10121834E+04  d E =-.101218E+04  mag=     0.9985
   2 F= -.10122178E+04 E0= -.10122178E+04  d E =-.101222E+04  mag=     1.0001
   3 F= -.10122329E+04 E0= -.10122329E+04  d E =-.101223E+04  mag=     1.0014
   4 F= -.10122404E+04 E0= -.10122404E+04  d E =-.101224E+04  mag=     1.0008
   5 F= -.10122458E+04 E0= -.10122458E+04  d E =-.101225E+04  mag=     0.9993
   6 F= -.10122498E+04 E0= -.10122498E+04  d E =-.101225E+04  mag=     1.0001
   7 F= -.10122456E+04 E0= -.10122456E+04  d E =-.101225E+04  mag=     0.9997
   8 F= -.10122536E+04 E0= -.10122536E+04  d E =-.101225E+04  mag=     1.0001
   9 F= -.10122470E+04 E0= -.10122470E+04  d E =-.101225E+04  mag=     1.0007
  10 F= -.10122553E+04 E0= -.10122553E+04  d E =-.101226E+04  mag=     0.9999
  11 F= -.10122512E+04 E0= -.10122512E+04  d E =-.101225E+04  mag=     1.0001
  12 F= -.10122558E+04 E0= -.10122558E+04  d E =-.101226E+04  mag=     0.9999
  13 F= -.10122466E+04 E0= -.10122466E+04  d E =-.101225E+04  mag=     0.9998
   1 F= -.10122466E+04 E0= -.10122466E+04  d E =-.172469E-14  mag=     1.0000

       N       E                     dE             d eps       ncg     rms          rms(c)
DAV:   1    -0.101224666056E+04   -0.10122E+04   -0.13164E-04   616   0.214E-01    0.341E-02
DAV:   2    -0.101224665153E+04    0.90338E-05   -0.31673E-04   736   0.284E-01    0.284E-02
DAV:   3    -0.101224663791E+04    0.13621E-04   -0.87752E-05   600   0.132E-01    0.615E-03
DAV:   4    -0.101224664085E+04   -0.29440E-05   -0.38509E-05   592   0.217E-02
   1 F= -.10122466E+04 E0= -.10122466E+04  d E =-.172469E-14  mag=     1.0000

  free  energy   TOTEN  =     -1012.24664085 eV
  energy  without entropy=    -1012.24664085  energy(sigma->0) =    -1012.24664085
```

It has 1 electron more than the nominal charges would give. It started from PET-MAD's structure, with the bonds round one or two ions bent to hold the extra charge, slightly shaken. In 15 steps F fell by 0.26 eV, E0 ended at −1012.2466 eV, and the largest force ended at 0.090 eV/Å. The cell's moment is 1.00 μB. The relaxation and the second sampling of k took 37 min of wall time on 16 CPU cores.

Its atoms are Na 1 to 8, Ca 9, Cu 10 to 18, Br 19 to 54, Pd 55 to 57 and Hg 58 to 63. These are the relaxed atoms nearest to the defect, and any others that moved far or hold much spin, with the moments that VASP found in their spheres.

| Atom | From the defect (Å) | Offset x, y, z (Å) | Moved (Å) | Moment (μB) |
|---|---|---|---|---|
| Pd55 (the defect's) | 0.00 | 0.00 0.00 0.00 | 0.11 | 0.71 |
| Br45 | 2.58 | 2.41 0.90 −0.17 | 0.21 | 0.06 |
| Br19 | 2.66 | 0.71 −1.76 1.86 | 0.31 | 0.05 |
| Br54 | 2.69 | −2.61 −0.62 −0.06 | 0.26 | 0.05 |
| Br20 | 2.71 | −0.85 1.62 −1.99 | 0.15 | 0.05 |
| Br23 | 3.04 | −0.70 2.02 2.16 | 0.12 | 0.00 |
| Br28 | 3.19 | 0.40 −2.23 −2.25 | 0.13 | 0.00 |
| Pd56 | 3.87 | −3.18 0.80 −2.05 | 0.13 | 0.01 |
| Hg58 | 3.90 | 1.78 3.07 1.62 | 0.10 | 0.00 |
| Hg63 | 3.94 | 3.46 −0.88 1.68 | 0.04 | 0.00 |
| Na5 | 4.14 | 1.47 −3.87 −0.02 | 0.10 | 0.00 |
| Na3 | 4.20 | 0.00 −0.13 −4.19 | 0.02 | 0.00 |
| Pd57 | 4.22 | −1.95 −3.01 −2.22 | 0.05 | 0.00 |
| Br41 | 4.44 | −2.49 −0.92 3.56 | 0.09 | 0.00 |

VASP's levels round the last filled one were these, in eV.

```
 spin component 1
 k-point     1 :       0.2300   -0.2300   -0.3330
  band No.  band energies     occupation
    255       1.2011      1.00000
    256       1.2648      1.00000
    257       1.2988      1.00000
    258       1.3503      1.00000
    259       1.4339      1.00000
    260       1.4626      1.00000
    261       1.9436      0.00000
    262       2.0635      0.00000
    263       2.3417      0.00000
    264       2.5573      0.00000
    265       2.9239      0.00000
    266       3.1149      0.00000
 spin component 2
 k-point     1 :       0.2300   -0.2300   -0.3330
  band No.  band energies     occupation
    254       1.2047      1.00000
    255       1.2389      1.00000
    256       1.3028      1.00000
    257       1.3963      1.00000
    258       1.4423      1.00000
    259       1.6379      1.00000
    260       1.9624      0.00000
    261       2.0626      0.00000
    262       2.3429      0.00000
    263       2.5444      0.00000
    264       2.6095      0.00000
    265       2.9259      0.00000
```

The mean potential at the atoms differs from the perfect cell's so that −0.038 eV is added to each, and the perfect cell's highest filled level, 1.404 eV, is taken away. The shares are from VASP's projections on the atoms.

| Spin | Band | Level (eV) | Filling | Atoms spanned | Largest shares |
|---|---|---|---|---|---|
| up | 260 | 0.02 | 1.00 | 10.6 | Cu14 16%, Cu10 15%, Cu18 15% |
| up | 261 | 0.50 | 0.00 | 4.1 | Pd56 46%, Br20 9%, Br54 9% |
| down | 259 | 0.20 | 1.00 | 2.4 | Pd55 63%, Cu10 10%, Br23 6% |
| down | 260 | 0.52 | 0.00 | 4.1 | Pd56 46%, Br54 9%, Br20 9% |

E_defect − E_perfect = −1012.2466 − (−996.5568) = −15.690 eV.

With the second sampling of k the same atoms gave this.

```
   1 F= -.10123452E+04 E0= -.10123452E+04  d E =-.533493E-22  mag=     1.0000
```

There the difference is −1012.3452 − (−996.6593) = −15.686 eV. The error bar is √(0.004² + 0.015²), which is rounded to 0.02 eV.

Against the pure elements, with E_F = 0, E_f = −15.690 + (−3.274) − (−22.691) = 3.73 ± 0.02 eV. It becomes 3.73 + (−3.03) − (−0.05) = 0.75 eV when fixed by the rival phases.

##### Charge −1

VASP printed this energy after each step of the relaxation, in eV, and then these last iterations.

```
   1 F= -.10095163E+04 E0= -.10095161E+04  d E =-.284975E-03  mag=     1.9973
   1 F= -.10101737E+04 E0= -.10101737E+04  d E =-.101017E+04  mag=     2.0000
   2 F= -.10102728E+04 E0= -.10102728E+04  d E =-.101027E+04  mag=     2.0000
   3 F= -.10103783E+04 E0= -.10103783E+04  d E =-.101038E+04  mag=     2.0000
   4 F= -.10103929E+04 E0= -.10103929E+04  d E =-.101039E+04  mag=     2.0000
   5 F= -.10104116E+04 E0= -.10104116E+04  d E =-.101041E+04  mag=     2.0000
   6 F= -.10104194E+04 E0= -.10104194E+04  d E =-.101042E+04  mag=     2.0000
   7 F= -.10104149E+04 E0= -.10104149E+04  d E =-.101041E+04  mag=     2.0000
   8 F= -.10104058E+04 E0= -.10104058E+04  d E =-.101041E+04  mag=     2.0000
   9 F= -.10104104E+04 E0= -.10104104E+04  d E =-.101041E+04  mag=     2.0000
  10 F= -.10103211E+04 E0= -.10103211E+04  d E =-.101032E+04  mag=     2.0000
  11 F= -.10104200E+04 E0= -.10104200E+04  d E =-.101042E+04  mag=     2.0000
  12 F= -.10104241E+04 E0= -.10104241E+04  d E =-.101042E+04  mag=     2.0000
  13 F= -.10104273E+04 E0= -.10104273E+04  d E =-.101043E+04  mag=     2.0000
  14 F= -.10104324E+04 E0= -.10104324E+04  d E =-.101043E+04  mag=     2.0000
  15 F= -.10104272E+04 E0= -.10104272E+04  d E =-.101043E+04  mag=     2.0000
  16 F= -.10103948E+04 E0= -.10103948E+04  d E =-.101039E+04  mag=     2.0000
  17 F= -.10102038E+04 E0= -.10102038E+04  d E =-.101020E+04  mag=     2.0000
  18 F= -.10103845E+04 E0= -.10103845E+04  d E =-.101038E+04  mag=     2.0000
  19 F= -.10103824E+04 E0= -.10103824E+04  d E =-.101038E+04  mag=     2.0000
  20 F= -.10104281E+04 E0= -.10104281E+04  d E =-.101043E+04  mag=     2.0000
   1 F= -.10104301E+04 E0= -.10104301E+04  d E =-.233690E-27  mag=     2.0000

       N       E                     dE             d eps       ncg     rms          rms(c)
DAV:   1    -0.101043012315E+04   -0.10104E+04   -0.73611E-05   624   0.510E-02    0.186E-02
DAV:   2    -0.101043013063E+04   -0.74782E-05   -0.80352E-05   576   0.316E-02    0.263E-02
DAV:   3    -0.101043013152E+04   -0.89262E-06   -0.25501E-05   576   0.187E-02
   1 F= -.10104301E+04 E0= -.10104301E+04  d E =-.233690E-27  mag=     2.0000

  free  energy   TOTEN  =     -1010.43013152 eV
  energy  without entropy=    -1010.43013152  energy(sigma->0) =    -1010.43013152
```

It has 2 electrons more than the nominal charges would give. It started from the perfect crystal's positions, with the bonds round one or two ions bent to hold the extra charge, slightly shaken. In 22 steps F fell by 0.91 eV, E0 ended at −1010.4301 eV, and the largest force ended at 0.089 eV/Å. The cell's moment is 2.00 μB. The relaxation and the second sampling of k took 94 min of wall time on 16 CPU cores.

Its atoms are Na 1 to 8, Ca 9, Cu 10 to 18, Br 19 to 54, Pd 55 to 57 and Hg 58 to 63. These are the relaxed atoms nearest to the defect, and any others that moved far or hold much spin, with the moments that VASP found in their spheres.

| Atom | From the defect (Å) | Offset x, y, z (Å) | Moved (Å) | Moment (μB) |
|---|---|---|---|---|
| Pd55 (the defect's) | 0.00 | 0.00 0.00 0.00 | 0.10 | 0.70 |
| Br45 | 2.60 | 2.45 0.87 −0.18 | 0.22 | 0.06 |
| Br54 | 2.64 | −2.51 −0.81 0.06 | 0.39 | 0.12 |
| Br20 | 2.66 | −0.74 1.64 −1.96 | 0.22 | 0.12 |
| Br19 | 2.69 | 0.75 −1.78 1.87 | 0.30 | 0.05 |
| Br23 | 3.07 | −0.68 2.03 2.21 | 0.17 | 0.00 |
| Br28 | 3.22 | 0.43 −2.26 −2.25 | 0.14 | 0.00 |
| Hg58 | 3.84 | 1.84 2.97 1.61 | 0.07 | 0.00 |
| Pd56 | 3.88 | −3.18 0.83 −2.06 | 0.08 | 0.67 |
| Hg63 | 4.02 | 3.54 −0.88 1.68 | 0.08 | 0.00 |
| Na3 | 4.13 | 0.00 −0.11 −4.13 | 0.09 | 0.00 |
| Na5 | 4.13 | 1.46 −3.87 −0.04 | 0.15 | 0.00 |
| Pd57 | 4.22 | −1.94 −3.03 −2.20 | 0.06 | 0.01 |
| Cu12 | 4.29 | −4.20 0.85 0.33 | 0.41 | 0.02 |

VASP's levels round the last filled one were these, in eV.

```
 spin component 1
 k-point     1 :       0.2300   -0.2300   -0.3330
  band No.  band energies     occupation
    256       1.3076      1.00000
    257       1.3604      1.00000
    258       1.4044      1.00000
    259       1.4294      1.00000
    260       1.5324      1.00000
    261       1.7068      1.00000
    262       2.0597      0.00000
    263       2.2945      0.00000
    264       2.5165      0.00000
    265       2.8532      0.00000
    266       3.0265      0.00000
    267       3.2057      0.00000
 spin component 2
 k-point     1 :       0.2300   -0.2300   -0.3330
  band No.  band energies     occupation
    254       1.2570      1.00000
    255       1.2867      1.00000
    256       1.3534      1.00000
    257       1.4312      1.00000
    258       1.5968      1.00000
    259       1.7300      1.00000
    260       2.0683      0.00000
    261       2.2913      0.00000
    262       2.5191      0.00000
    263       2.7859      0.00000
    264       2.8116      0.00000
    265       2.8934      0.00000
```

The mean potential at the atoms differs from the perfect cell's so that −0.071 eV is added to each, and the perfect cell's highest filled level, 1.404 eV, is taken away. The shares are from VASP's projections on the atoms.

| Spin | Band | Level (eV) | Filling | Atoms spanned | Largest shares |
|---|---|---|---|---|---|
| up | 261 | 0.23 | 1.00 | 7.1 | Pd56 31%, Cu12 14%, Br35 7% |
| up | 262 | 0.59 | 0.00 | 3.5 | Pd57 50%, Br31 10%, Br21 9% |
| down | 258 | 0.12 | 1.00 | 5.8 | Pd56 28%, Pd55 25%, Cu12 14% |
| down | 259 | 0.26 | 1.00 | 3.7 | Pd55 49%, Pd56 11%, Cu12 9% |
| down | 260 | 0.59 | 0.00 | 3.4 | Pd57 51%, Br31 10%, Br21 9% |

VASP's potentials at the atoms were these, in eV.

```
       1 -52.4007       2 -52.1976       3 -52.2289       4 -52.3185       5 -52.4435
       6 -52.3090       7 -52.2919       8 -52.4416       9 -51.9906      10 -73.5982
      11 -73.6555      12 -73.5655      13 -73.5732      14 -73.4828      15 -73.6027
      16 -74.3029      17 -74.3693      18 -73.3252      19 -69.1000      20 -68.5257
      21 -69.1008      22 -69.0102      23 -69.3962      24 -68.9770      25 -68.6203
      26 -68.8642      27 -69.2516      28 -68.9148      29 -69.0201      30 -69.2433
      31 -69.2642      32 -69.0615      33 -69.1498      34 -69.0631      35 -68.7324
      36 -68.7261      37 -69.1931      38 -69.4511      39 -68.6732      40 -69.2706
      41 -68.8152      42 -69.3420      43 -68.7244      44 -69.1099      45 -69.1696
      46 -68.9467      47 -68.5137      48 -68.6936      49 -68.8743      50 -68.8521
      51 -68.5850      52 -69.0616      53 -69.2092      54 -68.7261      55 -82.4028
      56 -82.5035      57 -83.8017      58 -47.2306      59 -47.0778      60 -47.4514
      61 -47.3244      62 -47.3234      63 -47.1153
```

The point-charge model gives +0.177 eV for the images. Beyond 5.95 Å the 37 far atoms' potentials differ from the model's by −0.102 V, with a scatter of 0.143 V. So E_corr = 0.177 − (−1)(−0.102) = +0.076 eV.

E_defect − E_perfect = −1010.4301 − (−996.5568) = −13.873 eV.

With the second sampling of k the same atoms gave this.

```
   1 F= -.10105231E+04 E0= -.10105231E+04  d E =-.410986E-21  mag=     2.0000
```

There the difference is −1010.5231 − (−996.6593) = −13.864 eV. The error bar is √(0.010² + 0.143² + 0.008²), which is rounded to 0.15 eV.

Against the pure elements, with E_F = 0, E_f = −13.873 + (0.076) + (−3.274) − (−22.691) + (−1)(0.554) = 5.07 ± 0.15 eV. It becomes 5.07 + (−3.03) − (−0.05) = 2.09 eV when fixed by the rival phases.

##### Its transition levels

Its lowest states cross where E_F = (5.07 − (3.73))/1 = 1.34 eV, from 0 to −1.

#### The Pd-on-Ca antisite, on site Ca1

##### Charge 0, with two parallel spins given to one Pd

VASP printed this energy after each step of the relaxation, in eV, and then these last iterations.

```
   1 F= -.10062493E+04 E0= -.10062493E+04  d E =-.325333E-12  mag=     0.0004
   1 F= -.10062536E+04 E0= -.10062536E+04  d E =-.100625E+04  mag=    -0.0000
   2 F= -.10062582E+04 E0= -.10062582E+04  d E =-.100626E+04  mag=    -0.0000
   3 F= -.10062618E+04 E0= -.10062618E+04  d E =-.100626E+04  mag=    -0.0000
   4 F= -.10062361E+04 E0= -.10062361E+04  d E =-.100624E+04  mag=    -0.0000
   5 F= -.10062735E+04 E0= -.10062735E+04  d E =-.100627E+04  mag=    -0.0000
   6 F= -.10062771E+04 E0= -.10062771E+04  d E =-.100628E+04  mag=    -0.0000
   7 F= -.10062895E+04 E0= -.10062895E+04  d E =-.100629E+04  mag=     0.0000
   8 F= -.10062986E+04 E0= -.10062986E+04  d E =-.100630E+04  mag=    -0.0000
   9 F= -.10063094E+04 E0= -.10063094E+04  d E =-.100631E+04  mag=     0.0000
  10 F= -.10063191E+04 E0= -.10063191E+04  d E =-.100632E+04  mag=     0.0000
  11 F= -.10063218E+04 E0= -.10063218E+04  d E =-.100632E+04  mag=     0.0000
  12 F= -.10063266E+04 E0= -.10063266E+04  d E =-.100633E+04  mag=     0.0000
  13 F= -.10063284E+04 E0= -.10063284E+04  d E =-.100633E+04  mag=     0.0000
  14 F= -.10063297E+04 E0= -.10063297E+04  d E =-.100633E+04  mag=     0.0000
  15 F= -.10063310E+04 E0= -.10063310E+04  d E =-.100633E+04  mag=     0.0000
  16 F= -.10063316E+04 E0= -.10063316E+04  d E =-.100633E+04  mag=     0.0000
  17 F= -.10063330E+04 E0= -.10063330E+04  d E =-.100633E+04  mag=     0.0000
  18 F= -.10063326E+04 E0= -.10063326E+04  d E =-.100633E+04  mag=     0.0000
   1 F= -.10063338E+04 E0= -.10063338E+04  d E =-.244450E-20  mag=     0.0000

       N       E                     dE             d eps       ncg     rms          rms(c)
...
DAV:   4    -0.100633788637E+04    0.49955E-02   -0.13988E-01  1600   0.342E+00    0.964E-01
DAV:   5    -0.100633424291E+04    0.36435E-02   -0.58722E-02  1664   0.197E+00    0.336E-01
DAV:   6    -0.100633432605E+04   -0.83132E-04   -0.13047E-02  1416   0.113E+00    0.241E-01
DAV:   7    -0.100633384007E+04    0.48598E-03   -0.30090E-03  1344   0.489E-01    0.109E-01
DAV:   8    -0.100633381618E+04    0.23893E-04   -0.12799E-03  1088   0.348E-01    0.582E-02
DAV:   9    -0.100633379968E+04    0.16492E-04   -0.42539E-04   744   0.216E-01
   1 F= -.10063338E+04 E0= -.10063338E+04  d E =-.244450E-20  mag=     0.0000

  free  energy   TOTEN  =     -1006.33379968 eV
  energy  without entropy=    -1006.33379968  energy(sigma->0) =    -1006.33379968
```

At this charge every ion could keep its nominal one. It started from the atoms of an earlier run, in which that ion had paired its two spins. In 20 steps F fell by 0.08 eV, E0 ended at −1006.3338 eV, and the largest force ended at 0.020 eV/Å. The cell's moment is 0.00 μB. The relaxation and the second sampling of k took 40 min of wall time on 16 CPU cores.

Its atoms are Na 1 to 9, Cu 10 to 18, Br 19 to 54, Pd 55 to 57 and Hg 58 to 63. These are the relaxed atoms nearest to the defect, and any others that moved far or hold much spin, with the moments that VASP found in their spheres.

| Atom | From the defect (Å) | Offset x, y, z (Å) | Moved (Å) | Moment (μB) |
|---|---|---|---|---|
| Pd55 (the defect's) | 0.00 | 0.00 0.00 0.00 | 0.08 | 0.14 |
| Br48 | 2.61 | −1.05 1.51 −1.85 | 0.27 | 0.02 |
| Br47 | 2.66 | 0.95 −1.63 1.88 | 0.24 | 0.02 |
| Br44 | 2.71 | 0.50 −1.82 −1.94 | 0.17 | 0.08 |
| Br34 | 2.72 | −2.52 −0.90 0.48 | 0.10 | −0.09 |
| Br51 | 2.76 | −0.24 2.00 1.89 | 0.14 | 0.07 |
| Br37 | 2.82 | 2.59 0.91 −0.64 | 0.20 | −0.07 |
| Hg60 | 3.68 | 3.04 1.02 1.80 | 0.20 | 0.00 |
| Na9 | 4.02 | 1.67 −3.66 −0.01 | 0.04 | 0.00 |
| Na7 | 4.02 | −1.21 3.84 −0.13 | 0.02 | 0.00 |
| Na4 | 4.04 | 0.05 0.13 4.04 | 0.11 | 0.00 |
| Na3 | 4.16 | 0.00 0.05 −4.16 | 0.09 | 0.00 |
| Hg58 | 4.18 | −1.96 −2.66 −2.55 | 0.05 | 0.00 |
| Cu18 | 4.30 | −3.16 0.85 −2.79 | 0.21 | −0.02 |
| Cu14 | 4.49 | −4.45 0.50 0.25 | 0.13 | −0.10 |

VASP's levels round the last filled one were these, in eV.

```
 spin component 1
 k-point     1 :       0.2300   -0.2300   -0.3330
  band No.  band energies     occupation
    253       1.0346      1.00000
    254       1.1090      1.00000
    255       1.1636      1.00000
    256       1.1750      1.00000
    257       1.2092      1.00000
    258       1.2982      1.00000
    259       1.6125      0.00000
    260       1.9267      0.00000
    261       1.9936      0.00000
    262       2.3822      0.00000
    263       2.5912      0.00000
    264       2.8881      0.00000
 spin component 2
 k-point     1 :       0.2300   -0.2300   -0.3330
  band No.  band energies     occupation
    253       1.0434      1.00000
    254       1.1102      1.00000
    255       1.1539      1.00000
    256       1.1659      1.00000
    257       1.2152      1.00000
    258       1.2967      1.00000
    259       1.7535      0.00000
    260       1.9226      0.00000
    261       1.9899      0.00000
    262       2.3821      0.00000
    263       2.5937      0.00000
    264       2.8867      0.00000
```

The mean potential at the atoms differs from the perfect cell's so that +0.029 eV is added to each, and the perfect cell's highest filled level, 1.404 eV, is taken away. The shares are from VASP's projections on the atoms.

| Spin | Band | Level (eV) | Filling | Atoms spanned | Largest shares |
|---|---|---|---|---|---|
| up | 258 | −0.08 | 1.00 | 10.8 | Cu13 16%, Cu12 14%, Cu10 13% |
| up | 259 | 0.24 | 0.00 | 3.9 | Pd55 47%, Cu14 11%, Br34 9% |
| down | 258 | −0.08 | 1.00 | 11.4 | Cu13 15%, Cu12 15%, Cu10 13% |
| down | 259 | 0.38 | 0.00 | 2.3 | Pd55 64%, Br44 8%, Br48 7% |

E_defect − E_perfect = −1006.3338 − (−996.5568) = −9.777 eV.

With the second sampling of k the same atoms gave this.

```
   1 F= -.10064375E+04 E0= -.10064375E+04  d E =-.102423E-19  mag=     0.0000
```

There the difference is −1006.4375 − (−996.6593) = −9.778 eV. The error bar is √(0.001² + 0.001²), which is rounded to 0.01 eV.

Against the pure elements, with E_F = 0, E_f = −9.777 + (−6.751) − (−22.691) = 6.16 ± 0.01 eV. It becomes 6.16 + (−5.71) − (−0.05) = 0.51 eV when fixed by the rival phases.

##### Charge 0, another start

VASP printed this energy after each step of the relaxation, in eV, and then these last iterations.

```
   1 F= -.10059596E+04 E0= -.10059487E+04  d E =-.219372E-01
   1 F= -.10060081E+04 E0= -.10059974E+04  d E =-.100601E+04
   2 F= -.10060262E+04 E0= -.10060158E+04  d E =-.100603E+04
   3 F= -.10060500E+04 E0= -.10060417E+04  d E =-.100605E+04
   4 F= -.10059333E+04 E0= -.10059333E+04  d E =-.100593E+04
   5 F= -.10060773E+04 E0= -.10060723E+04  d E =-.100608E+04
   6 F= -.10059681E+04 E0= -.10059681E+04  d E =-.100597E+04
   7 F= -.10061183E+04 E0= -.10061179E+04  d E =-.100612E+04
   8 F= -.10058800E+04 E0= -.10058800E+04  d E =-.100588E+04
   9 F= -.10061437E+04 E0= -.10061437E+04  d E =-.100614E+04
  10 F= -.10061527E+04 E0= -.10061527E+04  d E =-.100615E+04
  11 F= -.10061571E+04 E0= -.10061571E+04  d E =-.100616E+04
  12 F= -.10061624E+04 E0= -.10061624E+04  d E =-.100616E+04
  13 F= -.10061750E+04 E0= -.10061750E+04  d E =-.100617E+04
  14 F= -.10061230E+04 E0= -.10061230E+04  d E =-.100612E+04
  15 F= -.10061910E+04 E0= -.10061910E+04  d E =-.100619E+04
  16 F= -.10061947E+04 E0= -.10061947E+04  d E =-.100619E+04
  17 F= -.10062215E+04 E0= -.10062215E+04  d E =-.100622E+04
  18 F= -.10062328E+04 E0= -.10062328E+04  d E =-.100623E+04
  19 F= -.10062314E+04 E0= -.10062314E+04  d E =-.100623E+04
  20 F= -.10062498E+04 E0= -.10062498E+04  d E =-.100625E+04
   1 F= -.10062489E+04 E0= -.10062489E+04  d E =-.396850E-14

       N       E                     dE             d eps       ncg     rms          rms(c)
...
DAV:  10    -0.100625239571E+04    0.12063E-02   -0.30376E-02   720   0.102E+00    0.471E-01
DAV:  11    -0.100625037941E+04    0.20163E-02   -0.11783E-02   720   0.807E-01    0.257E-01
DAV:  12    -0.100624964666E+04    0.73276E-03   -0.51407E-03   712   0.652E-01    0.205E-01
DAV:  13    -0.100624916707E+04    0.47959E-03   -0.22793E-03   640   0.390E-01    0.121E-01
DAV:  14    -0.100624894532E+04    0.22175E-03   -0.66438E-04   432   0.159E-01    0.861E-02
DAV:  15    -0.100624885687E+04    0.88450E-04   -0.77708E-04   568   0.196E-01
   1 F= -.10062489E+04 E0= -.10062489E+04  d E =-.396850E-14

  free  energy   TOTEN  =     -1006.24885687 eV
  energy  without entropy=    -1006.24885687  energy(sigma->0) =    -1006.24885687
```

At this charge every ion could keep its nominal one. It started from PET-MAD's structure, slightly shaken. In 22 steps F fell by 0.29 eV, E0 ended at −1006.2489 eV, and the largest force ended at 0.065 eV/Å. Its electrons are even in number, and this run had no unpaired spins. The relaxation and the second sampling of k took 49 min of wall time on 16 CPU cores.

Its atoms are Na 1 to 9, Cu 10 to 18, Br 19 to 54, Pd 55 to 57 and Hg 58 to 63. These are the relaxed atoms nearest to the defect, and any others that moved far.

| Atom | From the defect (Å) | Offset x, y, z (Å) | Moved (Å) |
|---|---|---|---|
| Pd55 (the defect's) | 0.00 | 0.00 0.00 0.00 | 0.10 |
| Br44 | 2.50 | 0.51 −1.67 −1.79 | 0.39 |
| Br48 | 2.51 | −1.00 1.44 −1.79 | 0.37 |
| Br51 | 2.52 | −0.30 1.82 1.72 | 0.36 |
| Br47 | 2.55 | 0.91 −1.58 1.78 | 0.36 |
| Br34 | 3.01 | −2.79 −1.04 0.40 | 0.23 |
| Br37 | 3.28 | 3.04 0.95 −0.77 | 0.29 |
| Hg60 | 3.67 | 3.11 0.98 1.67 | 0.23 |
| Na4 | 4.02 | 0.05 0.11 4.01 | 0.13 |
| Na7 | 4.02 | −1.19 3.83 −0.16 | 0.02 |
| Na9 | 4.04 | 1.70 −3.67 −0.03 | 0.05 |
| Hg58 | 4.11 | −2.03 −2.60 −2.44 | 0.21 |
| Na3 | 4.19 | 0.06 0.00 −4.19 | 0.11 |
| Cu18 | 4.24 | −3.13 0.81 −2.74 | 0.27 |
| Hg62 | 6.41 | 5.41 −2.45 2.41 | 0.35 |

VASP's levels round the last filled one were these, in eV.

```
 k-point     1 :       0.2300   -0.2300   -0.3330
  band No.  band energies     occupation
    253       1.1034      2.00000
    254       1.1712      2.00000
    255       1.1973      2.00000
    256       1.2240      2.00000
    257       1.3229      2.00000
    258       1.4593      2.00000
    259       1.7367      0.00000
    260       1.8946      0.00000
    261       1.9588      0.00000
    262       2.3608      0.00000
    263       2.5809      0.00000
    264       2.8853      0.00000
```

The mean potential at the atoms differs from the perfect cell's so that +0.028 eV is added to each, and the perfect cell's highest filled level, 1.404 eV, is taken away. The shares are from VASP's projections on the atoms.

| Band | Level (eV) | Filling | Atoms spanned | Largest shares |
|---|---|---|---|---|
| 258 | 0.08 | 1.00 | 4.8 | Cu14 43%, Pd55 9%, Cu10 8% |
| 259 | 0.36 | 0.00 | 3.2 | Pd55 53%, Br48 10%, Br44 9% |

E_defect − E_perfect = −1006.2489 − (−996.5568) = −9.692 eV.

With the second sampling of k the same atoms gave this.

```
   1 F= -.10063568E+04 E0= -.10063568E+04  d E =-.572168E-13
```

There the difference is −1006.3568 − (−996.6593) = −9.698 eV. The error bar is √(0.005² + 0.003²), which is rounded to 0.01 eV.

Against the pure elements, with E_F = 0, E_f = −9.692 + (−6.751) − (−22.691) = 6.25 ± 0.01 eV. It becomes 6.25 + (−5.71) − (−0.05) = 0.60 eV when fixed by the rival phases. The first start shown for this charge has a formation energy lower by 0.085 eV, and that one counts.

##### Charge −1

VASP printed this energy after each step of the relaxation, in eV, and then these last iterations.

```
   1 F= -.10041253E+04 E0= -.10041228E+04  d E =-.494737E-02  mag=     1.0000
   1 F= -.10045668E+04 E0= -.10045625E+04  d E =-.100457E+04  mag=     1.0000
   2 F= -.10044673E+04 E0= -.10044631E+04  d E =-.100447E+04  mag=     1.0000
   3 F= -.10047123E+04 E0= -.10047079E+04  d E =-.100471E+04  mag=     1.0000
   4 F= -.10043794E+04 E0= -.10043755E+04  d E =-.100438E+04  mag=     1.0000
   5 F= -.10046788E+04 E0= -.10046748E+04  d E =-.100468E+04  mag=     1.0000
   6 F= -.10047233E+04 E0= -.10047191E+04  d E =-.100472E+04  mag=     1.0000
   7 F= -.10046954E+04 E0= -.10046919E+04  d E =-.100470E+04  mag=     1.0000
   8 F= -.10044404E+04 E0= -.10044388E+04  d E =-.100444E+04  mag=     1.0000
   9 F= -.10046930E+04 E0= -.10046902E+04  d E =-.100469E+04  mag=     1.0000
  10 F= -.10047066E+04 E0= -.10047047E+04  d E =-.100471E+04  mag=     1.0000
  11 F= -.10046247E+04 E0= -.10046234E+04  d E =-.100462E+04  mag=     1.0000
  12 F= -.10047307E+04 E0= -.10047294E+04  d E =-.100473E+04  mag=     1.0000
  13 F= -.10046769E+04 E0= -.10046765E+04  d E =-.100468E+04  mag=     1.0001
  14 F= -.10047653E+04 E0= -.10047642E+04  d E =-.100477E+04  mag=     1.0435
  15 F= -.10047778E+04 E0= -.10047768E+04  d E =-.100478E+04  mag=     1.0561
  16 F= -.10046701E+04 E0= -.10046689E+04  d E =-.100467E+04  mag=     1.0751
  17 F= -.10043255E+04 E0= -.10043232E+04  d E =-.100433E+04  mag=     1.1767
  18 F= -.10041795E+04 E0= -.10041759E+04  d E =-.100418E+04  mag=     1.3519
  19 F= -.10043934E+04 E0= -.10043906E+04  d E =-.100439E+04  mag=     1.2309
  20 F= -.10044727E+04 E0= -.10044691E+04  d E =-.100447E+04  mag=     1.3494
  21 F= -.10044486E+04 E0= -.10044444E+04  d E =-.100445E+04  mag=     1.4387
  22 F= -.10045044E+04 E0= -.10045004E+04  d E =-.100450E+04  mag=     1.4106
   1 F= -.10045079E+04 E0= -.10045037E+04  d E =-.833323E-02  mag=     1.3955
   1 F= -.10047800E+04 E0= -.10047781E+04  d E =-.370398E-02  mag=     1.0589

       N       E                     dE             d eps       ncg     rms          rms(c)
DAV:   1    -0.100478089048E+04   -0.10048E+04   -0.16954E-03   592   0.158E-01    0.954E-01
DAV:   2    -0.100477968360E+04    0.12069E-02   -0.78335E-04   608   0.103E-01    0.557E-01
DAV:   3    -0.100478000150E+04   -0.31790E-03   -0.25621E-04   600   0.503E-02
   1 F= -.10047800E+04 E0= -.10047781E+04  d E =-.370398E-02  mag=     1.0589

  free  energy   TOTEN  =     -1004.78000150 eV
  energy  without entropy=    -1004.77629752  energy(sigma->0) =    -1004.77814951
```

It has 1 electron more than the nominal charges would give. It started from the perfect crystal's positions, with the bonds round one or two ions bent to hold the extra charge, slightly shaken. In 25 steps F fell by 0.65 eV, E0 ended at −1004.7781 eV, and the largest force ended at 0.209 eV/Å. The cell's moment is 1.14 μB. The relaxation and the second sampling of k took 169 min of wall time on 16 CPU cores.

Its atoms are Na 1 to 9, Cu 10 to 18, Br 19 to 54, Pd 55 to 57 and Hg 58 to 63. These are the relaxed atoms nearest to the defect, and any others that moved far or hold much spin, with the moments that VASP found in their spheres.

| Atom | From the defect (Å) | Offset x, y, z (Å) | Moved (Å) | Moment (μB) |
|---|---|---|---|---|
| Pd55 (the defect's) | 0.00 | 0.00 0.00 0.00 | 0.15 | 0.75 |
| Br34 | 2.64 | −2.46 −0.83 0.48 | 0.16 | 0.05 |
| Br48 | 2.65 | −1.04 1.58 −1.86 | 0.26 | 0.06 |
| Br37 | 2.67 | 2.46 0.90 −0.50 | 0.33 | 0.05 |
| Br47 | 2.72 | 0.98 −1.57 2.00 | 0.15 | 0.04 |
| Br44 | 3.06 | 0.57 −2.01 −2.24 | 0.28 | 0.00 |
| Br51 | 3.21 | −0.14 2.33 2.19 | 0.27 | 0.00 |
| Hg60 | 3.68 | 2.91 1.12 1.94 | 0.30 | 0.00 |
| Na9 | 3.86 | 1.60 −3.51 0.03 | 0.10 | 0.00 |
| Na7 | 3.98 | −1.14 3.81 −0.02 | 0.17 | 0.00 |
| Na4 | 4.11 | 0.03 0.24 4.11 | 0.10 | 0.00 |
| Hg58 | 4.12 | −1.96 −2.58 −2.55 | 0.05 | 0.00 |
| Na3 | 4.13 | −0.06 0.09 −4.13 | 0.08 | 0.00 |
| Cu18 | 4.29 | −3.12 0.86 −2.82 | 0.17 | 0.01 |

VASP's levels round the last filled one were these, in eV.

```
 spin component 1
 k-point     1 :       0.2300   -0.2300   -0.3330
  band No.  band energies     occupation
    254       1.1537      1.00000
    255       1.2106      1.00000
    256       1.2718      1.00000
    257       1.3117      1.00000
    258       1.3886      1.00000
    259       1.5542      1.00000
    260       1.8307      0.06741
    261       1.9130      0.00000
    262       2.3537      0.00000
    263       2.6004      0.00000
    264       2.8152      0.00000
    265       3.0549      0.00000
 spin component 2
 k-point     1 :       0.2300   -0.2300   -0.3330
  band No.  band energies     occupation
    253       1.1310      1.00000
    254       1.1656      1.00000
    255       1.2378      1.00000
    256       1.3211      1.00000
    257       1.3834      1.00000
    258       1.7884      0.93239
    259       1.8596      0.00020
    260       1.9218      0.00000
    261       2.3554      0.00000
    262       2.5968      0.00000
    263       2.7430      0.00000
    264       2.8399      0.00000
```

The mean potential at the atoms differs from the perfect cell's so that +0.014 eV is added to each, and the perfect cell's highest filled level, 1.404 eV, is taken away. The shares are from VASP's projections on the atoms.

| Spin | Band | Level (eV) | Filling | Atoms spanned | Largest shares |
|---|---|---|---|---|---|
| up | 259 | 0.16 | 1.00 | 6.4 | Pd55 29%, Cu18 19%, Cu14 16% |
| up | 260 | 0.44 | 0.07 | 4.7 | Pd57 42%, Pd56 12%, Br31 8% |
| down | 258 | 0.40 | 0.93 | 1.6 | Pd55 80%, Br44 7%, Br51 5% |
| down | 259 | 0.47 | 0.00 | 5.5 | Pd57 35%, Pd56 19%, Br31 7% |

VASP's potentials at the atoms were these, in eV.

```
       1 -52.4342       2 -52.5763       3 -52.2356       4 -52.2830       5 -52.2524
       6 -52.6783       7 -52.1728       8 -52.3778       9 -52.3268      10 -73.6333
      11 -73.9078      12 -73.7172      13 -73.7735      14 -73.4814      15 -73.7073
      16 -74.2972      17 -74.3065      18 -73.4063      19 -69.1302      20 -68.9297
      21 -69.2587      22 -69.0956      23 -69.5659      24 -69.1933      25 -69.1192
      26 -68.7580      27 -69.2397      28 -69.2245      29 -69.1617      30 -69.2845
      31 -69.4338      32 -68.9591      33 -69.1199      34 -69.0992      35 -69.5574
      36 -68.6489      37 -69.1182      38 -69.3852      39 -68.8615      40 -69.2853
      41 -68.7431      42 -69.3672      43 -68.6962      44 -68.7863      45 -68.8441
      46 -69.0272      47 -68.4236      48 -68.6759      49 -68.8376      50 -69.0825
      51 -68.1525      52 -69.2112      53 -69.2325      54 -69.1672      55 -82.3722
      56 -83.8808      57 -83.9796      58 -47.2515      59 -47.2860      60 -47.3494
      61 -47.2126      62 -47.2961      63 -47.2876
```

The point-charge model gives +0.177 eV for the images. Beyond 5.95 Å the 34 far atoms' potentials differ from the model's by −0.020 V, with a scatter of 0.046 V. So E_corr = 0.177 − (−1)(−0.020) = +0.157 eV.

E_defect − E_perfect = −1004.7781 − (−996.5568) = −8.221 eV.

With the second sampling of k the same atoms gave this.

```
   1 F= -.10048769E+04 E0= -.10048766E+04  d E =-.544347E-03  mag=     1.0000
```

There the difference is −1004.8766 − (−996.6593) = −8.217 eV. The error bar is √(0.004² + 0.046² + 0.006²), which is rounded to 0.05 eV.

Against the pure elements, with E_F = 0, E_f = −8.221 + (0.157) + (−6.751) − (−22.691) + (−1)(0.554) = 7.32 ± 0.05 eV. It becomes 7.32 + (−5.71) − (−0.05) = 1.67 eV when fixed by the rival phases.

##### Charge −2

VASP printed this energy after each step of the relaxation, in eV, and then these last iterations.

```
   1 F= -.10018157E+04 E0= -.10018089E+04  d E =-.135287E-01  mag=    -0.0022
   1 F= -.10027142E+04 E0= -.10027117E+04  d E =-.493748E-02  mag=     2.1016
   1 F= -.10028357E+04 E0= -.10028323E+04  d E =-.686434E-02  mag=     2.3234
   1 F= -.10029315E+04 E0= -.10029308E+04  d E =-.146746E-02  mag=     2.2565
   1 F= -.10029704E+04 E0= -.10029690E+04  d E =-.283386E-02  mag=     2.1657
   1 F= -.10030008E+04 E0= -.10029995E+04  d E =-.270616E-02  mag=     2.0987
   1 F= -.10030249E+04 E0= -.10030249E+04  d E =-.117291E-04  mag=     2.1001
   1 F= -.10030412E+04 E0= -.10030412E+04  d E =-.613659E-07  mag=     2.0000
   1 F= -.10030536E+04 E0= -.10030536E+04  d E =-.862813E-11  mag=     1.9996
   1 F= -.10030591E+04 E0= -.10030591E+04  d E =-.101550E-11  mag=     2.0001
   1 F= -.10030615E+04 E0= -.10030615E+04  d E =-.448995E-14  mag=     2.0000

       N       E                     dE             d eps       ncg     rms          rms(c)
...
DAV:   5    -0.100306757794E+04    0.12783E-01   -0.19712E-01  1720   0.335E+00    0.663E-01
DAV:   6    -0.100306628082E+04    0.12971E-02   -0.51967E-02  1544   0.182E+00    0.541E-01
DAV:   7    -0.100306220019E+04    0.40806E-02   -0.16336E-02  1632   0.131E+00    0.196E-01
DAV:   8    -0.100306163690E+04    0.56330E-03   -0.77257E-03  1448   0.450E-01    0.121E-01
DAV:   9    -0.100306156112E+04    0.75776E-04   -0.20461E-03  1376   0.373E-01    0.107E-01
DAV:  10    -0.100306152931E+04    0.31811E-04   -0.54209E-04   808   0.195E-01
   1 F= -.10030615E+04 E0= -.10030615E+04  d E =-.448995E-14  mag=     2.0000

  free  energy   TOTEN  =     -1003.06152931 eV
  energy  without entropy=    -1003.06152931  energy(sigma->0) =    -1003.06152931
```

It has 2 electrons more than the nominal charges would give. It started from the perfect crystal's positions, with the bonds round one or two ions bent to hold the extra charge, slightly shaken. In 11 steps F fell by 1.25 eV, E0 ended at −1003.0615 eV, and the largest force ended at 0.045 eV/Å. The cell's moment is 2.00 μB. The relaxation and the second sampling of k took 181 min of wall time on 16 CPU cores.

Its atoms are Na 1 to 9, Cu 10 to 18, Br 19 to 54, Pd 55 to 57 and Hg 58 to 63. These are the relaxed atoms nearest to the defect, and any others that moved far or hold much spin, with the moments that VASP found in their spheres.

| Atom | From the defect (Å) | Offset x, y, z (Å) | Moved (Å) | Moment (μB) |
|---|---|---|---|---|
| Pd55 (the defect's) | 0.00 | 0.00 0.00 0.00 | 0.13 | 0.71 |
| Br34 | 2.64 | −2.45 −0.86 0.49 | 0.21 | 0.05 |
| Br48 | 2.66 | −1.04 1.59 −1.87 | 0.20 | 0.06 |
| Br37 | 2.68 | 2.47 0.90 −0.51 | 0.28 | 0.05 |
| Br47 | 2.74 | 0.97 −1.59 2.01 | 0.18 | 0.04 |
| Br44 | 3.09 | 0.62 −2.05 −2.23 | 0.32 | 0.00 |
| Br51 | 3.20 | −0.19 2.29 2.23 | 0.25 | 0.00 |
| Hg60 | 3.60 | 2.84 1.06 1.94 | 0.35 | 0.00 |
| Na9 | 3.89 | 1.61 −3.54 0.03 | 0.12 | 0.00 |
| Na7 | 3.94 | −1.18 3.75 0.00 | 0.16 | 0.00 |
| Hg58 | 4.03 | −1.93 −2.57 −2.43 | 0.13 | 0.00 |
| Na3 | 4.15 | −0.05 0.07 −4.15 | 0.05 | 0.00 |
| Na4 | 4.18 | 0.00 0.14 4.18 | 0.09 | 0.00 |
| Cu18 | 4.27 | −3.15 0.86 −2.75 | 0.17 | 0.01 |
| Pd57 | 7.04 | −1.83 −2.71 6.23 | 0.03 | 0.67 |

VASP's levels round the last filled one were these, in eV.

```
 spin component 1
 k-point     1 :       0.2300   -0.2300   -0.3330
  band No.  band energies     occupation
    255       1.1943      1.00000
    256       1.2318      1.00000
    257       1.3387      1.00000
    258       1.4498      1.00000
    259       1.5006      1.00000
    260       1.6384      1.00000
    261       1.9212      0.00000
    262       2.2702      0.00000
    263       2.5028      0.00000
    264       2.7881      0.00000
    265       3.0581      0.00000
    266       3.0902      0.00000
 spin component 2
 k-point     1 :       0.2300   -0.2300   -0.3330
  band No.  band energies     occupation
    253       1.1325      1.00000
    254       1.2060      1.00000
    255       1.2406      1.00000
    256       1.3413      1.00000
    257       1.6578      1.00000
    258       1.7030      1.00000
    259       1.9295      0.00000
    260       2.2700      0.00000
    261       2.5025      0.00000
    262       2.6382      0.00000
    263       2.7584      0.00000
    264       2.8752      0.00000
```

The mean potential at the atoms differs from the perfect cell's so that −0.022 eV is added to each, and the perfect cell's highest filled level, 1.404 eV, is taken away. The shares are from VASP's projections on the atoms.

| Spin | Band | Level (eV) | Filling | Atoms spanned | Largest shares |
|---|---|---|---|---|---|
| up | 260 | 0.21 | 1.00 | 4.8 | Pd57 41%, Cu15 12%, Br31 10% |
| up | 261 | 0.50 | 0.00 | 3.6 | Pd56 49%, Br20 9%, Br54 9% |
| down | 257 | 0.23 | 1.00 | 4.1 | Cu15 35%, Pd57 33%, Br21 6% |
| down | 258 | 0.28 | 1.00 | 1.6 | Pd55 78%, Br44 6%, Br51 5% |
| down | 259 | 0.50 | 0.00 | 3.6 | Pd56 50%, Br20 9%, Br54 9% |

VASP's potentials at the atoms were these, in eV.

```
       1 -52.4303       2 -52.5545       3 -52.2081       4 -52.2173       5 -52.3142
       6 -52.5728       7 -52.3441       8 -52.4250       9 -52.4440      10 -73.6479
      11 -73.7202      12 -73.7544      13 -73.8176      14 -73.5951      15 -73.4737
      16 -74.4445      17 -74.3889      18 -73.4725      19 -69.1639      20 -68.8851
      21 -68.4857      22 -69.1634      23 -69.5653      24 -69.0878      25 -69.0139
      26 -68.8727      27 -69.3139      28 -68.6093      29 -69.1497      30 -69.2344
      31 -68.7389      32 -69.0048      33 -69.0854      34 -69.2765      35 -69.5055
      36 -68.7173      37 -69.2115      38 -69.4774      39 -68.7740      40 -69.4010
      41 -68.8952      42 -69.4788      43 -68.7510      44 -68.8250      45 -68.8787
      46 -69.0204      47 -68.4933      48 -68.7847      49 -68.8903      50 -68.7148
      51 -68.2668      52 -69.2688      53 -69.2740      54 -69.1342      55 -82.3878
      56 -83.7679      57 -82.5885      58 -47.3115      59 -47.1987      60 -47.4399
      61 -47.3671      62 -47.3208      63 -47.3576
```

The point-charge model gives +0.710 eV for the images. Beyond 5.95 Å the 34 far atoms' potentials differ from the model's by −0.161 V, with a scatter of 0.297 V. So E_corr = 0.710 − (−2)(−0.161) = +0.387 eV.

E_defect − E_perfect = −1003.0615 − (−996.5568) = −6.505 eV.

With the second sampling of k the same atoms gave this.

```
   1 F= -.10031560E+04 E0= -.10031560E+04  d E =-.382128E-13  mag=     2.0000
```

There the difference is −1003.1559 − (−996.6593) = −6.497 eV. The error bar is √(0.008² + 0.594² + 0.002²), which is rounded to 0.60 eV.

Against the pure elements, with E_F = 0, E_f = −6.505 + (0.387) + (−6.751) − (−22.691) + (−2)(0.554) = 8.71 ± 0.60 eV. It becomes 8.71 + (−5.71) − (−0.05) = 3.06 eV when fixed by the rival phases.

##### Its transition levels

Its lowest states cross where E_F = (7.32 − (6.16))/1 = 1.16 eV, from 0 to −1 and E_F = (8.71 − (7.32))/1 = 1.39 eV, from −1 to −2.

#### The Pd-on-Cu antisite, on site Cu4

##### Charge +1

VASP printed this energy after each step of the relaxation, in eV, and then these last iterations.

```
   1 F= -.10091822E+04 E0= -.10091821E+04  d E =-.869456E-04
   1 F= -.10094166E+04 E0= -.10094165E+04  d E =-.100942E+04
   2 F= -.10094960E+04 E0= -.10094960E+04  d E =-.100950E+04
   3 F= -.10095190E+04 E0= -.10095190E+04  d E =-.100952E+04
   4 F= -.10095456E+04 E0= -.10095456E+04  d E =-.100955E+04
   5 F= -.10096155E+04 E0= -.10096155E+04  d E =-.100962E+04
   6 F= -.10097388E+04 E0= -.10097388E+04  d E =-.100974E+04
   7 F= -.10096582E+04 E0= -.10096582E+04  d E =-.100966E+04
   8 F= -.10097591E+04 E0= -.10097591E+04  d E =-.100976E+04
   9 F= -.10097755E+04 E0= -.10097755E+04  d E =-.100978E+04
  10 F= -.10097818E+04 E0= -.10097818E+04  d E =-.100978E+04
  11 F= -.10097590E+04 E0= -.10097590E+04  d E =-.100976E+04
  12 F= -.10097304E+04 E0= -.10097304E+04  d E =-.100973E+04
  13 F= -.10097570E+04 E0= -.10097570E+04  d E =-.100976E+04
  14 F= -.10095944E+04 E0= -.10095944E+04  d E =-.100959E+04
  15 F= -.10097842E+04 E0= -.10097842E+04  d E =-.100978E+04
  16 F= -.10097809E+04 E0= -.10097809E+04  d E =-.100978E+04
  17 F= -.10097583E+04 E0= -.10097583E+04  d E =-.100976E+04
   1 F= -.10097592E+04 E0= -.10097592E+04  d E =-.130121E-18
   1 F= -.10097859E+04 E0= -.10097859E+04  d E =-.179355E-11

       N       E                     dE             d eps       ncg     rms          rms(c)
DAV:   1    -0.100978585262E+04   -0.10098E+04   -0.12881E-03   312   0.140E-01    0.486E-02
DAV:   2    -0.100978587855E+04   -0.25922E-04   -0.31835E-04   296   0.734E-02    0.470E-02
DAV:   3    -0.100978588879E+04   -0.10248E-04   -0.14224E-04   296   0.365E-02
   1 F= -.10097859E+04 E0= -.10097859E+04  d E =-.179355E-11

  free  energy   TOTEN  =     -1009.78588879 eV
  energy  without entropy=    -1009.78588879  energy(sigma->0) =    -1009.78588879
```

At this charge every ion could keep its nominal one. It started from the perfect crystal's positions, slightly shaken. In 20 steps F fell by 0.60 eV, E0 ended at −1009.7859 eV, and the largest force ended at 0.153 eV/Å. Its electrons are even in number, and this run had no unpaired spins. The relaxation and the second sampling of k took 62 min of wall time on 16 CPU cores.

Its atoms are Na 1 to 9, Ca 10, Cu 11 to 18, Br 19 to 54, Pd 55 to 57 and Hg 58 to 63. These are the relaxed atoms nearest to the defect, and any others that moved far.

| Atom | From the defect (Å) | Offset x, y, z (Å) | Moved (Å) |
|---|---|---|---|
| Pd55 (the defect's) | 0.00 | 0.00 0.00 0.00 | 0.54 |
| Br29 | 2.51 | −0.63 1.80 1.64 | 0.25 |
| Br36 | 2.52 | −2.40 −0.75 −0.17 | 0.49 |
| Br43 | 2.54 | 2.35 0.96 −0.03 | 0.44 |
| Br38 | 2.56 | 0.61 −1.70 −1.82 | 0.18 |
| Cu17 | 2.76 | −1.33 −0.20 −2.41 | 0.22 |
| Br42 | 3.23 | −0.88 2.19 −2.20 | 0.18 |
| Br25 | 3.24 | 0.89 −2.11 2.30 | 0.08 |
| Na8 | 3.83 | −1.87 −2.55 2.15 | 0.22 |
| Na7 | 4.11 | 3.34 −0.78 −2.27 | 0.05 |
| Na5 | 4.15 | 3.46 −0.76 2.15 | 0.08 |
| Na2 | 4.21 | 1.93 3.17 1.99 | 0.10 |
| Na9 | 4.23 | 1.88 3.16 −2.09 | 0.09 |
| Hg59 | 4.28 | 0.00 0.15 4.28 | 0.05 |

VASP's levels round the last filled one were these, in eV.

```
 k-point     1 :       0.2300   -0.2300   -0.3330
  band No.  band energies     occupation
    252       1.0171      2.00000
    253       1.0827      2.00000
    254       1.1803      2.00000
    255       1.2433      2.00000
    256       1.3663      2.00000
    257       1.3922      2.00000
    258       1.7107      0.00000
    259       1.9658      0.00000
    260       2.1322      0.00000
    261       2.4428      0.00000
    262       2.6599      0.00000
    263       2.9602      0.00000
```

The mean potential at the atoms differs from the perfect cell's so that −0.016 eV is added to each, and the perfect cell's highest filled level, 1.404 eV, is taken away. The shares are from VASP's projections on the atoms.

| Band | Level (eV) | Filling | Atoms spanned | Largest shares |
|---|---|---|---|---|
| 257 | −0.03 | 1.00 | 6.5 | Cu18 32%, Cu13 14%, Cu11 12% |
| 258 | 0.29 | 0.00 | 4.4 | Pd55 45%, Br29 8%, Br38 7% |

VASP's potentials at the atoms were these, in eV.

```
       1 -52.1486       2 -52.4383       3 -52.0715       4 -52.2440       5 -52.2577
       6 -52.3490       7 -52.2150       8 -52.1846       9 -52.2937      10 -51.9057
      11 -73.5407      12 -73.7687      13 -73.5755      14 -73.7242      15 -73.8898
      16 -74.2432      17 -74.2795      18 -73.4377      19 -68.9532      20 -68.7556
      21 -69.1233      22 -69.1518      23 -69.3121      24 -69.0197      25 -68.9877
      26 -68.9748      27 -69.2185      28 -69.0959      29 -69.3968      30 -69.2047
      31 -69.4033      32 -69.0244      33 -69.0551      34 -68.9881      35 -69.3179
      36 -69.1503      37 -69.1826      38 -69.6014      39 -68.6824      40 -69.2583
      41 -68.9338      42 -69.0715      43 -69.1477      44 -68.9267      45 -68.8955
      46 -68.8763      47 -68.5578      48 -68.6253      49 -68.7889      50 -68.9110
      51 -68.5104      52 -69.0713      53 -69.1172      54 -68.9550      55 -83.8259
      56 -83.7296      57 -83.9978      58 -47.1093      59 -47.0745      60 -47.5472
      61 -47.4998      62 -47.2250      63 -47.1219
```

The point-charge model gives +0.177 eV for the images. Beyond 5.95 Å the 33 far atoms' potentials differ from the model's by +0.006 V, with a scatter of 0.087 V. So E_corr = 0.177 − (+1)(0.006) = +0.172 eV.

E_defect − E_perfect = −1009.7859 − (−996.5568) = −13.229 eV.

With the second sampling of k the same atoms gave this.

```
   1 F= -.10098547E+04 E0= -.10098547E+04  d E =-.878068E-15
```

There the difference is −1009.8547 − (−996.6593) = −13.195 eV. The error bar is √(0.034² + 0.087² + 0.006²), which is rounded to 0.10 eV.

Against the pure elements, with E_F = 0, E_f = −13.229 + (0.172) + (−10.538) − (−22.691) + (+1)(0.554) = −0.35 ± 0.10 eV. It becomes −0.35 + (−0.02) − (−0.05) = −0.31 eV when fixed by the rival phases.

##### Charge 0

VASP printed this energy after each step of the relaxation, in eV, and then these last iterations.

```
   1 F= -.10079331E+04 E0= -.10079331E+04  d E =-.167246E-40  mag=     1.0008
   1 F= -.10081584E+04 E0= -.10081584E+04  d E =-.100816E+04  mag=     1.0020
   2 F= -.10082209E+04 E0= -.10082209E+04  d E =-.100822E+04  mag=     0.9999
   3 F= -.10082454E+04 E0= -.10082454E+04  d E =-.100825E+04  mag=     1.0007
   4 F= -.10082610E+04 E0= -.10082610E+04  d E =-.100826E+04  mag=     1.0008
   5 F= -.10082692E+04 E0= -.10082692E+04  d E =-.100827E+04  mag=     1.0006
   6 F= -.10082754E+04 E0= -.10082754E+04  d E =-.100828E+04  mag=     0.9995
   7 F= -.10082796E+04 E0= -.10082796E+04  d E =-.100828E+04  mag=     0.9996
   8 F= -.10082800E+04 E0= -.10082800E+04  d E =-.100828E+04  mag=     0.9998
   9 F= -.10082826E+04 E0= -.10082826E+04  d E =-.100828E+04  mag=     1.0002
  10 F= -.10082830E+04 E0= -.10082830E+04  d E =-.100828E+04  mag=     1.0000
   1 F= -.10082832E+04 E0= -.10082832E+04  d E =-.257959E-36  mag=     1.0000

       N       E                     dE             d eps       ncg     rms          rms(c)
...
DAV:   3    -0.100828401291E+04    0.19484E-01   -0.10854E-01  1512   0.254E+00    0.662E-01
DAV:   4    -0.100828390007E+04    0.11285E-03   -0.59260E-02  1576   0.283E+00    0.453E-01
DAV:   5    -0.100828330159E+04    0.59848E-03   -0.13905E-02  1584   0.127E+00    0.193E-01
DAV:   6    -0.100828333486E+04   -0.33275E-04   -0.27434E-03  1352   0.415E-01    0.135E-01
DAV:   7    -0.100828318404E+04    0.15082E-03   -0.99150E-04   888   0.362E-01    0.499E-02
DAV:   8    -0.100828318940E+04   -0.53593E-05   -0.39009E-04   736   0.140E-01
   1 F= -.10082832E+04 E0= -.10082832E+04  d E =-.257959E-36  mag=     1.0000

  free  energy   TOTEN  =     -1008.28318940 eV
  energy  without entropy=    -1008.28318940  energy(sigma->0) =    -1008.28318940
```

It has 1 electron more than the nominal charges would give. It started from PET-MAD's structure, with the bonds round one or two ions bent to hold the extra charge, slightly shaken. In 12 steps F fell by 0.35 eV, E0 ended at −1008.2832 eV, and the largest force ended at 0.022 eV/Å. The cell's moment is 1.00 μB. The relaxation and the second sampling of k took 33 min of wall time on 16 CPU cores.

Its atoms are Na 1 to 9, Ca 10, Cu 11 to 18, Br 19 to 54, Pd 55 to 57 and Hg 58 to 63. These are the relaxed atoms nearest to the defect, and any others that moved far or hold much spin, with the moments that VASP found in their spheres.

| Atom | From the defect (Å) | Offset x, y, z (Å) | Moved (Å) | Moment (μB) |
|---|---|---|---|---|
| Pd55 (the defect's) | 0.00 | 0.00 0.00 0.00 | 0.57 | 0.67 |
| Br29 | 2.57 | −0.71 1.82 1.67 | 0.26 | 0.05 |
| Br38 | 2.60 | 0.59 −1.69 −1.89 | 0.21 | 0.05 |
| Br43 | 2.71 | 2.48 1.09 −0.07 | 0.25 | 0.06 |
| Cu17 | 2.77 | −1.36 −0.21 −2.40 | 0.14 | 0.00 |
| Br36 | 2.78 | −2.64 −0.80 −0.29 | 0.26 | 0.05 |
| Br25 | 3.04 | 0.82 −1.97 2.16 | 0.06 | 0.01 |
| Br42 | 3.21 | −0.92 2.20 −2.15 | 0.09 | 0.00 |
| Na8 | 3.72 | −1.94 −2.42 2.06 | 0.12 | 0.00 |
| Na5 | 4.04 | 3.42 −0.66 2.06 | 0.01 | 0.00 |
| Na7 | 4.07 | 3.29 −0.75 −2.27 | 0.01 | 0.00 |
| Na2 | 4.15 | 1.84 3.17 1.94 | 0.04 | 0.00 |
| Hg59 | 4.19 | −0.08 0.26 4.18 | 0.05 | 0.00 |
| Na9 | 4.20 | 1.87 3.13 −2.08 | 0.11 | 0.00 |

VASP's levels round the last filled one were these, in eV.

```
 spin component 1
 k-point     1 :       0.2300   -0.2300   -0.3330
  band No.  band energies     occupation
    253       1.1379      1.00000
    254       1.2216      1.00000
    255       1.2712      1.00000
    256       1.3467      1.00000
    257       1.4145      1.00000
    258       1.4527      1.00000
    259       1.9510      0.00000
    260       2.1179      0.00000
    261       2.3808      0.00000
    262       2.5757      0.00000
    263       2.9055      0.00000
    264       3.0361      0.00000
 spin component 2
 k-point     1 :       0.2300   -0.2300   -0.3330
  band No.  band energies     occupation
    252       1.1324      1.00000
    253       1.1515      1.00000
    254       1.2471      1.00000
    255       1.2990      1.00000
    256       1.4126      1.00000
    257       1.4562      1.00000
    258       1.9582      0.00000
    259       2.0847      0.00000
    260       2.2579      0.00000
    261       2.4294      0.00000
    262       2.5794      0.00000
    263       2.9148      0.00000
```

The mean potential at the atoms differs from the perfect cell's so that −0.041 eV is added to each, and the perfect cell's highest filled level, 1.404 eV, is taken away. The shares are from VASP's projections on the atoms.

| Spin | Band | Level (eV) | Filling | Atoms spanned | Largest shares |
|---|---|---|---|---|---|
| up | 258 | 0.01 | 1.00 | 4.3 | Cu18 44%, Cu14 15%, Cu11 9% |
| up | 259 | 0.51 | 0.00 | 3.4 | Pd57 51%, Br21 10%, Br31 10% |
| down | 257 | 0.01 | 1.00 | 3.3 | Cu18 52%, Cu14 15%, Cu11 6% |
| down | 258 | 0.51 | 0.00 | 3.5 | Pd57 50%, Br21 10%, Br31 9% |

E_defect − E_perfect = −1008.2832 − (−996.5568) = −11.726 eV.

With the second sampling of k the same atoms gave this.

```
   1 F= -.10083766E+04 E0= -.10083766E+04  d E =-.812453E-37  mag=     1.0000
```

There the difference is −1008.3766 − (−996.6593) = −11.717 eV. The error bar is √(0.009² + 0.001²), which is rounded to 0.01 eV.

Against the pure elements, with E_F = 0, E_f = −11.726 + (−10.538) − (−22.691) = 0.43 ± 0.01 eV. It becomes 0.43 + (−0.02) − (−0.05) = 0.46 eV when fixed by the rival phases.

##### Charge −1

VASP printed this energy after each step of the relaxation, in eV, and then these last iterations.

```
   1 F= -.10059108E+04 E0= -.10059107E+04  d E =-.588000E-04  mag=    -0.0012
   1 F= -.10060611E+04 E0= -.10060603E+04  d E =-.100606E+04  mag=    -0.0073
   2 F= -.10061568E+04 E0= -.10061565E+04  d E =-.100616E+04  mag=    -0.0115
   3 F= -.10062318E+04 E0= -.10062315E+04  d E =-.100623E+04  mag=    -0.0788
   4 F= -.10062768E+04 E0= -.10062753E+04  d E =-.100628E+04  mag=    -0.2273
   5 F= -.10062707E+04 E0= -.10062707E+04  d E =-.100627E+04  mag=    -0.4652
   6 F= -.10063143E+04 E0= -.10063143E+04  d E =-.100631E+04  mag=    -0.3811
   7 F= -.10063161E+04 E0= -.10063161E+04  d E =-.100632E+04  mag=    -0.3959
   8 F= -.10063028E+04 E0= -.10063028E+04  d E =-.100630E+04  mag=    -0.3724
   9 F= -.10062975E+04 E0= -.10062974E+04  d E =-.100630E+04  mag=     0.0010
  10 F= -.10062839E+04 E0= -.10062839E+04  d E =-.100628E+04  mag=     0.0017
  11 F= -.10063081E+04 E0= -.10063081E+04  d E =-.100631E+04  mag=    -0.0032
  12 F= -.10063165E+04 E0= -.10063165E+04  d E =-.100632E+04  mag=    -0.0003
  13 F= -.10063229E+04 E0= -.10063229E+04  d E =-.100632E+04  mag=    -0.0006
  14 F= -.10063262E+04 E0= -.10063262E+04  d E =-.100633E+04  mag=    -0.0018
  15 F= -.10063291E+04 E0= -.10063291E+04  d E =-.100633E+04  mag=    -0.0004
  16 F= -.10063298E+04 E0= -.10063298E+04  d E =-.100633E+04  mag=    -0.0009
   1 F= -.10063305E+04 E0= -.10063305E+04  d E =-.113088E-11  mag=     0.0000

       N       E                     dE             d eps       ncg     rms          rms(c)
...
DAV:   4    -0.100632301210E+04    0.10314E+00   -0.85847E-01  1536   0.223E+00    0.945E-01
DAV:   5    -0.100633135506E+04   -0.83430E-02   -0.68179E-02  1456   0.176E+00    0.493E-01
DAV:   6    -0.100633053960E+04    0.81546E-03   -0.19869E-02  1528   0.159E+00    0.276E-01
DAV:   7    -0.100633030292E+04    0.23668E-03   -0.37418E-03  1352   0.566E-01    0.158E-01
DAV:   8    -0.100633035771E+04   -0.54787E-04   -0.17037E-03  1128   0.335E-01    0.111E-01
DAV:   9    -0.100633046747E+04   -0.10976E-03   -0.75991E-04   880   0.214E-01
   1 F= -.10063305E+04 E0= -.10063305E+04  d E =-.113088E-11  mag=     0.0000

  free  energy   TOTEN  =     -1006.33046747 eV
  energy  without entropy=    -1006.33046747  energy(sigma->0) =    -1006.33046747
```

It started from the perfect crystal's positions, with the bonds round one or two ions bent to hold the extra charge, slightly shaken. In 18 steps F fell by 0.42 eV, E0 ended at −1006.3305 eV, and the largest force ended at 0.032 eV/Å. The cell's moment is 0.00 μB. The relaxation and the second sampling of k took 106 min of wall time on 16 CPU cores.

Its atoms are Na 1 to 9, Ca 10, Cu 11 to 18, Br 19 to 54, Pd 55 to 57 and Hg 58 to 63. These are the relaxed atoms nearest to the defect, and any others that moved far or hold much spin, with the moments that VASP found in their spheres.

| Atom | From the defect (Å) | Offset x, y, z (Å) | Moved (Å) | Moment (μB) |
|---|---|---|---|---|
| Pd55 (the defect's) | 0.00 | 0.00 0.00 0.00 | 0.64 | 0.04 |
| Br38 | 2.53 | 0.53 −1.63 −1.85 | 0.19 | 0.00 |
| Br29 | 2.53 | −0.69 1.84 1.59 | 0.17 | 0.00 |
| Br25 | 2.71 | 0.68 −1.72 1.99 | 0.24 | 0.00 |
| Cu17 | 2.74 | −1.47 −0.19 −2.30 | 0.07 | 0.00 |
| Br36 | 3.14 | −3.00 −0.81 −0.42 | 0.05 | 0.00 |
| Br42 | 3.19 | −0.96 2.23 −2.07 | 0.09 | 0.00 |
| Br43 | 3.30 | 2.92 1.54 −0.13 | 0.38 | 0.00 |
| Na8 | 3.65 | −2.10 −2.27 1.94 | 0.08 | 0.00 |
| Na5 | 3.86 | 3.30 −0.46 1.95 | 0.10 | 0.00 |
| Na7 | 3.92 | 3.15 −0.50 −2.28 | 0.14 | 0.00 |
| Hg59 | 4.15 | −0.13 0.32 4.13 | 0.06 | 0.00 |
| Na2 | 4.20 | 1.78 3.30 1.89 | 0.08 | 0.00 |
| Na9 | 4.32 | 1.81 3.30 −2.12 | 0.07 | 0.00 |

VASP's levels round the last filled one were these, in eV.

```
 spin component 1
 k-point     1 :       0.2300   -0.2300   -0.3330
  band No.  band energies     occupation
    253       1.1922      1.00000
    254       1.2145      1.00000
    255       1.3110      1.00000
    256       1.4116      1.00000
    257       1.4513      1.00000
    258       1.7132      1.00000
    259       1.9239      0.00000
    260       2.2480      0.00000
    261       2.4246      0.00000
    262       2.5281      0.00000
    263       2.8446      0.00000
    264       3.0464      0.00000
 spin component 2
 k-point     1 :       0.2300   -0.2300   -0.3330
  band No.  band energies     occupation
    253       1.1989      1.00000
    254       1.2155      1.00000
    255       1.3152      1.00000
    256       1.4108      1.00000
    257       1.4506      1.00000
    258       1.7303      1.00000
    259       1.9234      0.00000
    260       2.2324      0.00000
    261       2.4217      0.00000
    262       2.5296      0.00000
    263       2.8447      0.00000
    264       3.0469      0.00000
```

The mean potential at the atoms differs from the perfect cell's so that −0.054 eV is added to each, and the perfect cell's highest filled level, 1.404 eV, is taken away. The shares are from VASP's projections on the atoms.

| Spin | Band | Level (eV) | Filling | Atoms spanned | Largest shares |
|---|---|---|---|---|---|
| up | 258 | 0.26 | 1.00 | 3.8 | Pd55 49%, Pd56 11%, Cu13 3% |
| up | 259 | 0.47 | 0.00 | 3.3 | Pd57 51%, Br31 10%, Br21 10% |
| down | 258 | 0.27 | 1.00 | 4 | Pd55 48%, Pd56 14%, Cu13 4% |
| down | 259 | 0.47 | 0.00 | 3.3 | Pd57 51%, Br31 10%, Br21 10% |

The orbital that holds the electron, or part of it, spans 4 atoms and lies near the conduction band's edge, so the electron has gone to the band. From this start the defect doesn't localise that carrier, so this isn't counted as a charge state of its own. The carrier is taken as free, which leaves out any weaker binding.

##### Its transition levels

Its lowest states cross where E_F = (0.43 − (−0.35))/1 = 0.78 eV, from +1 to 0.

#### The Pd-on-Hg antisite, on site Hg1

##### Charge 0

VASP printed this energy after each step of the relaxation, in eV, and then these last iterations.

```
   1 F= -.96929835E+03 E0= -.96929835E+03  d E =-.866415E-15
   1 F= -.96945437E+03 E0= -.96945437E+03  d E =-.969454E+03
   2 F= -.96949213E+03 E0= -.96949213E+03  d E =-.969492E+03
   3 F= -.96950714E+03 E0= -.96950714E+03  d E =-.969507E+03
   4 F= -.96951544E+03 E0= -.96951544E+03  d E =-.969515E+03
   5 F= -.96952126E+03 E0= -.96952126E+03  d E =-.969521E+03
   6 F= -.96952544E+03 E0= -.96952544E+03  d E =-.969525E+03
   7 F= -.96952798E+03 E0= -.96952798E+03  d E =-.969528E+03
   8 F= -.96953071E+03 E0= -.96953071E+03  d E =-.969531E+03
   9 F= -.96953207E+03 E0= -.96953207E+03  d E =-.969532E+03
   1 F= -.96953307E+03 E0= -.96953307E+03  d E =-.414560E-14

       N       E                     dE             d eps       ncg     rms          rms(c)
...
DAV:   2    -0.969545745596E+03    0.35672E-01   -0.17333E-01   800   0.208E+00    0.910E-01
DAV:   3    -0.969533822777E+03    0.11923E-01   -0.69272E-02   736   0.190E+00    0.474E-01
DAV:   4    -0.969533775667E+03    0.47110E-04   -0.37201E-02   808   0.198E+00    0.350E-01
DAV:   5    -0.969533105791E+03    0.66988E-03   -0.78664E-03   744   0.874E-01    0.154E-01
DAV:   6    -0.969533187138E+03   -0.81347E-04   -0.21409E-03   624   0.450E-01    0.128E-01
DAV:   7    -0.969533074731E+03    0.11241E-03   -0.63071E-04   408   0.273E-01
   1 F= -.96953307E+03 E0= -.96953307E+03  d E =-.414560E-14

  free  energy   TOTEN  =      -969.53307473 eV
  energy  without entropy=     -969.53307473  energy(sigma->0) =     -969.53307473
```

At this charge every ion could keep its nominal one. It started from PET-MAD's structure, slightly shaken. In 11 steps F fell by 0.23 eV, E0 ended at −969.5331 eV, and the largest force ended at 0.026 eV/Å. Its electrons are even in number, and this run had no unpaired spins. The relaxation and the second sampling of k took 21 min of wall time on 16 CPU cores.

Its atoms are Na 1 to 9, Ca 10, Cu 11 to 19, Br 20 to 55, Pd 56 to 58 and Hg 59 to 63. These are the relaxed atoms nearest to the defect, and any others that moved far.

| Atom | From the defect (Å) | Offset x, y, z (Å) | Moved (Å) |
|---|---|---|---|
| Pd58 (the defect's) | 0.00 | 0.00 0.00 0.00 | 0.50 |
| Br24 | 2.48 | −2.34 −0.80 0.17 | 0.30 |
| Br45 | 2.50 | 2.35 0.86 0.01 | 0.17 |
| Br50 | 2.51 | −0.65 1.51 −1.89 | 0.66 |
| Br43 | 2.62 | 0.66 −1.64 1.94 | 0.32 |
| Cu17 | 2.73 | −1.27 −0.13 2.41 | 0.54 |
| Br46 | 3.34 | 0.77 −2.00 −2.57 | 0.35 |
| Br35 | 3.63 | −0.75 2.16 2.82 | 0.34 |
| Cu19 | 3.88 | −1.24 3.57 −0.86 | 0.14 |
| Na1 | 3.93 | −1.90 −2.79 −2.01 | 0.16 |
| Hg63 | 3.99 | 1.51 −3.63 −0.67 | 0.31 |
| Na3 | 4.01 | 1.87 2.87 −2.08 | 0.09 |
| Ca10 | 4.02 | 1.91 2.87 2.08 | 0.09 |
| Cu11 | 4.17 | −4.09 0.82 −0.01 | 0.17 |

These pairs are much closer than any of their kind in the perfect crystal: Ca–Pd at 4.02 Å.

VASP's levels round the last filled one were these, in eV.

```
 k-point     1 :       0.2300   -0.2300   -0.3330
  band No.  band energies     occupation
    252       1.1224      2.00000
    253       1.1704      2.00000
    254       1.1971      2.00000
    255       1.2278      2.00000
    256       1.3260      2.00000
    257       1.3926      2.00000
    258       1.8073      0.00000
    259       1.9872      0.00000
    260       2.0652      0.00000
    261       2.5849      0.00000
    262       2.9126      0.00000
    263       3.1301      0.00000
```

The mean potential at the atoms differs from the perfect cell's so that −0.013 eV is added to each, and the perfect cell's highest filled level, 1.404 eV, is taken away. The shares are from VASP's projections on the atoms.

| Band | Level (eV) | Filling | Atoms spanned | Largest shares |
|---|---|---|---|---|
| 257 | −0.02 | 1.00 | 4.9 | Cu19 37%, Cu15 23%, Cu17 8% |
| 258 | 0.39 | 0.00 | 4.8 | Pd58 43%, Br50 9%, Br24 7% |

E_defect − E_perfect = −969.5331 − (−996.5568) = 27.024 eV.

With the second sampling of k the same atoms gave this.

```
   1 F= -.96964460E+03 E0= -.96964460E+03  d E =-.277352E-29
```

There the difference is −969.6446 − (−996.6593) = 27.015 eV. The error bar is √(0.009² + 0.001²), which is rounded to 0.01 eV.

Against the pure elements, with E_F = 0, E_f = 27.024 + (−49.055) − (−22.691) = 0.66 ± 0.01 eV. It becomes 0.66 + (−0.40) − (−0.05) = 0.31 eV when fixed by the rival phases.

##### Charge 0, another start, from Hg2

VASP printed this energy after each step of the relaxation, in eV, and then these last iterations.

```
   1 F= -.96934416E+03 E0= -.96934416E+03  d E =-.283028E-49
   1 F= -.96945092E+03 E0= -.96945092E+03  d E =-.969451E+03
   2 F= -.96947880E+03 E0= -.96947880E+03  d E =-.969479E+03
   3 F= -.96949389E+03 E0= -.96949389E+03  d E =-.969494E+03
   4 F= -.96950099E+03 E0= -.96950099E+03  d E =-.969501E+03
   5 F= -.96950456E+03 E0= -.96950456E+03  d E =-.969505E+03
   6 F= -.96950856E+03 E0= -.96950856E+03  d E =-.969509E+03
   7 F= -.96951054E+03 E0= -.96951054E+03  d E =-.969511E+03
   1 F= -.96951195E+03 E0= -.96951195E+03  d E =-.390537E-45

       N       E                     dE             d eps       ncg     rms          rms(c)
...
DAV:   3    -0.969513116584E+03    0.35812E-01   -0.14988E-01   768   0.240E+00    0.696E-01
DAV:   4    -0.969513968216E+03   -0.85163E-03   -0.93261E-02   848   0.313E+00    0.495E-01
DAV:   5    -0.969512276342E+03    0.16919E-02   -0.23755E-02   800   0.177E+00    0.253E-01
DAV:   6    -0.969512232410E+03    0.43932E-04   -0.42704E-03   720   0.294E-01    0.164E-01
DAV:   7    -0.969512031896E+03    0.20051E-03   -0.19287E-03   664   0.420E-01    0.696E-02
DAV:   8    -0.969511951706E+03    0.80190E-04   -0.41551E-04   376   0.260E-01
   1 F= -.96951195E+03 E0= -.96951195E+03  d E =-.390537E-45

  free  energy   TOTEN  =      -969.51195171 eV
  energy  without entropy=     -969.51195171  energy(sigma->0) =     -969.51195171
```

At this charge every ion could keep its nominal one. It started from PET-OMat's structure, slightly shaken. In 9 steps F fell by 0.17 eV, E0 ended at −969.5119 eV, and the largest force ended at 0.046 eV/Å. Its electrons are even in number, and this run had no unpaired spins. The relaxation and the second sampling of k took 17 min of wall time on 16 CPU cores.

Its atoms are Na 1 to 9, Ca 10, Cu 11 to 19, Br 20 to 55, Pd 56 to 58 and Hg 59 to 63. These are the relaxed atoms nearest to the defect, and any others that moved far.

| Atom | From the defect (Å) | Offset x, y, z (Å) | Moved (Å) |
|---|---|---|---|
| Pd58 (the defect's) | 0.00 | 0.00 0.00 0.00 | 0.06 |
| Br40 | 2.45 | −2.29 −0.86 0.13 | 0.16 |
| Br25 | 2.48 | 2.31 0.90 −0.09 | 0.13 |
| Br47 | 2.55 | 0.51 −1.16 2.21 | 0.39 |
| Br30 | 2.58 | −0.59 1.08 −2.27 | 0.44 |
| Br26 | 3.49 | 1.02 −2.51 −2.20 | 0.34 |
| Br51 | 3.50 | −0.99 2.70 1.99 | 0.35 |
| Na8 | 3.76 | −1.82 −2.53 −2.10 | 0.08 |
| Na6 | 3.96 | 1.92 2.83 2.00 | 0.11 |
| Na3 | 4.02 | −3.35 1.12 1.91 | 0.09 |
| Na2 | 4.08 | 1.88 2.90 −2.17 | 0.07 |
| Pd56 | 4.09 | 1.42 −3.83 −0.14 | 0.07 |
| Cu13 | 4.09 | −0.06 −3.48 2.15 | 0.28 |
| Na5 | 4.12 | 3.42 −0.93 −2.09 | 0.09 |
| Cu16 | 4.37 | −2.42 2.69 −2.45 | 0.51 |

VASP's levels round the last filled one were these, in eV.

```
 k-point     1 :       0.2300   -0.2300   -0.3330
  band No.  band energies     occupation
    252       1.0565      2.00000
    253       1.1074      2.00000
    254       1.1529      2.00000
    255       1.2067      2.00000
    256       1.2928      2.00000
    257       1.4346      2.00000
    258       1.9160      0.00000
    259       2.0210      0.00000
    260       2.1233      0.00000
    261       2.3509      0.00000
    262       2.5201      0.00000
    263       2.8608      0.00000
```

The mean potential at the atoms differs from the perfect cell's so that −0.012 eV is added to each, and the perfect cell's highest filled level, 1.404 eV, is taken away. The shares are from VASP's projections on the atoms.

| Band | Level (eV) | Filling | Atoms spanned | Largest shares |
|---|---|---|---|---|
| 257 | 0.02 | 1.00 | 2.5 | Cu19 62%, Cu15 15%, Br28 5% |
| 258 | 0.50 | 0.00 | 4.2 | Pd58 46%, Br40 8%, Br47 7% |

E_defect − E_perfect = −969.5119 − (−996.5568) = 27.045 eV.

With the second sampling of k the same atoms gave this.

```
   1 F= -.96967618E+03 E0= -.96967618E+03  d E =-.142332E-37
```

There the difference is −969.6762 − (−996.6593) = 26.983 eV. The error bar is √(0.062² + 0.001²), which is rounded to 0.06 eV.

Against the pure elements, with E_F = 0, E_f = 27.045 + (−49.055) − (−22.691) = 0.68 ± 0.06 eV. It becomes 0.68 + (−0.40) − (−0.05) = 0.33 eV when fixed by the rival phases. The first start shown for this charge has a formation energy lower by 0.021 eV, and that one counts.

##### Charge −1

VASP printed this energy after each step of the relaxation, in eV, and then these last iterations.

```
   1 F= -.96728775E+03 E0= -.96728775E+03  d E =-.140941E-11  mag=     0.9999
   1 F= -.96773169E+03 E0= -.96773161E+03  d E =-.967732E+03  mag=     1.3235
   2 F= -.96778161E+03 E0= -.96778161E+03  d E =-.967782E+03  mag=     1.0030
   3 F= -.96782097E+03 E0= -.96782097E+03  d E =-.967821E+03  mag=     1.0009
   4 F= -.96783744E+03 E0= -.96783744E+03  d E =-.967837E+03  mag=     0.9992
   5 F= -.96784814E+03 E0= -.96784814E+03  d E =-.967848E+03  mag=     0.9997
   6 F= -.96785537E+03 E0= -.96785537E+03  d E =-.967855E+03  mag=     0.9976
   7 F= -.96785302E+03 E0= -.96785302E+03  d E =-.967853E+03  mag=     1.0005
   8 F= -.96786187E+03 E0= -.96786187E+03  d E =-.967862E+03  mag=     0.9994
   9 F= -.96786476E+03 E0= -.96786476E+03  d E =-.967865E+03  mag=     0.9998
  10 F= -.96786680E+03 E0= -.96786680E+03  d E =-.967867E+03  mag=     0.9998
  11 F= -.96786720E+03 E0= -.96786720E+03  d E =-.967867E+03  mag=     1.0000
   1 F= -.96786743E+03 E0= -.96786743E+03  d E =-.270948E-15  mag=     1.0000

       N       E                     dE             d eps       ncg     rms          rms(c)
...
DAV:   3    -0.967868843743E+03    0.13069E-01   -0.86364E-02  1488   0.195E+00    0.617E-01
DAV:   4    -0.967868138273E+03    0.70547E-03   -0.57419E-02  1520   0.193E+00    0.413E-01
DAV:   5    -0.967867533237E+03    0.60504E-03   -0.11738E-02  1488   0.930E-01    0.167E-01
DAV:   6    -0.967867584619E+03   -0.51382E-04   -0.28258E-03  1376   0.469E-01    0.127E-01
DAV:   7    -0.967867438571E+03    0.14605E-03   -0.74901E-04   760   0.345E-01    0.552E-02
DAV:   8    -0.967867431390E+03    0.71810E-05   -0.51043E-04   848   0.148E-01
   1 F= -.96786743E+03 E0= -.96786743E+03  d E =-.270948E-15  mag=     1.0000

  free  energy   TOTEN  =      -967.86743139 eV
  energy  without entropy=     -967.86743139  energy(sigma->0) =     -967.86743139
```

It has 1 electron more than the nominal charges would give. It started from the perfect crystal's positions, with the bonds round one or two ions bent to hold the extra charge, slightly shaken. In 13 steps F fell by 0.58 eV, E0 ended at −967.8674 eV, and the largest force ended at 0.025 eV/Å. The cell's moment is 1.00 μB. The relaxation and the second sampling of k took 43 min of wall time on 16 CPU cores.

Its atoms are Na 1 to 9, Ca 10, Cu 11 to 19, Br 20 to 55, Pd 56 to 58 and Hg 59 to 63. These are the relaxed atoms nearest to the defect, and any others that moved far or hold much spin, with the moments that VASP found in their spheres.

| Atom | From the defect (Å) | Offset x, y, z (Å) | Moved (Å) | Moment (μB) |
|---|---|---|---|---|
| Pd58 (the defect's) | 0.00 | 0.00 0.00 0.00 | 0.31 | 0.61 |
| Br24 | 2.53 | −2.29 −1.04 0.27 | 0.26 | 0.05 |
| Br45 | 2.55 | 2.46 0.65 0.17 | 0.10 | 0.04 |
| Br50 | 2.63 | −0.68 1.44 −2.09 | 0.22 | 0.07 |
| Cu17 | 2.64 | −1.02 −0.53 2.37 | 0.29 | 0.05 |
| Br43 | 3.21 | 0.87 −2.09 2.27 | 0.07 | 0.02 |
| Br46 | 3.30 | 0.86 −2.21 −2.30 | 0.25 | 0.00 |
| Br35 | 3.55 | −0.65 1.77 3.01 | 0.29 | 0.01 |
| Cu19 | 3.59 | −1.16 3.32 −0.71 | 0.12 | 0.01 |
| Na3 | 3.71 | 1.90 2.54 −1.93 | 0.13 | 0.00 |
| Ca10 | 3.93 | 1.96 2.58 2.21 | 0.13 | 0.00 |
| Na1 | 3.97 | −1.81 −3.02 −1.83 | 0.20 | 0.00 |
| Hg63 | 4.11 | 1.52 −3.80 −0.34 | 0.24 | 0.00 |
| Cu11 | 4.12 | −4.08 0.56 0.16 | 0.09 | 0.01 |

These pairs are much closer than any of their kind in the perfect crystal: Ca–Pd at 3.93 Å.

VASP's levels round the last filled one were these, in eV.

```
 spin component 1
 k-point     1 :       0.2300   -0.2300   -0.3330
  band No.  band energies     occupation
    253       1.2138      1.00000
    254       1.2720      1.00000
    255       1.3402      1.00000
    256       1.3814      1.00000
    257       1.5242      1.00000
    258       1.5675      1.00000
    259       1.9278      0.00000
    260       2.0044      0.00000
    261       2.4754      0.00000
    262       2.7987      0.00000
    263       3.0625      0.00000
    264       3.1357      0.00000
 spin component 2
 k-point     1 :       0.2300   -0.2300   -0.3330
  band No.  band energies     occupation
    252       1.2281      1.00000
    253       1.3077      1.00000
    254       1.3485      1.00000
    255       1.4224      1.00000
    256       1.4444      1.00000
    257       1.5907      1.00000
    258       1.9365      0.00000
    259       1.9965      0.00000
    260       2.4143      0.00000
    261       2.5228      0.00000
    262       2.8023      0.00000
    263       3.0660      0.00000
```

The mean potential at the atoms differs from the perfect cell's so that −0.029 eV is added to each, and the perfect cell's highest filled level, 1.404 eV, is taken away. The shares are from VASP's projections on the atoms.

| Spin | Band | Level (eV) | Filling | Atoms spanned | Largest shares |
|---|---|---|---|---|---|
| up | 258 | 0.13 | 1.00 | 8.5 | Pd58 26%, Cu17 13%, Cu11 10% |
| up | 259 | 0.49 | 0.00 | 6 | Pd57 32%, Pd56 22%, Br22 6% |
| down | 257 | 0.16 | 1.00 | 5 | Cu19 36%, Pd58 22%, Cu15 11% |
| down | 258 | 0.50 | 0.00 | 5.8 | Pd57 34%, Pd56 20%, Br22 7% |

VASP's potentials at the atoms were these, in eV.

```
       1 -52.2350       2 -52.5884       3 -52.0940       4 -52.4009       5 -52.4173
       6 -52.5746       7 -52.2887       8 -52.4006       9 -52.4133      10 -51.8626
      11 -73.4762      12 -73.8525      13 -73.6377      14 -73.7142      15 -73.3943
      16 -73.6605      17 -73.7627      18 -74.2740      19 -73.2563      20 -69.0278
      21 -68.9037      22 -69.2568      23 -69.0663      24 -69.1251      25 -69.1995
      26 -69.0698      27 -68.8688      28 -69.1425      29 -69.1678      30 -69.1314
      31 -69.3152      32 -69.3215      33 -68.9644      34 -69.1806      35 -68.9604
      36 -69.5040      37 -68.7465      38 -69.1495      39 -69.3350      40 -68.8604
      41 -69.2259      42 -68.8172      43 -69.4215      44 -68.7903      45 -68.7430
      46 -68.4095      47 -68.9774      48 -68.5962      49 -68.6048      50 -68.4130
      51 -69.0286      52 -68.5989      53 -69.1166      54 -69.0901      55 -69.0855
      56 -83.8387      57 -83.9229      58 -82.4943      59 -47.2706      60 -47.4362
      61 -47.3328      62 -47.3461      63 -47.1304
```

The point-charge model gives +0.177 eV for the images. Beyond 5.95 Å the 35 far atoms' potentials differ from the model's by −0.030 V, with a scatter of 0.043 V. So E_corr = 0.177 − (−1)(−0.030) = +0.148 eV.

E_defect − E_perfect = −967.8674 − (−996.5568) = 28.689 eV.

With the second sampling of k the same atoms gave this.

```
   1 F= -.96795428E+03 E0= -.96795428E+03  d E =-.241065E-16  mag=     1.0000
```

There the difference is −967.9543 − (−996.6593) = 28.705 eV. The error bar is √(0.016² + 0.043² + 0.001²), which is rounded to 0.05 eV.

Against the pure elements, with E_F = 0, E_f = 28.689 + (0.148) + (−49.055) − (−22.691) + (−1)(0.554) = 1.92 ± 0.05 eV. It becomes 1.92 + (−0.40) − (−0.05) = 1.57 eV when fixed by the rival phases.

##### Charge −2

VASP printed this energy after each step of the relaxation, in eV, and then these last iterations.

```
   1 F= -.96529786E+03 E0= -.96529780E+03  d E =-.110483E-03  mag=     1.9951
   1 F= -.96583381E+03 E0= -.96583379E+03  d E =-.965834E+03  mag=     2.0043
   2 F= -.96592239E+03 E0= -.96592239E+03  d E =-.965922E+03  mag=     1.9954
   3 F= -.96597152E+03 E0= -.96597151E+03  d E =-.965972E+03  mag=     2.0005
   4 F= -.96598807E+03 E0= -.96598807E+03  d E =-.965988E+03  mag=     1.9998
   5 F= -.96599991E+03 E0= -.96599990E+03  d E =-.966000E+03  mag=     2.0005
   6 F= -.96600914E+03 E0= -.96600914E+03  d E =-.966009E+03  mag=     1.9996
   7 F= -.96600478E+03 E0= -.96600478E+03  d E =-.966005E+03  mag=     2.0001
   8 F= -.96602132E+03 E0= -.96602132E+03  d E =-.966021E+03  mag=     1.9994
   9 F= -.96602686E+03 E0= -.96602686E+03  d E =-.966027E+03  mag=     1.9996
  10 F= -.96603117E+03 E0= -.96603117E+03  d E =-.966031E+03  mag=     2.0005
  11 F= -.96603408E+03 E0= -.96603408E+03  d E =-.966034E+03  mag=     2.0008
  12 F= -.96603641E+03 E0= -.96603641E+03  d E =-.966036E+03  mag=     1.9995
  13 F= -.96603736E+03 E0= -.96603736E+03  d E =-.966037E+03  mag=     1.9998
   1 F= -.96603785E+03 E0= -.96603785E+03  d E =-.163036E-12  mag=     2.0000

       N       E                     dE             d eps       ncg     rms          rms(c)
...
DAV:   3    -0.966037867436E+03    0.15202E-01   -0.67735E-02  1488   0.135E+00    0.501E-01
DAV:   4    -0.966038499400E+03   -0.63196E-03   -0.37885E-02  1632   0.159E+00    0.352E-01
DAV:   5    -0.966038027948E+03    0.47145E-03   -0.11093E-02  1576   0.106E+00    0.196E-01
DAV:   6    -0.966038018569E+03    0.93785E-05   -0.22207E-03  1272   0.387E-01    0.141E-01
DAV:   7    -0.966037865597E+03    0.15297E-03   -0.10937E-03   896   0.374E-01    0.545E-02
DAV:   8    -0.966037854050E+03    0.11547E-04   -0.49196E-04   808   0.116E-01
   1 F= -.96603785E+03 E0= -.96603785E+03  d E =-.163036E-12  mag=     2.0000

  free  energy   TOTEN  =      -966.03785405 eV
  energy  without entropy=     -966.03785405  energy(sigma->0) =     -966.03785405
```

It has 2 electrons more than the nominal charges would give. It started from the perfect crystal's positions, with the bonds round one or two ions bent to hold the extra charge, slightly shaken. In 15 steps F fell by 0.74 eV, E0 ended at −966.0379 eV, and the largest force ended at 0.019 eV/Å. The cell's moment is 2.00 μB. The relaxation and the second sampling of k took 72 min of wall time on 16 CPU cores.

Its atoms are Na 1 to 9, Ca 10, Cu 11 to 19, Br 20 to 55, Pd 56 to 58 and Hg 59 to 63. These are the relaxed atoms nearest to the defect, and any others that moved far or hold much spin, with the moments that VASP found in their spheres.

| Atom | From the defect (Å) | Offset x, y, z (Å) | Moved (Å) | Moment (μB) |
|---|---|---|---|---|
| Pd58 (the defect's) | 0.00 | 0.00 0.00 0.00 | 0.29 | 0.61 |
| Br24 | 2.54 | −2.31 −1.01 0.27 | 0.25 | 0.05 |
| Br45 | 2.55 | 2.46 0.68 0.20 | 0.10 | 0.04 |
| Br50 | 2.63 | −0.64 1.50 −2.07 | 0.22 | 0.07 |
| Cu17 | 2.64 | −1.04 −0.50 2.37 | 0.27 | 0.05 |
| Br43 | 3.20 | 0.85 −2.07 2.29 | 0.08 | 0.03 |
| Br46 | 3.23 | 0.79 −2.19 −2.24 | 0.19 | 0.00 |
| Br35 | 3.56 | −0.68 1.80 3.00 | 0.28 | 0.01 |
| Cu19 | 3.62 | −1.19 3.35 −0.70 | 0.09 | 0.01 |
| Na3 | 3.77 | 1.94 2.61 −1.91 | 0.07 | 0.00 |
| Ca10 | 3.94 | 1.94 2.59 2.25 | 0.13 | 0.00 |
| Na1 | 4.01 | −1.89 −3.01 −1.84 | 0.17 | 0.00 |
| Hg63 | 4.11 | 1.55 −3.79 −0.33 | 0.24 | 0.00 |
| Cu11 | 4.15 | −4.11 0.56 0.11 | 0.10 | 0.01 |
| Pd56 | 6.86 | −5.13 −2.25 −3.97 | 0.03 | 0.66 |

These pairs are much closer than any of their kind in the perfect crystal: Ca–Pd at 3.94 Å.

VASP's levels round the last filled one were these, in eV.

```
 spin component 1
 k-point     1 :       0.2300   -0.2300   -0.3330
  band No.  band energies     occupation
    254       1.2732      1.00000
    255       1.3302      1.00000
    256       1.4519      1.00000
    257       1.5009      1.00000
    258       1.5226      1.00000
    259       1.7089      1.00000
    260       1.9468      0.00000
    261       2.4582      0.00000
    262       2.7214      0.00000
    263       2.9697      0.00000
    264       3.0948      0.00000
    265       3.3501      0.00000
 spin component 2
 k-point     1 :       0.2300   -0.2300   -0.3330
  band No.  band energies     occupation
    252       1.2911      1.00000
    253       1.3256      1.00000
    254       1.3459      1.00000
    255       1.4292      1.00000
    256       1.5712      1.00000
    257       1.6604      1.00000
    258       1.9861      0.00000
    259       2.3804      0.00000
    260       2.4932      0.00000
    261       2.7151      0.00000
    262       2.8220      0.00000
    263       2.9844      0.00000
```

The mean potential at the atoms differs from the perfect cell's so that −0.066 eV is added to each, and the perfect cell's highest filled level, 1.404 eV, is taken away. The shares are from VASP's projections on the atoms.

| Spin | Band | Level (eV) | Filling | Atoms spanned | Largest shares |
|---|---|---|---|---|---|
| up | 259 | 0.24 | 1.00 | 6.5 | Pd56 35%, Cu13 12%, Br36 7% |
| up | 260 | 0.48 | 0.00 | 3.8 | Pd57 48%, Br32 10%, Br22 9% |
| down | 256 | 0.10 | 1.00 | 4.7 | Cu19 37%, Pd58 24%, Cu15 8% |
| down | 257 | 0.19 | 1.00 | 4.8 | Pd56 35%, Cu13 28%, Cu11 4% |
| down | 258 | 0.52 | 0.00 | 3.4 | Pd57 51%, Br32 9%, Br22 9% |

VASP's potentials at the atoms were these, in eV.

```
       1 -52.0835       2 -52.6380       3 -52.1575       4 -52.3813       5 -52.3673
       6 -52.6000       7 -52.4125       8 -52.3596       9 -52.5370      10 -51.9570
      11 -73.5597      12 -73.7418      13 -73.4693      14 -73.6685      15 -73.4778
      16 -73.6761      17 -73.8131      18 -74.2902      19 -73.2534      20 -68.9871
      21 -68.2522      22 -69.2218      23 -69.1236      24 -69.1882      25 -69.1179
      26 -68.7465      27 -68.9479      28 -69.2049      29 -69.1400      30 -69.0823
      31 -69.3798      32 -69.3269      33 -69.0624      34 -69.2841      35 -69.0145
      36 -68.8345      37 -68.8352      38 -69.2600      39 -69.4496      40 -68.7610
      41 -69.3001      42 -68.9278      43 -69.4253      44 -68.8582      45 -68.8312
      46 -68.3784      47 -69.0710      48 -68.6730      49 -68.6746      50 -68.4451
      51 -68.8970      52 -68.6822      53 -69.0958      54 -69.1308      55 -68.3909
      56 -82.5147      57 -83.8032      58 -82.5248      59 -47.2040      60 -47.5437
      61 -47.4396      62 -47.4545      63 -47.1137
```

The point-charge model gives +0.710 eV for the images. Beyond 5.95 Å the 36 far atoms' potentials differ from the model's by −0.158 V, with a scatter of 0.295 V. So E_corr = 0.710 − (−2)(−0.158) = +0.394 eV.

E_defect − E_perfect = −966.0379 − (−996.5568) = 30.519 eV.

With the second sampling of k the same atoms gave this.

```
   1 F= -.96612035E+03 E0= -.96612035E+03  d E =-.452416E-16  mag=     2.0000
```

There the difference is −966.1204 − (−996.6593) = 30.539 eV. The error bar is √(0.020² + 0.590² + 0.000²), which is rounded to 0.59 eV.

Against the pure elements, with E_F = 0, E_f = 30.519 + (0.394) + (−49.055) − (−22.691) + (−2)(0.554) = 3.44 ± 0.59 eV. It becomes 3.44 + (−0.40) − (−0.05) = 3.09 eV when fixed by the rival phases.

##### Its transition levels

Its lowest states cross where E_F = (1.92 − (0.66))/1 = 1.26 eV, from 0 to −1 and E_F = (3.44 − (1.92))/1 = 1.52 eV, from −1 to −2.

#### The Br vacancy, on site Br12

##### Charge +1

VASP printed this energy after each step of the relaxation, in eV, and then these last iterations.

```
   1 F= -.98250177E+03 E0= -.98250177E+03  d E =-.877013E-12
   1 F= -.98271163E+03 E0= -.98271163E+03  d E =-.982712E+03
   2 F= -.98277287E+03 E0= -.98277287E+03  d E =-.982773E+03
   3 F= -.98279771E+03 E0= -.98279771E+03  d E =-.982798E+03
   4 F= -.98281496E+03 E0= -.98281496E+03  d E =-.982815E+03
   5 F= -.98282956E+03 E0= -.98282956E+03  d E =-.982830E+03
   6 F= -.98285558E+03 E0= -.98285558E+03  d E =-.982856E+03
   7 F= -.98287990E+03 E0= -.98287990E+03  d E =-.982880E+03
   8 F= -.98290619E+03 E0= -.98290619E+03  d E =-.982906E+03
   9 F= -.98292945E+03 E0= -.98292945E+03  d E =-.982929E+03
  10 F= -.98294719E+03 E0= -.98294719E+03  d E =-.982947E+03
  11 F= -.98295972E+03 E0= -.98295972E+03  d E =-.982960E+03
  12 F= -.98296174E+03 E0= -.98296174E+03  d E =-.982962E+03
  13 F= -.98296990E+03 E0= -.98296990E+03  d E =-.982970E+03
  14 F= -.98297111E+03 E0= -.98297111E+03  d E =-.982971E+03
  15 F= -.98297554E+03 E0= -.98297554E+03  d E =-.982976E+03
  16 F= -.98297669E+03 E0= -.98297669E+03  d E =-.982977E+03
  17 F= -.98297901E+03 E0= -.98297901E+03  d E =-.982979E+03
  18 F= -.98297935E+03 E0= -.98297935E+03  d E =-.982979E+03
   1 F= -.98298081E+03 E0= -.98298081E+03  d E =-.332347E-17

       N       E                     dE             d eps       ncg     rms          rms(c)
...
DAV:   3    -0.982979142043E+03    0.22393E-01   -0.13290E-01   704   0.164E+00    0.863E-01
DAV:   4    -0.982983076993E+03   -0.39350E-02   -0.77190E-02   852   0.253E+00    0.505E-01
DAV:   5    -0.982981199182E+03    0.18778E-02   -0.24253E-02   784   0.190E+00    0.278E-01
DAV:   6    -0.982980872007E+03    0.32717E-03   -0.42020E-03   688   0.412E-01    0.152E-01
DAV:   7    -0.982980829945E+03    0.42063E-04   -0.27487E-03   656   0.543E-01    0.703E-02
DAV:   8    -0.982980814530E+03    0.15415E-04   -0.48681E-04   392   0.245E-01
   1 F= -.98298081E+03 E0= -.98298081E+03  d E =-.332347E-17

  free  energy   TOTEN  =      -982.98081453 eV
  energy  without entropy=     -982.98081453  energy(sigma->0) =     -982.98081453
```

At this charge every ion could keep its nominal one. It started from the perfect crystal's positions, slightly shaken. In 20 steps F fell by 0.48 eV, E0 ended at −982.9808 eV, and the largest force ended at 0.032 eV/Å. Its electrons are even in number, and this run had no unpaired spins. The relaxation and the second sampling of k took 37 min of wall time on 16 CPU cores.

Its atoms are Na 1 to 9, Ca 10, Cu 11 to 19, Br 20 to 54, Pd 55 to 56 and Hg 57 to 62. These are the relaxed atoms nearest to the defect, and any others that moved far.

| Atom | From the defect (Å) | Offset x, y, z (Å) | Moved (Å) |
|---|---|---|---|
| Cu12 | 3.08 | 1.99 0.86 2.18 | 0.57 |
| Na2 | 3.27 | −3.00 −1.08 −0.72 | 0.23 |
| Br53 | 3.28 | 0.03 0.05 3.28 | 0.20 |
| Hg61 | 3.50 | 2.01 0.57 −2.81 | 1.38 |
| Br31 | 3.78 | 3.40 −0.83 1.42 | 0.09 |
| Br23 | 3.89 | −1.39 3.61 −0.41 | 0.20 |
| Br25 | 3.98 | −2.26 −2.92 1.47 | 0.05 |
| Br35 | 4.12 | 2.01 3.16 1.72 | 0.09 |
| Br27 | 4.13 | 1.49 −3.84 −0.38 | 0.04 |
| Br29 | 4.14 | −3.81 0.80 1.41 | 0.05 |
| Br32 | 4.30 | 1.81 3.07 −2.41 | 0.29 |
| Br43 | 4.40 | −1.87 −2.92 −2.71 | 0.05 |
| Br47 | 4.44 | −3.37 0.98 −2.71 | 0.17 |
| Br33 | 4.57 | 0.10 0.10 −4.56 | 0.33 |
| Br40 | 4.68 | 3.56 −1.43 −2.68 | 0.40 |
| Na8 | 5.43 | 0.99 5.32 −0.49 | 0.34 |
| Cu16 | 5.63 | 5.45 −0.82 −1.16 | 0.48 |

VASP's levels round the last filled one were these, in eV.

```
 k-point     1 :       0.2300   -0.2300   -0.3330
  band No.  band energies     occupation
    249       1.0480      2.00000
    250       1.0700      2.00000
    251       1.1244      2.00000
    252       1.1662      2.00000
    253       1.3126      2.00000
    254       1.3384      2.00000
    255       1.7912      0.00000
    256       1.9472      0.00000
    257       2.2616      0.00000
    258       2.4968      0.00000
    259       2.5113      0.00000
    260       2.9607      0.00000
```

The mean potential at the atoms differs from the perfect cell's so that +0.121 eV is added to each, and the perfect cell's highest filled level, 1.404 eV, is taken away. The shares are from VASP's projections on the atoms.

| Band | Level (eV) | Filling | Atoms spanned | Largest shares |
|---|---|---|---|---|
| 254 | 0.06 | 1.00 | 3.1 | Cu19 54%, Cu15 14%, Cu11 7% |
| 255 | 0.51 | 0.00 | 3.3 | Pd56 52%, Br31 10%, Br29 9% |

VASP's potentials at the atoms were these, in eV.

```
       1 -52.3714       2 -52.6968       3 -52.1804       4 -52.3624       5 -52.3245
       6 -52.5606       7 -52.2563       8 -52.4831       9 -52.4559      10 -52.0193
      11 -73.5528      12 -74.0642      13 -73.7358      14 -73.7751      15 -73.6412
      16 -74.0029      17 -74.4438      18 -74.2622      19 -73.3550      20 -69.2258
      21 -68.9202      22 -69.4063      23 -69.2766      24 -69.5678      25 -69.1632
      26 -69.0792      27 -68.9520      28 -69.2949      29 -69.2630      30 -69.2694
      31 -69.5011      32 -69.7492      33 -69.0360      34 -69.2418      35 -69.6394
      36 -68.7402      37 -69.2818      38 -69.4220      39 -68.8324      40 -69.9952
      41 -68.9012      42 -69.4728      43 -68.7488      44 -69.1073      45 -68.9896
      46 -69.0187      47 -68.5522      48 -68.7331      49 -68.9136      50 -69.0675
      51 -68.7428      52 -69.2949      53 -69.3542      54 -69.1602      55 -83.9425
      56 -84.1091      57 -47.2840      58 -47.2260      59 -47.6047      60 -47.4047
      61 -47.7830      62 -47.3097
```

The point-charge model gives +0.177 eV for the images. Beyond 5.95 Å the 32 far atoms' potentials differ from the model's by +0.143 V, with a scatter of 0.058 V. So E_corr = 0.177 − (+1)(0.143) = +0.035 eV.

E_defect − E_perfect = −982.9808 − (−996.5568) = 13.576 eV.

With the second sampling of k the same atoms gave this.

```
   1 F= -.98309671E+03 E0= -.98309671E+03  d E =-.851494E-53
```

There the difference is −983.0967 − (−996.6593) = 13.563 eV. The error bar is √(0.013² + 0.058² + 0.003²), which is rounded to 0.06 eV.

Against the pure elements, with E_F = 0, E_f = 13.576 + (0.035) + (−13.062) + (+1)(0.554) = 1.10 ± 0.06 eV. It becomes 1.10 + (−0.56) = 0.55 eV when fixed by the rival phases.

##### Charge 0

VASP printed this energy after each step of the relaxation, in eV, and then these last iterations.

```
   1 F= -.98157020E+03 E0= -.98156775E+03  d E =-.489604E-02  mag=     0.9994
   1 F= -.98196712E+03 E0= -.98196640E+03  d E =-.145735E-02  mag=     1.0000
   1 F= -.98209038E+03 E0= -.98209019E+03  d E =-.384212E-03  mag=     1.0000
   1 F= -.98213347E+03 E0= -.98213335E+03  d E =-.244362E-03  mag=     1.0000
   1 F= -.98215502E+03 E0= -.98215488E+03  d E =-.275362E-03  mag=     1.0000
   1 F= -.98216488E+03 E0= -.98216475E+03  d E =-.250425E-03  mag=     1.0000
   1 F= -.98216790E+03 E0= -.98216783E+03  d E =-.145980E-03  mag=     1.0000
   1 F= -.98217227E+03 E0= -.98217216E+03  d E =-.216918E-03  mag=     0.9998

       N       E                     dE             d eps       ncg     rms          rms(c)
...
DAV:  11    -0.982169024826E+03    0.52330E-02   -0.29382E-02  1520   0.174E+00    0.826E-01
DAV:  12    -0.982170950945E+03   -0.19261E-02   -0.27918E-02  1440   0.104E+00    0.371E-01
DAV:  13    -0.982172401240E+03   -0.14503E-02   -0.10219E-02  1384   0.591E-01    0.359E-01
DAV:  14    -0.982172218375E+03    0.18287E-03   -0.48205E-03  1040   0.536E-01    0.254E-01
DAV:  15    -0.982172247618E+03   -0.29243E-04   -0.18932E-03  1024   0.307E-01    0.954E-02
DAV:  16    -0.982172270976E+03   -0.23358E-04   -0.38570E-04   776   0.183E-01
   1 F= -.98217227E+03 E0= -.98217216E+03  d E =-.216918E-03  mag=     0.9998

  free  energy   TOTEN  =      -982.17227098 eV
  energy  without entropy=     -982.17205406  energy(sigma->0) =     -982.17216252
```

It started from PET-MAD's structure, with the bonds round one or two ions bent to hold the extra charge, slightly shaken. In 8 steps F fell by 0.60 eV, E0 ended at −982.1722 eV, and the largest force ended at 0.029 eV/Å. The cell's moment is 1.00 μB. The relaxation and the second sampling of k took 63 min of wall time on 16 CPU cores.

Its atoms are Na 1 to 9, Ca 10, Cu 11 to 19, Br 20 to 54, Pd 55 to 56 and Hg 57 to 62. These are the relaxed atoms nearest to the defect, and any others that moved far or hold much spin, with the moments that VASP found in their spheres.

| Atom | From the defect (Å) | Offset x, y, z (Å) | Moved (Å) | Moment (μB) |
|---|---|---|---|---|
| Hg61 | 0.80 | 0.57 0.04 −0.56 | 1.88 | 0.00 |
| Cu12 | 2.63 | 1.81 0.72 1.76 | 0.10 | 0.00 |
| Na2 | 3.01 | −2.74 −1.00 −0.72 | 0.06 | 0.00 |
| Br53 | 3.34 | 0.04 0.07 3.34 | 0.13 | 0.01 |
| Br23 | 3.63 | −1.28 3.33 −0.65 | 0.57 | 0.00 |
| Br31 | 3.84 | 3.49 −0.90 1.33 | 0.05 | 0.00 |
| Br25 | 3.95 | −2.21 −2.94 1.46 | 0.04 | 0.00 |
| Br35 | 4.06 | 2.03 3.09 1.66 | 0.02 | 0.00 |
| Br29 | 4.08 | −3.75 0.82 1.38 | 0.06 | 0.00 |
| Hg59 | 4.10 | −0.56 2.63 −3.10 | 1.31 | 0.00 |
| Br27 | 4.14 | 1.53 −3.83 −0.40 | 0.06 | 0.00 |
| Br32 | 4.24 | 2.09 2.83 −2.36 | 0.41 | 0.02 |
| Br33 | 4.32 | 0.15 0.20 −4.31 | 0.61 | 0.01 |
| Br40 | 4.46 | 3.28 −1.13 −2.80 | 0.06 | 0.01 |
| Cu15 | 6.35 | 3.09 3.33 −4.43 | 0.07 | 0.17 |
| Cu14 | 6.40 | −4.26 −3.74 −2.95 | 0.06 | 0.12 |
| Cu11 | 6.52 | 1.27 0.72 −6.36 | 0.48 | 0.12 |

VASP's levels round the last filled one were these, in eV.

```
 spin component 1
 k-point     1 :       0.2300   -0.2300   -0.3330
  band No.  band energies     occupation
    250       0.6775      1.00000
    251       0.7096      1.00000
    252       0.7428      1.00000
    253       0.7783      1.00000
    254       0.8404      1.00000
    255       0.8701      1.00000
    256       1.6677      0.00000
    257       1.7171      0.00000
    258       2.1413      0.00000
    259       2.3485      0.00000
    260       2.8154      0.00000
    261       3.0129      0.00000
 spin component 2
 k-point     1 :       0.2300   -0.2300   -0.3330
  band No.  band energies     occupation
    249       0.7480      1.00000
    250       0.7768      1.00000
    251       0.8199      1.00000
    252       0.8866      1.00000
    253       0.9716      1.00000
    254       1.0366      0.99753
    255       1.1161      0.00247
    256       1.6830      0.00000
    257       1.7327      0.00000
    258       2.1488      0.00000
    259       2.3532      0.00000
    260       2.8182      0.00000
```

The mean potential at the atoms differs from the perfect cell's so that +0.140 eV is added to each, and the perfect cell's highest filled level, 1.404 eV, is taken away. The shares are from VASP's projections on the atoms.

| Spin | Band | Level (eV) | Filling | Atoms spanned | Largest shares |
|---|---|---|---|---|---|
| up | 255 | −0.39 | 1.00 | 7 | Cu16 33%, Cu13 10%, Pd56 9% |
| up | 256 | 0.40 | 0.00 | 5.2 | Pd56 38%, Pd55 16%, Br31 7% |
| down | 254 | −0.23 | 1.00 | 6.2 | Cu16 35%, Cu19 15%, Cu15 7% |
| down | 255 | −0.15 | 0.00 | 11.1 | Cu15 18%, Cu11 12%, Cu14 12% |
| down | 256 | 0.42 | 0.00 | 5.3 | Pd56 37%, Pd55 16%, Br22 7% |

The defect, or an ion beside it, has taken one or more electrons from the host, each of which leaves a hole. The orbital that holds the hole, or part of it, spans 11.1 atoms and lies near the valence band's edge, so the hole has gone to the band. From this start the defect doesn't localise that carrier, so this isn't counted as a charge state of its own. The carrier is taken as free, which leaves out any weaker binding.

##### Charge −1

VASP printed this energy after each step of the relaxation, in eV, and then these last iterations.

```
   1 F= -.97923914E+03 E0= -.97923547E+03  d E =-.734643E-02  mag=     2.0110
   1 F= -.97970547E+03 E0= -.97969918E+03  d E =-.979705E+03  mag=     1.8204
   2 F= -.97998419E+03 E0= -.97997855E+03  d E =-.979984E+03  mag=     1.0671
   3 F= -.98020095E+03 E0= -.98019652E+03  d E =-.980201E+03  mag=     0.5117
   4 F= -.98035941E+03 E0= -.98035582E+03  d E =-.980359E+03  mag=     0.2318
   5 F= -.98046692E+03 E0= -.98046692E+03  d E =-.980467E+03  mag=     0.2348
   6 F= -.98055087E+03 E0= -.98055087E+03  d E =-.980551E+03  mag=     0.0604
   7 F= -.98066052E+03 E0= -.98066052E+03  d E =-.980661E+03  mag=    -0.1256
   8 F= -.98073471E+03 E0= -.98073471E+03  d E =-.980735E+03  mag=    -0.0004
   9 F= -.98078827E+03 E0= -.98078827E+03  d E =-.980788E+03  mag=    -0.0187
  10 F= -.98068579E+03 E0= -.98068579E+03  d E =-.980686E+03  mag=    -0.0004
  11 F= -.98084582E+03 E0= -.98084582E+03  d E =-.980846E+03  mag=    -0.0009
  12 F= -.98090987E+03 E0= -.98090987E+03  d E =-.980910E+03  mag=     0.0001
  13 F= -.98094091E+03 E0= -.98094091E+03  d E =-.980941E+03  mag=    -0.0002
  14 F= -.98095662E+03 E0= -.98095662E+03  d E =-.980957E+03  mag=     0.0000
  15 F= -.98097012E+03 E0= -.98097012E+03  d E =-.980970E+03  mag=     0.0009
  16 F= -.98097647E+03 E0= -.98097647E+03  d E =-.980976E+03  mag=    -0.0008
  17 F= -.98098423E+03 E0= -.98098423E+03  d E =-.980984E+03  mag=    -0.0011
  18 F= -.98098857E+03 E0= -.98098857E+03  d E =-.980989E+03  mag=     0.0000
  19 F= -.98099279E+03 E0= -.98099279E+03  d E =-.980993E+03  mag=     0.0003
  20 F= -.98099534E+03 E0= -.98099534E+03  d E =-.980995E+03  mag=    -0.0005
   1 F= -.98099632E+03 E0= -.98099632E+03  d E =-.173520E-29  mag=    -0.0000

       N       E                     dE             d eps       ncg     rms          rms(c)
...
DAV:   4    -0.981000268073E+03    0.35318E-03   -0.24885E-01  1504   0.321E+00    0.730E-01
DAV:   5    -0.980998655253E+03    0.16128E-02   -0.76175E-02  1488   0.287E+00    0.539E-01
DAV:   6    -0.980997244761E+03    0.14105E-02   -0.10899E-02  1472   0.781E-01    0.304E-01
DAV:   7    -0.980996654348E+03    0.59041E-03   -0.74049E-03  1440   0.823E-01    0.155E-01
DAV:   8    -0.980996373932E+03    0.28042E-03   -0.28970E-03  1312   0.622E-01    0.742E-02
DAV:   9    -0.980996324996E+03    0.48936E-04   -0.51068E-04   800   0.150E-01
   1 F= -.98099632E+03 E0= -.98099632E+03  d E =-.173520E-29  mag=    -0.0000

  free  energy   TOTEN  =      -980.99632500 eV
  energy  without entropy=     -980.99632500  energy(sigma->0) =     -980.99632500
```

It has 2 electrons more than the nominal charges would give. It started from the perfect crystal's positions, with the bonds round one or two ions bent to hold the extra charge, slightly shaken. In 22 steps F fell by 1.76 eV, E0 ended at −980.9963 eV, and the largest force ended at 0.042 eV/Å. The cell's moment is 0.00 μB. The relaxation and the second sampling of k took 86 min of wall time on 16 CPU cores.

Its atoms are Na 1 to 9, Ca 10, Cu 11 to 19, Br 20 to 54, Pd 55 to 56 and Hg 57 to 62. These are the relaxed atoms nearest to the defect, and any others that moved far or hold much spin, with the moments that VASP found in their spheres.

| Atom | From the defect (Å) | Offset x, y, z (Å) | Moved (Å) | Moment (μB) |
|---|---|---|---|---|
| Hg61 | 0.73 | 0.48 0.04 −0.56 | 1.90 | 0.00 |
| Cu12 | 2.61 | 1.80 0.77 1.72 | 0.09 | 0.00 |
| Na2 | 3.13 | −2.88 −1.00 −0.73 | 0.12 | 0.00 |
| Br53 | 3.30 | 0.04 0.10 3.30 | 0.17 | 0.00 |
| Br23 | 3.70 | −1.35 3.38 −0.66 | 0.54 | 0.00 |
| Br31 | 3.80 | 3.45 −0.88 1.34 | 0.03 | 0.00 |
| Br25 | 3.93 | −2.23 −2.91 1.43 | 0.06 | 0.00 |
| Br35 | 4.05 | 1.99 3.13 1.63 | 0.05 | 0.00 |
| Br29 | 4.10 | −3.77 0.83 1.40 | 0.04 | 0.00 |
| Hg59 | 4.11 | −0.56 2.63 −3.10 | 1.34 | 0.00 |
| Br27 | 4.18 | 1.53 −3.87 −0.41 | 0.13 | 0.00 |
| Br32 | 4.19 | 2.04 2.85 −2.30 | 0.40 | 0.00 |
| Br33 | 4.36 | 0.12 0.24 −4.36 | 0.57 | 0.00 |
| Br43 | 4.41 | −1.90 −2.88 −2.74 | 0.03 | 0.00 |
| Cu11 | 6.51 | 1.33 0.83 −6.32 | 0.50 | 0.00 |

VASP's levels round the last filled one were these, in eV. The second spin's were the same.

```
 spin component 1
 k-point     1 :       0.2300   -0.2300   -0.3330
  band No.  band energies     occupation
    250       0.9608      1.00000
    251       1.0138      1.00000
    252       1.0513      1.00000
    253       1.0990      1.00000
    254       1.2316      1.00000
    255       1.2866      1.00000
    256       1.7019      0.00000
    257       1.7445      0.00000
    258       2.0977      0.00000
    259       2.3107      0.00000
    260       2.7396      0.00000
    261       2.9782      0.00000
```

The mean potential at the atoms differs from the perfect cell's so that +0.093 eV is added to each, and the perfect cell's highest filled level, 1.404 eV, is taken away. The shares are from VASP's projections on the atoms.

| Band | Level (eV) | Filling | Atoms spanned | Largest shares |
|---|---|---|---|---|
| 255 | −0.02 | 1.00 | 4.7 | Cu15 42%, Cu19 14%, Cu11 10% |
| 256 | 0.39 | 0.00 | 6 | Pd56 32%, Pd55 21%, Br22 6% |

VASP's potentials at the atoms were these, in eV.

```
       1 -52.6115       2 -52.8211       3 -52.4627       4 -52.4449       5 -52.4923
       6 -52.8148       7 -52.3701       8 -52.3733       9 -52.5626      10 -51.9901
      11 -73.6309      12 -74.2674      13 -73.9571      14 -73.8666      15 -73.5378
      16 -73.7340      17 -74.4381      18 -74.4897      19 -73.5200      20 -69.2748
      21 -69.1299      22 -69.4198      23 -68.6841      24 -69.4826      25 -69.3220
      26 -69.3144      27 -68.7931      28 -69.3867      29 -69.4130      30 -69.2238
      31 -69.6000      32 -68.8072      33 -68.8260      34 -69.1136      35 -69.6464
      36 -68.5338      37 -68.7468      38 -69.4768      39 -68.9757      40 -68.8458
      41 -68.7308      42 -69.5404      43 -68.8203      44 -69.1903      45 -69.0691
      46 -69.1473      47 -68.7050      48 -68.8668      49 -69.0441      50 -69.2514
      51 -68.5422      52 -69.3882      53 -69.4581      54 -69.4054      55 -84.1397
      56 -84.1530      57 -47.3754      58 -47.4075      59 -47.0900      60 -47.1010
      61 -46.1099      62 -47.4541
```

The point-charge model gives +0.177 eV for the images. Beyond 5.95 Å the 33 far atoms' potentials differ from the model's by +0.065 V, with a scatter of 0.150 V. So E_corr = 0.177 − (−1)(0.065) = +0.243 eV.

E_defect − E_perfect = −980.9963 − (−996.5568) = 15.560 eV.

With the second sampling of k the same atoms gave this.

```
   1 F= -.98110860E+03 E0= -.98110860E+03  d E =-.394143E-33  mag=    -0.0000
```

There the difference is −981.1086 − (−996.6593) = 15.551 eV. The error bar is √(0.010² + 0.150² + 0.001²), which is rounded to 0.15 eV.

Against the pure elements, with E_F = 0, E_f = 15.560 + (0.243) + (−13.062) + (−1)(0.554) = 2.19 ± 0.15 eV. It becomes 2.19 + (−0.56) = 1.63 eV when fixed by the rival phases.

##### Its transition levels

Its lowest states cross where E_F = (2.19 − (1.10))/2 = 0.54 eV, from +1 to −1.

#### The Br interstitial, from void 3

##### Charge 0

VASP printed this energy after each step of the relaxation, in eV, and then these last iterations.

```
   1 F= -.10090697E+04 E0= -.10090697E+04  d E =-.381918E-07  mag=     1.0017
   1 F= -.10092544E+04 E0= -.10092544E+04  d E =-.100925E+04  mag=     0.9991
   2 F= -.10093146E+04 E0= -.10093146E+04  d E =-.100931E+04  mag=     0.9998
   3 F= -.10093400E+04 E0= -.10093400E+04  d E =-.100934E+04  mag=     1.0001
   4 F= -.10093543E+04 E0= -.10093543E+04  d E =-.100935E+04  mag=     0.9996
   5 F= -.10093640E+04 E0= -.10093640E+04  d E =-.100936E+04  mag=     0.9998
   6 F= -.10093687E+04 E0= -.10093687E+04  d E =-.100937E+04  mag=     1.0003
   7 F= -.10093739E+04 E0= -.10093739E+04  d E =-.100937E+04  mag=     1.0000
   8 F= -.10093770E+04 E0= -.10093770E+04  d E =-.100938E+04  mag=     0.9995
   9 F= -.10093803E+04 E0= -.10093803E+04  d E =-.100938E+04  mag=     0.9999
  10 F= -.10093820E+04 E0= -.10093820E+04  d E =-.100938E+04  mag=     1.0000
  11 F= -.10093847E+04 E0= -.10093847E+04  d E =-.100938E+04  mag=     1.0002
  12 F= -.10093799E+04 E0= -.10093799E+04  d E =-.100938E+04  mag=     1.0000
  13 F= -.10093872E+04 E0= -.10093872E+04  d E =-.100939E+04  mag=     1.0000
  14 F= -.10093819E+04 E0= -.10093819E+04  d E =-.100938E+04  mag=     1.0001
  15 F= -.10093888E+04 E0= -.10093888E+04  d E =-.100939E+04  mag=     1.0000
  16 F= -.10093868E+04 E0= -.10093868E+04  d E =-.100939E+04  mag=     1.0000
  17 F= -.10093896E+04 E0= -.10093896E+04  d E =-.100939E+04  mag=     1.0000
   1 F= -.10093893E+04 E0= -.10093893E+04  d E =-.131741E-05  mag=     1.0000

       N       E                     dE             d eps       ncg     rms          rms(c)
...
DAV:   6    -0.100938938524E+04   -0.53230E-03   -0.55333E-02  1592   0.235E+00    0.390E-01
DAV:   7    -0.100938954060E+04   -0.15537E-03   -0.16172E-02  1608   0.127E+00    0.243E-01
DAV:   8    -0.100938945035E+04    0.90255E-04   -0.40324E-03  1288   0.620E-01    0.149E-01
DAV:   9    -0.100938947308E+04   -0.22734E-04   -0.30360E-03  1152   0.531E-01    0.139E-01
DAV:  10    -0.100938933597E+04    0.13712E-03   -0.85860E-04   800   0.297E-01    0.475E-02
DAV:  11    -0.100938934228E+04   -0.63135E-05   -0.33549E-04   696   0.148E-01
   1 F= -.10093893E+04 E0= -.10093893E+04  d E =-.131741E-05  mag=     1.0000

  free  energy   TOTEN  =     -1009.38934228 eV
  energy  without entropy=    -1009.38934096  energy(sigma->0) =    -1009.38934162
```

It started from PET-MAD's structure, slightly shaken. In 19 steps F fell by 0.32 eV, E0 ended at −1009.3893 eV, and the largest force ended at 0.041 eV/Å. The cell's moment is 1.00 μB. The relaxation and the second sampling of k took 44 min of wall time on 16 CPU cores.

Its atoms are Na 1 to 9, Ca 10, Cu 11 to 19, Br 20 to 56, Pd 57 to 58 and Hg 59 to 64. These are the relaxed atoms nearest to the defect, and any others that moved far or hold much spin, with the moments that VASP found in their spheres.

| Atom | From the defect (Å) | Offset x, y, z (Å) | Moved (Å) | Moment (μB) |
|---|---|---|---|---|
| Br56 (the defect's) | 0.00 | 0.00 0.00 0.00 |  | 0.07 |
| Cu15 | 2.38 | −1.75 −0.39 −1.57 | 0.51 | 0.29 |
| Ca10 | 2.96 | 2.22 −0.83 −1.77 | 0.19 | 0.00 |
| Br52 | 3.20 | 2.86 1.45 0.10 | 0.84 | 0.01 |
| Br35 | 3.27 | −0.31 −2.31 −2.29 | 0.99 | 0.05 |
| Br22 | 3.29 | −0.04 −2.24 2.42 | 0.15 | 0.00 |
| Br39 | 3.34 | −1.75 2.33 −1.63 | 0.31 | 0.03 |
| Na4 | 3.39 | 2.49 −0.72 2.18 | 0.10 | 0.00 |
| Br26 | 3.53 | −1.44 1.86 2.64 | 0.25 | 0.00 |
| Br33 | 3.58 | −3.51 −0.72 0.20 | 0.16 | 0.01 |
| Na7 | 3.72 | 1.17 2.96 −1.92 | 0.13 | 0.00 |
| Na5 | 4.03 | 1.23 3.07 2.30 | 0.02 | 0.00 |
| Br49 | 4.15 | 1.22 0.87 −3.87 | 0.08 | 0.00 |
| Br48 | 4.26 | 3.30 −2.69 0.14 | 0.16 | 0.00 |
| Cu17 | 5.15 | −1.08 −4.63 −1.99 | 0.64 | 0.08 |
| Br23 | 5.86 | 5.33 −0.09 2.42 | 0.34 | 0.00 |
| Hg59 | 6.07 | 0.40 −3.61 −4.86 | 0.40 | 0.00 |

VASP's levels round the last filled one were these, in eV.

```
 spin component 1
 k-point     1 :       0.2300   -0.2300   -0.3330
  band No.  band energies     occupation
    257       1.0655      1.00000
    258       1.1125      1.00000
    259       1.1431      1.00000
    260       1.1852      1.00000
    261       1.2728      1.00000
    262       1.3215      1.00000
    263       2.0612      0.00000
    264       2.1531      0.00000
    265       2.4634      0.00000
    266       2.8364      0.00000
    267       3.0420      0.00000
    268       3.2962      0.00000
 spin component 2
 k-point     1 :       0.2300   -0.2300   -0.3330
  band No.  band energies     occupation
    256       1.1125      1.00000
    257       1.1680      1.00000
    258       1.2102      1.00000
    259       1.2371      1.00000
    260       1.3152      1.00000
    261       1.3739      0.99999
    262       1.4942      0.00001
    263       2.0655      0.00000
    264       2.1581      0.00000
    265       2.4724      0.00000
    266       2.8457      0.00000
    267       3.0470      0.00000
```

The mean potential at the atoms differs from the perfect cell's so that −0.094 eV is added to each, and the perfect cell's highest filled level, 1.404 eV, is taken away. The shares are from VASP's projections on the atoms.

| Spin | Band | Level (eV) | Filling | Atoms spanned | Largest shares |
|---|---|---|---|---|---|
| up | 262 | −0.18 | 1.00 | 6.4 | Cu16 34%, Cu13 12%, Pd58 10% |
| up | 263 | 0.56 | 0.00 | 3.5 | Pd57 50%, Br55 10%, Br21 9% |
| down | 261 | −0.12 | 1.00 | 7.8 | Cu16 30%, Cu13 11%, Pd58 9% |
| down | 262 | 0.00 | 0.00 | 7.5 | Cu15 32%, Cu14 9%, Cu17 8% |

The orbital that holds the hole, or part of it, spans 7.5 atoms and lies near the valence band's edge, so the hole has gone to the band. From this start the defect doesn't localise that carrier, so this isn't counted as a charge state of its own. The carrier is taken as free, which leaves out any weaker binding.

Another start, started as an atom caged in void 3, ended at nearly the same energy, in 52 min of wall time on 16 CPU cores.

```
1 F= -.10093794E+04 E0= -.10093794E+04  d E =-.273034E-07  mag=     1.0000
```

##### Charge 0, another start, started as an atom caged in void 2

VASP printed this energy after each step of the relaxation, in eV, and then these last iterations.

```
   1 F= -.10068830E+04 E0= -.10068826E+04  d E =-.807179E-03  mag=     0.9995
   1 F= -.10080233E+04 E0= -.10080213E+04  d E =-.100802E+04  mag=     0.9987
   2 F= -.10084273E+04 E0= -.10084255E+04  d E =-.100843E+04  mag=     0.9980
   3 F= -.10085785E+04 E0= -.10085769E+04  d E =-.100858E+04  mag=     1.0005
   4 F= -.10087231E+04 E0= -.10087212E+04  d E =-.100872E+04  mag=     0.9998
   5 F= -.10087784E+04 E0= -.10087768E+04  d E =-.100878E+04  mag=     1.0007
   6 F= -.10089033E+04 E0= -.10089015E+04  d E =-.100890E+04  mag=     0.9996
   7 F= -.10088901E+04 E0= -.10088885E+04  d E =-.100889E+04  mag=     0.9996
   8 F= -.10089777E+04 E0= -.10089769E+04  d E =-.100898E+04  mag=     1.0002
   9 F= -.10089998E+04 E0= -.10089994E+04  d E =-.100900E+04  mag=     1.0010
  10 F= -.10086322E+04 E0= -.10086322E+04  d E =-.100863E+04  mag=     1.0005
  11 F= -.10090135E+04 E0= -.10090133E+04  d E =-.100901E+04  mag=     1.0000
  12 F= -.10090326E+04 E0= -.10090326E+04  d E =-.100903E+04  mag=     1.0000
  13 F= -.10090444E+04 E0= -.10090444E+04  d E =-.100904E+04  mag=     0.9999
  14 F= -.10090493E+04 E0= -.10090493E+04  d E =-.100905E+04  mag=     0.9999
  15 F= -.10090551E+04 E0= -.10090551E+04  d E =-.100906E+04  mag=     1.0000
  16 F= -.10090577E+04 E0= -.10090577E+04  d E =-.100906E+04  mag=     1.0001
  17 F= -.10090606E+04 E0= -.10090606E+04  d E =-.100906E+04  mag=     0.9999
  18 F= -.10090586E+04 E0= -.10090585E+04  d E =-.100906E+04  mag=     1.0001
  19 F= -.10090635E+04 E0= -.10090635E+04  d E =-.100906E+04  mag=     1.0001
  20 F= -.10090654E+04 E0= -.10090654E+04  d E =-.100907E+04  mag=     1.0000
  21 F= -.10090684E+04 E0= -.10090684E+04  d E =-.100907E+04  mag=     1.0000
  22 F= -.10090690E+04 E0= -.10090690E+04  d E =-.100907E+04  mag=     1.0000
  23 F= -.10090742E+04 E0= -.10090742E+04  d E =-.100907E+04  mag=     1.0000
  24 F= -.10090779E+04 E0= -.10090779E+04  d E =-.100908E+04  mag=     1.0001
  25 F= -.10090748E+04 E0= -.10090748E+04  d E =-.100907E+04  mag=     0.9999
  26 F= -.10090843E+04 E0= -.10090843E+04  d E =-.100908E+04  mag=     1.0001
  27 F= -.10090879E+04 E0= -.10090879E+04  d E =-.100909E+04  mag=     1.0000
  28 F= -.10090910E+04 E0= -.10090910E+04  d E =-.100909E+04  mag=     1.0000
  29 F= -.10090913E+04 E0= -.10090913E+04  d E =-.100909E+04  mag=     1.0000
  30 F= -.10090955E+04 E0= -.10090955E+04  d E =-.100910E+04  mag=     1.0000
  31 F= -.10090937E+04 E0= -.10090937E+04  d E =-.100909E+04  mag=     1.0000
  32 F= -.10090974E+04 E0= -.10090974E+04  d E =-.100910E+04  mag=     1.0000
  33 F= -.10090901E+04 E0= -.10090901E+04  d E =-.100909E+04  mag=     1.0000
  34 F= -.10090985E+04 E0= -.10090985E+04  d E =-.100910E+04  mag=     1.0000
  35 F= -.10090737E+04 E0= -.10090736E+04  d E =-.100907E+04  mag=     1.0001
  36 F= -.10090784E+04 E0= -.10090784E+04  d E =-.100908E+04  mag=     1.0000
  37 F= -.10090681E+04 E0= -.10090681E+04  d E =-.100907E+04  mag=     1.0000
   1 F= -.10090680E+04 E0= -.10090680E+04  d E =-.884134E-05  mag=     1.0000
   1 F= -.10090985E+04 E0= -.10090985E+04  d E =-.154512E-04  mag=     1.0000

       N       E                     dE             d eps       ncg     rms          rms(c)
...
DAV:  10    -0.100910235709E+04   -0.25681E-01   -0.15973E-01  1608   0.365E+00    0.103E+00
DAV:  11    -0.100909760011E+04    0.47570E-02   -0.57963E-02  1568   0.236E+00    0.331E-01
DAV:  12    -0.100909840954E+04   -0.80943E-03   -0.95587E-03  1376   0.677E-01    0.223E-01
DAV:  13    -0.100909852796E+04   -0.11843E-03   -0.44585E-03  1304   0.634E-01    0.161E-01
DAV:  14    -0.100909847501E+04    0.52954E-04   -0.22468E-03  1368   0.447E-01    0.748E-02
DAV:  15    -0.100909846664E+04    0.83750E-05   -0.50682E-04   776   0.208E-01
   1 F= -.10090985E+04 E0= -.10090985E+04  d E =-.154512E-04  mag=     1.0000

  free  energy   TOTEN  =     -1009.09846664 eV
  energy  without entropy=    -1009.09845118  energy(sigma->0) =    -1009.09845891
```

It started from the perfect crystal's positions, slightly shaken. In 40 steps F fell by 2.22 eV, E0 ended at −1009.0985 eV, and the largest force ended at 0.047 eV/Å. The cell's moment is 1.00 μB. The relaxation and the second sampling of k took 76 min of wall time on 16 CPU cores.

Its atoms are Na 1 to 9, Ca 10, Cu 11 to 19, Br 20 to 56, Pd 57 to 58 and Hg 59 to 64. These are the relaxed atoms nearest to the defect, and any others that moved far or hold much spin, with the moments that VASP found in their spheres.

| Atom | From the defect (Å) | Offset x, y, z (Å) | Moved (Å) | Moment (μB) |
|---|---|---|---|---|
| Br56 (the defect's) | 0.00 | 0.00 0.00 0.00 |  | 0.03 |
| Cu12 | 2.43 | 1.98 −1.40 −0.04 | 0.62 | 0.15 |
| Hg64 | 2.81 | 0.15 0.34 2.79 | 0.77 | 0.00 |
| Br23 | 3.20 | −0.65 1.91 −2.49 | 0.38 | 0.00 |
| Br36 | 3.26 | 3.08 1.07 −0.08 | 0.23 | 0.01 |
| Br54 | 3.29 | 1.02 −2.29 2.14 | 0.60 | 0.01 |
| Br29 | 3.34 | −3.10 −1.17 −0.35 | 0.20 | 0.00 |
| Br46 | 3.37 | −0.93 2.64 1.88 | 0.73 | 0.00 |
| Br31 | 3.49 | 0.95 −2.72 −1.96 | 0.82 | 0.01 |
| Na1 | 3.94 | −3.31 1.09 1.84 | 0.17 | 0.00 |
| Na6 | 4.00 | −1.85 −2.98 1.92 | 0.06 | 0.00 |
| Na8 | 4.19 | 2.01 2.96 −2.19 | 0.15 | 0.00 |
| Na4 | 4.26 | −3.40 0.89 −2.41 | 0.09 | 0.00 |
| Na2 | 4.28 | −1.93 −2.97 −2.40 | 0.04 | 0.00 |
| Br20 | 4.44 | −2.21 −0.77 3.77 | 0.33 | 0.01 |
| Hg63 | 4.78 | 1.94 −1.62 −4.06 | 0.36 | 0.00 |
| Hg61 | 5.38 | −0.25 2.10 −4.94 | 0.40 | 0.00 |
| Cu19 | 5.71 | 1.68 −4.36 3.28 | 0.52 | 0.01 |
| Hg59 | 6.12 | −1.71 4.61 3.64 | 0.66 | 0.00 |
| Br38 | 7.60 | −0.61 1.75 −7.37 | 0.30 | 0.00 |
| Cu14 | 7.68 | 0.50 0.35 7.65 | 0.25 | 0.12 |

VASP's levels round the last filled one were these, in eV.

```
 spin component 1
 k-point     1 :       0.2300   -0.2300   -0.3330
  band No.  band energies     occupation
    257       0.9953      1.00000
    258       1.0442      1.00000
    259       1.0933      1.00000
    260       1.1315      1.00000
    261       1.1632      1.00000
    262       1.2332      1.00000
    263       2.0803      0.00000
    264       2.2218      0.00000
    265       2.3144      0.00000
    266       2.8487      0.00000
    267       3.0400      0.00000
    268       3.2956      0.00000
 spin component 2
 k-point     1 :       0.2300   -0.2300   -0.3330
  band No.  band energies     occupation
    256       1.0401      1.00000
    257       1.1268      1.00000
    258       1.1668      1.00000
    259       1.2411      1.00000
    260       1.3088      1.00000
    261       1.3660      0.99986
    262       1.4687      0.00014
    263       2.0965      0.00000
    264       2.2498      0.00000
    265       2.3259      0.00000
    266       2.8538      0.00000
    267       3.0459      0.00000
```

The mean potential at the atoms differs from the perfect cell's so that −0.081 eV is added to each, and the perfect cell's highest filled level, 1.404 eV, is taken away. The shares are from VASP's projections on the atoms.

| Spin | Band | Level (eV) | Filling | Atoms spanned | Largest shares |
|---|---|---|---|---|---|
| up | 262 | −0.25 | 1.00 | 12.2 | Cu16 18%, Cu13 12%, Pd58 9% |
| up | 263 | 0.59 | 0.00 | 6.6 | Pd58 30%, Pd57 20%, Br32 6% |
| down | 261 | −0.12 | 1.00 | 8.3 | Cu12 28%, Cu14 13%, Cu18 8% |
| down | 262 | −0.02 | 0.00 | 14.1 | Cu12 13%, Cu14 12%, Cu11 9% |

The orbital that holds the hole, or part of it, spans 14.1 atoms and lies near the valence band's edge, so the hole has gone to the band. From this start the defect doesn't localise that carrier, so this isn't counted as a charge state of its own. The carrier is taken as free, which leaves out any weaker binding.

##### Charge 0, another start, started as an atom caged in void 1

VASP printed this energy after each step of the relaxation, in eV, and then these last iterations.

```
   1 F= -.10069856E+04 E0= -.10069851E+04  d E =-.954733E-03  mag=     1.0003
   1 F= -.10080644E+04 E0= -.10080634E+04  d E =-.100806E+04  mag=     1.0007
   2 F= -.10083658E+04 E0= -.10083647E+04  d E =-.100837E+04  mag=     0.9805
   3 F= -.10084775E+04 E0= -.10084758E+04  d E =-.100848E+04  mag=     1.0016
   4 F= -.10085248E+04 E0= -.10085228E+04  d E =-.100852E+04  mag=     1.0236
   5 F= -.10085517E+04 E0= -.10085505E+04  d E =-.100855E+04  mag=     1.0010
   6 F= -.10086210E+04 E0= -.10086199E+04  d E =-.100862E+04  mag=     1.0015
   7 F= -.10086093E+04 E0= -.10086089E+04  d E =-.100861E+04  mag=     0.9999
   8 F= -.10086754E+04 E0= -.10086748E+04  d E =-.100868E+04  mag=     0.9994
   9 F= -.10087133E+04 E0= -.10087126E+04  d E =-.100871E+04  mag=     1.0010
  10 F= -.10087217E+04 E0= -.10087209E+04  d E =-.100872E+04  mag=     1.0002
  11 F= -.10087394E+04 E0= -.10087386E+04  d E =-.100874E+04  mag=     1.0001
  12 F= -.10087557E+04 E0= -.10087550E+04  d E =-.100876E+04  mag=     1.0003
  13 F= -.10087684E+04 E0= -.10087678E+04  d E =-.100877E+04  mag=     0.9996
  14 F= -.10087664E+04 E0= -.10087660E+04  d E =-.100877E+04  mag=     1.0003
  15 F= -.10087937E+04 E0= -.10087932E+04  d E =-.100879E+04  mag=     1.0006
  16 F= -.10088015E+04 E0= -.10088011E+04  d E =-.100880E+04  mag=     1.0002
  17 F= -.10088100E+04 E0= -.10088096E+04  d E =-.100881E+04  mag=     1.0003
  18 F= -.10088104E+04 E0= -.10088102E+04  d E =-.100881E+04  mag=     0.9997
  19 F= -.10088238E+04 E0= -.10088236E+04  d E =-.100882E+04  mag=     0.9997
  20 F= -.10088322E+04 E0= -.10088320E+04  d E =-.100883E+04  mag=     0.9999
  21 F= -.10088358E+04 E0= -.10088357E+04  d E =-.100884E+04  mag=     1.0000
  22 F= -.10088399E+04 E0= -.10088398E+04  d E =-.100884E+04  mag=     1.0001
  23 F= -.10088403E+04 E0= -.10088402E+04  d E =-.100884E+04  mag=     0.9998
  24 F= -.10088479E+04 E0= -.10088478E+04  d E =-.100885E+04  mag=     1.0001
  25 F= -.10088529E+04 E0= -.10088528E+04  d E =-.100885E+04  mag=     0.9999
  26 F= -.10088551E+04 E0= -.10088550E+04  d E =-.100886E+04  mag=     1.0001
  27 F= -.10088310E+04 E0= -.10088308E+04  d E =-.100883E+04  mag=     1.0000
  28 F= -.10087519E+04 E0= -.10087512E+04  d E =-.100875E+04  mag=     1.0001
  29 F= -.10088165E+04 E0= -.10088162E+04  d E =-.100882E+04  mag=     0.9998
  30 F= -.10088411E+04 E0= -.10088406E+04  d E =-.100884E+04  mag=     1.0000
  31 F= -.10088648E+04 E0= -.10088643E+04  d E =-.100886E+04  mag=     0.9999
  32 F= -.10088760E+04 E0= -.10088756E+04  d E =-.100888E+04  mag=     1.0000
  33 F= -.10088910E+04 E0= -.10088905E+04  d E =-.100889E+04  mag=     1.0000
  34 F= -.10089025E+04 E0= -.10089018E+04  d E =-.100890E+04  mag=     1.0000
  35 F= -.10089186E+04 E0= -.10089168E+04  d E =-.100892E+04  mag=     1.0000
  36 F= -.10089373E+04 E0= -.10089348E+04  d E =-.100894E+04  mag=     1.0000
  37 F= -.10089496E+04 E0= -.10089463E+04  d E =-.100895E+04  mag=     1.0000
  38 F= -.10089535E+04 E0= -.10089507E+04  d E =-.100895E+04  mag=     1.0001
  39 F= -.10089494E+04 E0= -.10089454E+04  d E =-.100895E+04  mag=     1.0000
  40 F= -.10089629E+04 E0= -.10089595E+04  d E =-.100896E+04  mag=     1.0000
  41 F= -.10089635E+04 E0= -.10089600E+04  d E =-.100896E+04  mag=     1.0000
  42 F= -.10089676E+04 E0= -.10089638E+04  d E =-.100897E+04  mag=     1.0000
  43 F= -.10089695E+04 E0= -.10089656E+04  d E =-.100897E+04  mag=     1.0000
  44 F= -.10089712E+04 E0= -.10089669E+04  d E =-.100897E+04  mag=     1.0000
  45 F= -.10089736E+04 E0= -.10089693E+04  d E =-.100897E+04  mag=     1.0000
   1 F= -.10089752E+04 E0= -.10089710E+04  d E =-.835603E-02  mag=     1.0000

       N       E                     dE             d eps       ncg     rms          rms(c)
...
DAV:   9    -0.100896914029E+04   -0.56580E-02   -0.42338E-02  1480   0.127E+00    0.656E-01
DAV:  10    -0.100897487749E+04   -0.57372E-02   -0.88943E-03  1552   0.762E-01    0.338E-01
DAV:  11    -0.100897512076E+04   -0.24328E-03   -0.63009E-03  1368   0.610E-01    0.421E-01
DAV:  12    -0.100897488832E+04    0.23244E-03   -0.29251E-03  1232   0.374E-01    0.115E-01
DAV:  13    -0.100897515525E+04   -0.26693E-03   -0.50825E-04   744   0.158E-01    0.133E-01
DAV:  14    -0.100897517319E+04   -0.17942E-04   -0.11976E-03   736   0.241E-01
   1 F= -.10089752E+04 E0= -.10089710E+04  d E =-.835603E-02  mag=     1.0000

  free  energy   TOTEN  =     -1008.97517319 eV
  energy  without entropy=    -1008.96681716  energy(sigma->0) =    -1008.97099518
```

It started from the perfect crystal's positions, slightly shaken. In 47 steps F fell by 1.99 eV, E0 ended at −1008.9710 eV, and the largest force ended at 0.033 eV/Å. The cell's moment is 1.00 μB. The relaxation and the second sampling of k took 109 min of wall time on 16 CPU cores.

Its atoms are Na 1 to 9, Ca 10, Cu 11 to 19, Br 20 to 56, Pd 57 to 58 and Hg 59 to 64. These are the relaxed atoms nearest to the defect, and any others that moved far or hold much spin, with the moments that VASP found in their spheres.

| Atom | From the defect (Å) | Offset x, y, z (Å) | Moved (Å) | Moment (μB) |
|---|---|---|---|---|
| Br56 (the defect's) | 0.00 | 0.00 0.00 0.00 |  | 0.00 |
| Na4 | 2.84 | −1.44 −2.19 −1.11 | 0.44 | 0.00 |
| Na8 | 2.87 | 2.68 −0.59 −0.84 | 1.19 | 0.00 |
| Na5 | 2.93 | −2.44 1.26 −1.01 | 0.36 | 0.00 |
| Br21 | 3.29 | −3.02 −0.80 1.02 | 0.55 | 0.00 |
| Br46 | 3.36 | 0.95 −1.71 2.73 | 0.24 | 0.00 |
| Br27 | 3.41 | −0.15 3.02 −1.58 | 0.93 | 0.00 |
| Br23 | 3.63 | 1.18 −2.65 −2.20 | 1.54 | 0.00 |
| Br40 | 3.65 | 3.18 1.38 1.17 | 0.19 | 0.00 |
| Br50 | 3.78 | −0.55 2.46 2.81 | 0.34 | 0.01 |
| Br52 | 3.98 | −1.97 −0.50 −3.42 | 0.13 | 0.00 |
| Hg59 | 4.30 | 0.37 0.44 4.26 | 0.28 | 0.00 |
| Hg62 | 4.32 | 0.31 2.00 −3.81 | 0.42 | 0.00 |
| Na1 | 4.38 | −1.89 −2.64 2.94 | 0.30 | 0.00 |
| Br36 | 4.98 | 4.25 −2.39 0.99 | 0.42 | 0.00 |
| Hg61 | 5.49 | 2.55 −2.11 −4.38 | 1.38 | 0.00 |
| Pd57 | 5.62 | −5.30 −1.65 0.91 | 0.46 | 0.05 |
| Br22 | 5.73 | −4.15 −3.75 −1.23 | 0.32 | 0.02 |
| Br26 | 5.79 | −5.71 −0.08 −0.98 | 0.41 | 0.00 |
| Br48 | 6.07 | −1.38 −4.83 −3.39 | 0.94 | 0.01 |
| Cu19 | 6.28 | −0.95 4.08 4.68 | 0.58 | 0.18 |
| Br33 | 6.37 | 4.81 −2.68 −3.20 | 0.48 | 0.01 |
| Br55 | 6.41 | −4.77 −3.28 2.75 | 0.40 | 0.02 |
| Hg63 | 6.41 | −0.32 5.82 −2.68 | 0.73 | 0.00 |
| Cu16 | 7.13 | −3.48 −5.78 −2.30 | 1.04 | 0.11 |

VASP's levels round the last filled one were these, in eV.

```
 spin component 1
 k-point     1 :       0.2300   -0.2300   -0.3330
  band No.  band energies     occupation
    257       0.9126      1.00000
    258       0.9707      1.00000
    259       0.9936      1.00000
    260       1.0500      1.00000
    261       1.1430      1.00000
    262       1.1775      1.00000
    263       2.0250      0.00000
    264       2.2527      0.00000
    265       2.4970      0.00000
    266       2.7595      0.00000
    267       2.8462      0.00000
    268       3.1939      0.00000
 spin component 2
 k-point     1 :       0.2300   -0.2300   -0.3330
  band No.  band energies     occupation
    256       0.9533      1.00000
    257       1.0218      1.00000
    258       1.0755      1.00000
    259       1.1303      1.00000
    260       1.2382      1.00000
    261       1.3977      0.78086
    262       1.4197      0.21914
    263       2.0434      0.00000
    264       2.2830      0.00000
    265       2.5077      0.00000
    266       2.7649      0.00000
    267       2.8519      0.00000
```

The mean potential at the atoms differs from the perfect cell's so that −0.070 eV is added to each, and the perfect cell's highest filled level, 1.404 eV, is taken away. The shares are from VASP's projections on the atoms.

| Spin | Band | Level (eV) | Filling | Atoms spanned | Largest shares |
|---|---|---|---|---|---|
| up | 262 | −0.30 | 1.00 | 13.2 | Cu13 15%, Cu16 11%, Cu11 10% |
| up | 263 | 0.55 | 0.00 | 3.5 | Pd58 50%, Br32 10%, Br51 9% |
| down | 261 | −0.08 | 0.78 | 8.3 | Cu16 29%, Cu19 11%, Cu13 9% |
| down | 262 | −0.05 | 0.22 | 11.3 | Cu19 21%, Cu15 11%, Cu13 9% |

The orbital that holds the hole, or part of it, spans 8.3 atoms and lies near the valence band's edge, so the hole has gone to the band. From this start the defect doesn't localise that carrier, so this isn't counted as a charge state of its own. The carrier is taken as free, which leaves out any weaker binding.

##### Charge 0, another start, started as an atom caged in void 4

VASP printed this energy after each step of the relaxation, in eV, and then these last iterations.

```
   1 F= -.10069020E+04 E0= -.10069020E+04  d E =-.707777E-11  mag=     0.9994
   1 F= -.10081216E+04 E0= -.10081216E+04  d E =-.100812E+04  mag=     0.9996
   2 F= -.10083483E+04 E0= -.10083479E+04  d E =-.100835E+04  mag=     1.0004
   3 F= -.10084134E+04 E0= -.10084129E+04  d E =-.100841E+04  mag=     0.9994
   4 F= -.10084531E+04 E0= -.10084528E+04  d E =-.100845E+04  mag=     1.0006
   5 F= -.10084870E+04 E0= -.10084867E+04  d E =-.100849E+04  mag=     0.9997
   6 F= -.10085508E+04 E0= -.10085504E+04  d E =-.100855E+04  mag=     1.0002
   7 F= -.10086007E+04 E0= -.10086005E+04  d E =-.100860E+04  mag=     0.9993
   8 F= -.10086290E+04 E0= -.10086290E+04  d E =-.100863E+04  mag=     0.9994
   9 F= -.10086494E+04 E0= -.10086493E+04  d E =-.100865E+04  mag=     0.9994
  10 F= -.10086667E+04 E0= -.10086667E+04  d E =-.100867E+04  mag=     1.0001
  11 F= -.10086773E+04 E0= -.10086772E+04  d E =-.100868E+04  mag=     1.0007
  12 F= -.10086827E+04 E0= -.10086826E+04  d E =-.100868E+04  mag=     1.0010
  13 F= -.10086895E+04 E0= -.10086894E+04  d E =-.100869E+04  mag=     0.9995
  14 F= -.10087064E+04 E0= -.10087064E+04  d E =-.100871E+04  mag=     1.0001
  15 F= -.10087183E+04 E0= -.10087183E+04  d E =-.100872E+04  mag=     0.9998
  16 F= -.10087415E+04 E0= -.10087415E+04  d E =-.100874E+04  mag=     1.0005
  17 F= -.10087629E+04 E0= -.10087629E+04  d E =-.100876E+04  mag=     1.0002
  18 F= -.10087766E+04 E0= -.10087766E+04  d E =-.100878E+04  mag=     0.9998
  19 F= -.10087838E+04 E0= -.10087837E+04  d E =-.100878E+04  mag=     0.9999
  20 F= -.10087929E+04 E0= -.10087929E+04  d E =-.100879E+04  mag=     1.0001
  21 F= -.10088005E+04 E0= -.10088005E+04  d E =-.100880E+04  mag=     0.9999
  22 F= -.10088098E+04 E0= -.10088098E+04  d E =-.100881E+04  mag=     1.0000
  23 F= -.10088136E+04 E0= -.10088136E+04  d E =-.100881E+04  mag=     1.0000
  24 F= -.10088168E+04 E0= -.10088168E+04  d E =-.100882E+04  mag=     1.0000
  25 F= -.10088216E+04 E0= -.10088216E+04  d E =-.100882E+04  mag=     1.0000
  26 F= -.10088070E+04 E0= -.10088070E+04  d E =-.100881E+04  mag=     1.0000
  27 F= -.10085776E+04 E0= -.10085776E+04  d E =-.100858E+04  mag=     1.0000
  28 F= -.10088110E+04 E0= -.10088110E+04  d E =-.100881E+04  mag=     1.0000
  29 F= -.10088258E+04 E0= -.10088258E+04  d E =-.100883E+04  mag=     1.0000
  30 F= -.10088336E+04 E0= -.10088336E+04  d E =-.100883E+04  mag=     1.0000
  31 F= -.10088359E+04 E0= -.10088358E+04  d E =-.100884E+04  mag=     1.0000
   1 F= -.10088373E+04 E0= -.10088373E+04  d E =-.309404E-04  mag=     1.0000

       N       E                     dE             d eps       ncg     rms          rms(c)
...
DAV:   7    -0.100883819761E+04    0.22886E-02   -0.48630E-02  1480   0.238E+00    0.105E+00
DAV:   8    -0.100883727372E+04    0.92389E-03   -0.53264E-02  1520   0.148E+00    0.704E-01
DAV:   9    -0.100883710141E+04    0.17231E-03   -0.21311E-02  1512   0.115E+00    0.294E-01
DAV:  10    -0.100883732081E+04   -0.21940E-03   -0.70202E-03  1360   0.675E-01    0.188E-01
DAV:  11    -0.100883729020E+04    0.30612E-04   -0.16649E-03   904   0.349E-01    0.110E-01
DAV:  12    -0.100883729674E+04   -0.65470E-05   -0.94899E-04   832   0.269E-01
   1 F= -.10088373E+04 E0= -.10088373E+04  d E =-.309404E-04  mag=     1.0000

  free  energy   TOTEN  =     -1008.83729674 eV
  energy  without entropy=    -1008.83726580  energy(sigma->0) =    -1008.83728127
```

It started from the perfect crystal's positions, slightly shaken. In 33 steps F fell by 1.94 eV, E0 ended at −1008.8373 eV, and the largest force ended at 0.052 eV/Å. The cell's moment is 1.00 μB. The relaxation and the second sampling of k took 110 min of wall time on 16 CPU cores.

Its atoms are Na 1 to 9, Ca 10, Cu 11 to 19, Br 20 to 56, Pd 57 to 58 and Hg 59 to 64. These are the relaxed atoms nearest to the defect, and any others that moved far or hold much spin, with the moments that VASP found in their spheres.

| Atom | From the defect (Å) | Offset x, y, z (Å) | Moved (Å) | Moment (μB) |
|---|---|---|---|---|
| Br56 (the defect's) | 0.00 | 0.00 0.00 0.00 |  | 0.02 |
| Br55 | 2.86 | −0.89 1.50 −2.26 | 0.42 | 0.02 |
| Na7 | 2.96 | −2.31 0.25 1.82 | 0.64 | 0.00 |
| Na1 | 3.05 | 1.86 1.84 −1.55 | 0.42 | 0.00 |
| Br38 | 3.35 | 1.00 −2.73 1.66 | 0.20 | 0.00 |
| Br42 | 3.40 | −0.38 2.14 2.62 | 1.39 | 0.00 |
| Br51 | 3.51 | 0.84 −2.49 −2.33 | 0.32 | 0.00 |
| Br20 | 3.52 | 3.51 0.22 0.29 | 0.42 | 0.01 |
| Br49 | 3.57 | −2.90 −2.07 0.24 | 0.19 | 0.01 |
| Pd58 | 4.17 | 0.23 −0.85 −4.08 | 0.11 | 0.03 |
| Br24 | 4.30 | 1.44 4.04 0.38 | 0.16 | 0.00 |
| Br53 | 4.38 | −3.79 2.19 0.13 | 0.14 | 0.01 |
| Cu13 | 4.45 | −2.59 3.16 −1.76 | 0.33 | 0.10 |
| Na6 | 4.48 | 3.64 −1.79 −1.90 | 0.17 | 0.00 |
| Hg62 | 5.05 | 0.04 1.30 4.88 | 0.72 | 0.00 |
| Cu18 | 5.11 | 4.31 0.66 2.67 | 0.45 | 0.05 |
| Pd57 | 5.27 | −1.34 3.01 −4.11 | 0.36 | 0.07 |
| Cu12 | 5.60 | −3.91 −0.24 −4.00 | 0.31 | 0.01 |
| Br28 | 5.70 | 4.54 −3.43 0.34 | 0.38 | 0.02 |
| Cu19 | 5.85 | −5.09 −2.88 −0.17 | 0.61 | 0.13 |
| Br36 | 5.86 | −3.72 2.16 −3.97 | 0.33 | 0.00 |
| Br46 | 5.94 | 4.57 3.09 −2.19 | 0.34 | 0.00 |
| Hg64 | 5.94 | 5.78 1.26 −0.58 | 0.46 | 0.00 |
| Br41 | 6.20 | 2.02 3.89 4.38 | 0.35 | 0.01 |
| Cu14 | 7.30 | −5.76 0.97 4.37 | 0.38 | 0.12 |

These pairs are much closer than any of their kind in the perfect crystal: Br–Br at 2.86 Å.

VASP's levels round the last filled one were these, in eV.

```
 spin component 1
 k-point     1 :       0.2300   -0.2300   -0.3330
  band No.  band energies     occupation
    257       1.0041      1.00000
    258       1.0881      1.00000
    259       1.1118      1.00000
    260       1.1348      1.00000
    261       1.2130      1.00000
    262       1.3205      1.00000
    263       1.9371      0.00000
    264       2.4560      0.00000
    265       2.5328      0.00000
    266       2.9033      0.00000
    267       3.0211      0.00000
    268       3.1923      0.00000
 spin component 2
 k-point     1 :       0.2300   -0.2300   -0.3330
  band No.  band energies     occupation
    256       1.0533      1.00000
    257       1.0858      1.00000
    258       1.1667      1.00000
    259       1.1996      1.00000
    260       1.3182      1.00000
    261       1.4445      0.99970
    262       1.5416      0.00030
    263       1.9549      0.00000
    264       2.4893      0.00000
    265       2.5455      0.00000
    266       2.9080      0.00000
    267       3.0266      0.00000
```

The mean potential at the atoms differs from the perfect cell's so that −0.074 eV is added to each, and the perfect cell's highest filled level, 1.404 eV, is taken away. The shares are from VASP's projections on the atoms.

| Spin | Band | Level (eV) | Filling | Atoms spanned | Largest shares |
|---|---|---|---|---|---|
| up | 262 | −0.16 | 1.00 | 11.7 | Pd57 16%, Cu13 15%, Cu16 13% |
| up | 263 | 0.46 | 0.00 | 3.4 | Pd58 51%, Br32 11%, Br51 10% |
| down | 261 | −0.03 | 1.00 | 11.4 | Cu19 19%, Cu13 13%, Pd57 12% |
| down | 262 | 0.06 | 0.00 | 14 | Cu19 13%, Cu14 12%, Cu13 10% |

The orbital that holds the hole, or part of it, spans 14 atoms and lies near the valence band's edge, so the hole has gone to the band. From this start the defect doesn't localise that carrier, so this isn't counted as a charge state of its own. The carrier is taken as free, which leaves out any weaker binding.

##### Charge −1

VASP printed this energy after each step of the relaxation, in eV, and then these last iterations.

```
   1 F= -.10073736E+04 E0= -.10073736E+04  d E =-.518759E-07
   1 F= -.10076212E+04 E0= -.10076212E+04  d E =-.100762E+04
   2 F= -.10076974E+04 E0= -.10076974E+04  d E =-.100770E+04
   3 F= -.10077382E+04 E0= -.10077382E+04  d E =-.100774E+04
   4 F= -.10077647E+04 E0= -.10077647E+04  d E =-.100776E+04
   5 F= -.10077782E+04 E0= -.10077782E+04  d E =-.100778E+04
   6 F= -.10077886E+04 E0= -.10077886E+04  d E =-.100779E+04
   7 F= -.10077976E+04 E0= -.10077976E+04  d E =-.100780E+04
   8 F= -.10078041E+04 E0= -.10078041E+04  d E =-.100780E+04
   9 F= -.10078091E+04 E0= -.10078091E+04  d E =-.100781E+04
  10 F= -.10078117E+04 E0= -.10078117E+04  d E =-.100781E+04
  11 F= -.10078133E+04 E0= -.10078133E+04  d E =-.100781E+04
  12 F= -.10078148E+04 E0= -.10078148E+04  d E =-.100781E+04
  13 F= -.10078165E+04 E0= -.10078165E+04  d E =-.100782E+04
  14 F= -.10078173E+04 E0= -.10078173E+04  d E =-.100782E+04
  15 F= -.10078185E+04 E0= -.10078185E+04  d E =-.100782E+04
   1 F= -.10078192E+04 E0= -.10078192E+04  d E =-.192222E-16

       N       E                     dE             d eps       ncg     rms          rms(c)
...
DAV:   3    -0.100781798830E+04    0.39647E-01   -0.16978E-01   744   0.178E+00    0.852E-01
DAV:   4    -0.100782059860E+04   -0.26103E-02   -0.96090E-02   840   0.226E+00    0.527E-01
DAV:   5    -0.100781962767E+04    0.97094E-03   -0.27368E-02   800   0.156E+00    0.319E-01
DAV:   6    -0.100781936067E+04    0.26700E-03   -0.42812E-03   696   0.438E-01    0.163E-01
DAV:   7    -0.100781923407E+04    0.12660E-03   -0.24202E-03   656   0.467E-01    0.687E-02
DAV:   8    -0.100781918358E+04    0.50492E-04   -0.51052E-04   368   0.247E-01
   1 F= -.10078192E+04 E0= -.10078192E+04  d E =-.192222E-16

  free  energy   TOTEN  =     -1007.81918358 eV
  energy  without entropy=    -1007.81918358  energy(sigma->0) =    -1007.81918358
```

At this charge every ion could keep its nominal one. It started from PET-MAD's structure, slightly shaken. In 17 steps F fell by 0.45 eV, E0 ended at −1007.8192 eV, and the largest force ended at 0.033 eV/Å. Its electrons are even in number, and this run had no unpaired spins. The relaxation and the second sampling of k took 30 min of wall time on 16 CPU cores.

Its atoms are Na 1 to 9, Ca 10, Cu 11 to 19, Br 20 to 56, Pd 57 to 58 and Hg 59 to 64. These are the relaxed atoms nearest to the defect, and any others that moved far.

| Atom | From the defect (Å) | Offset x, y, z (Å) | Moved (Å) |
|---|---|---|---|
| Br56 (the defect's) | 0.00 | 0.00 0.00 0.00 |  |
| Cu15 | 2.40 | −1.82 −0.17 −1.56 | 0.42 |
| Ca10 | 2.93 | 2.22 −0.57 −1.83 | 0.21 |
| Br22 | 3.18 | 0.00 −2.05 2.43 | 0.22 |
| Na4 | 3.24 | 2.44 −0.47 2.07 | 0.13 |
| Br35 | 3.27 | −0.23 −2.05 −2.54 | 1.19 |
| Br52 | 3.28 | 2.77 1.77 0.04 | 0.74 |
| Br39 | 3.46 | −1.67 2.58 −1.58 | 0.22 |
| Br26 | 3.59 | −1.39 2.13 2.53 | 0.19 |
| Br33 | 3.62 | −3.58 −0.46 0.17 | 0.12 |
| Na7 | 4.01 | 1.18 3.29 −1.97 | 0.09 |
| Br48 | 4.15 | 3.39 −2.40 0.10 | 0.12 |
| Na5 | 4.19 | 1.29 3.32 2.20 | 0.09 |
| Br49 | 4.27 | 1.26 1.17 −3.91 | 0.08 |
| Cu17 | 4.98 | −1.05 −4.38 −2.11 | 0.67 |
| Hg59 | 5.92 | 0.50 −3.37 −4.85 | 0.37 |

VASP's levels round the last filled one were these, in eV.

```
 k-point     1 :       0.2300   -0.2300   -0.3330
  band No.  band energies     occupation
    257       1.2688      2.00000
    258       1.3260      2.00000
    259       1.3629      2.00000
    260       1.4173      2.00000
    261       1.4968      2.00000
    262       1.6964      2.00000
    263       2.0204      0.00000
    264       2.1838      0.00000
    265       2.4320      0.00000
    266       2.8701      0.00000
    267       3.0299      0.00000
    268       3.2590      0.00000
```

The mean potential at the atoms differs from the perfect cell's so that −0.134 eV is added to each, and the perfect cell's highest filled level, 1.404 eV, is taken away. The shares are from VASP's projections on the atoms.

| Band | Level (eV) | Filling | Atoms spanned | Largest shares |
|---|---|---|---|---|
| 262 | 0.16 | 1.00 | 3.1 | Cu15 55%, Br56 6%, Cu19 5% |
| 263 | 0.48 | 0.00 | 3.4 | Pd57 51%, Br55 10%, Br21 9% |

VASP's potentials at the atoms were these, in eV.

```
       1 -52.2193       2 -52.4266       3 -52.0787       4 -52.3434       5 -52.3591
       6 -52.4495       7 -52.2292       8 -52.3092       9 -52.3265      10 -51.7802
      11 -73.4218      12 -73.8052      13 -73.6012      14 -73.5873      15 -73.3726
      16 -73.5765      17 -73.4097      18 -74.2627      19 -73.2032      20 -68.8728
      21 -68.8708      22 -69.2057      23 -68.7486      24 -68.9192      25 -68.8993
      26 -69.0230      27 -68.5443      28 -69.1063      29 -69.0640      30 -69.0581
      31 -69.2304      32 -69.1858      33 -68.8222      34 -69.0706      35 -68.9011
      36 -69.4367      37 -68.6943      38 -68.7472      39 -69.1526      40 -68.6288
      41 -69.1561      42 -68.4983      43 -69.2795      44 -68.6972      45 -68.5048
      46 -69.0970      47 -68.8699      48 -68.4789      49 -68.5732      50 -68.6730
      51 -68.9144      52 -68.4350      53 -69.0072      54 -69.1910      55 -69.0081
      56 -68.1166      57 -83.8123      58 -83.7470      59 -46.9635      60 -47.0387
      61 -47.1145      62 -47.0059      63 -47.2686      64 -47.1485
```

The point-charge model gives +0.177 eV for the images. Beyond 5.95 Å the 29 far atoms' potentials differ from the model's by −0.195 V, with a scatter of 0.134 V. So E_corr = 0.177 − (−1)(−0.195) = −0.017 eV.

E_defect − E_perfect = −1007.8192 − (−996.5568) = −11.262 eV.

With the second sampling of k the same atoms gave this.

```
   1 F= -.10078586E+04 E0= -.10078586E+04  d E =-.907028E-17
```

There the difference is −1007.8586 − (−996.6593) = −11.199 eV. The error bar is √(0.063² + 0.134² + 0.001²), which is rounded to 0.15 eV.

Against the pure elements, with E_F = 0, E_f = −11.262 + (−0.017) − (−13.062) + (−1)(0.554) = 1.23 ± 0.15 eV. It becomes 1.23 − (−0.56) = 1.78 eV when fixed by the rival phases.

##### Its transition levels

Only charge −1 counts as a state of its own, so no level is found.

### All the formation energies

| Defect | Charge | fixed by the rival phases (eV) | Error bar (eV) |
|---|---|---|---|
| Na vacancy | −1 | 0.79 | 0.05 |
| Na interstitial | +1 | −0.23 | 0.05 |
| Na interstitial | 0 | 0.84 | 0.02 |
| Na-on-Ca antisite | −1 | 0.81 | 0.05 |
| Na-on-Cu antisite | 0 | 0.09 | 0.01 |
| Na-on-Hg antisite | −1 | 1.02 | 0.04 |
| Na-on-Pd antisite | −1 | 1.02 | 0.07 |
| Ca vacancy | −2 | 2.14 | 0.28 |
| Ca interstitial | +2 | −0.10 | 0.29 |
| Ca interstitial | +1 | 0.63 | 0.10 |
| Ca-on-Na antisite | +1 | −0.26 | 0.05 |
| Ca-on-Na antisite | 0 | 0.71 | 0.01 |
| Ca-on-Cu antisite | +1 | −0.16 | 0.06 |
| Ca-on-Cu antisite | 0 | 0.94 | 0.02 |
| Ca-on-Cu antisite | −1 | 2.26 | 0.31 |
| Ca-on-Hg antisite | 0 | 0.29 | 0.01 |
| Ca-on-Pd antisite | −1 | 1.45 | 0.06 |
| Ca-on-Pd antisite | −2 | 3.16 | 0.50 |
| Cu vacancy | −1 | 0.67 | 0.05 |
| Cu interstitial | +1 | −0.31 | 0.06 |
| Cu-on-Na antisite | 0 | −0.01 | 0.01 |
| Cu-on-Ca antisite | 0 | −0.05 | 0.01 |
| Cu-on-Ca antisite | −1 | 0.97 | 0.07 |
| Cu-on-Hg antisite | −1 | 0.81 | 0.06 |
| Cu-on-Pd antisite | 0 | −0.14 | 0.01 |
| Cu-on-Pd antisite | −1 | 0.70 | 0.14 |
| Hg vacancy | −2 | 2.43 | 0.14 |
| Hg interstitial | +2 | −0.26 | 0.25 |
| Hg interstitial | 0 | 1.13 | 0.03 |
| Hg-on-Na antisite | +1 | −0.32 | 0.05 |
| Hg-on-Na antisite | 0 | 0.65 | 0.01 |
| Hg-on-Ca antisite | 0 | 0.01 | 0.01 |
| Hg-on-Cu antisite | +1 | −0.36 | 0.07 |
| Hg-on-Cu antisite | 0 | 0.53 | 0.01 |
| Hg-on-Cu antisite | −1 | 1.84 | 0.11 |
| Hg-on-Pd antisite | 0 | −0.10 | 0.01 |
| Pd vacancy | −1 | 0.77 | 0.12 |
| Pd vacancy | −2 | 2.24 | 0.26 |
| Pd interstitial | 0 | 1.01 | 0.02 |
| Pd-on-Na antisite | 0 | 0.75 | 0.02 |
| Pd-on-Na antisite | −1 | 2.09 | 0.15 |
| Pd-on-Ca antisite | 0 | 0.51 | 0.01 |
| Pd-on-Ca antisite | −1 | 1.67 | 0.05 |
| Pd-on-Ca antisite | −2 | 3.06 | 0.60 |
| Pd-on-Cu antisite | +1 | −0.31 | 0.10 |
| Pd-on-Cu antisite | 0 | 0.46 | 0.01 |
| Pd-on-Hg antisite | 0 | 0.31 | 0.01 |
| Pd-on-Hg antisite | −1 | 1.57 | 0.05 |
| Pd-on-Hg antisite | −2 | 3.09 | 0.59 |
| Br vacancy | +1 | 0.55 | 0.06 |
| Br vacancy | −1 | 1.63 | 0.15 |
| Br interstitial | −1 | 1.78 | 0.15 |

These are for a Fermi level at the valence band's top, and each grows by its charge times the Fermi level.

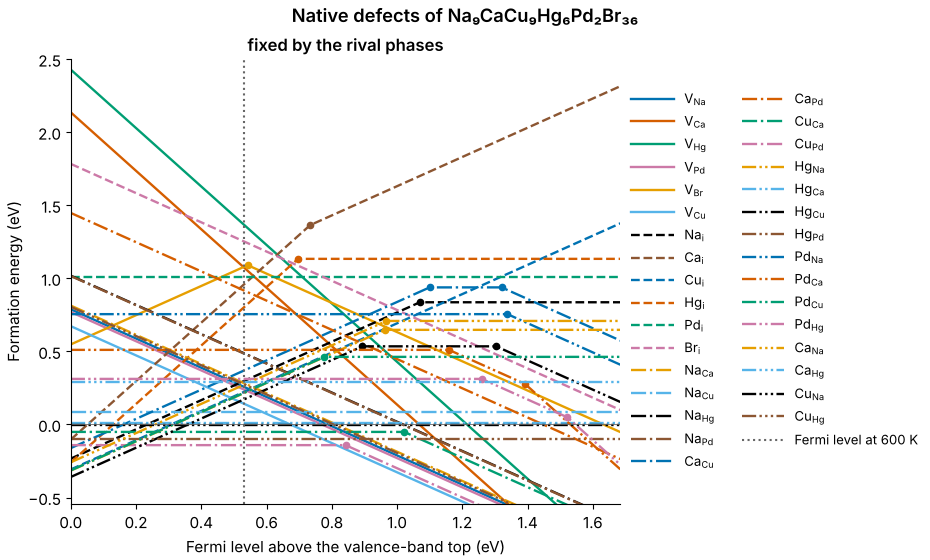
Each defect's formation energy against the Fermi level, in the lowest of the charge states that gave an energy, at the chemical potentials that the neighbouring phases fix. A line's slope is the charge, and a dot is a transition level. Vacancies (V) are solid, interstitials (i) dashed and antisites dash-dotted. The dotted line is the Fermi level at which the undoped crystal is neutral at 600 K. Lines above 2.5 eV or below −0.5 eV are cut off.

| Defect | Transition levels (eV above the valence band's top) |
|---|---|
| Na vacancy | −1 throughout, of the charges tried |
| Na interstitial | (+1/0) at 1.07 ± 0.05 |
| Na-on-Ca antisite | −1 throughout, of the charges tried |
| Na-on-Cu antisite | 0 throughout, of the charges tried |
| Na-on-Hg antisite | −1 throughout, of the charges tried |
| Na-on-Pd antisite | −1 throughout, of the charges tried |
| Ca vacancy | −2 throughout, of the charges tried |
| Ca interstitial | (+2/+1) at 0.73 ± 0.30 |
| Ca-on-Cu antisite | (+1/0) at 1.10 ± 0.06; (0/−1) at 1.32 ± 0.31 |
| Ca-on-Pd antisite | −1 throughout, of the charges tried |
| Cu interstitial | +1 throughout, of the charges tried |
| Cu-on-Ca antisite | (0/−1) at 1.02 ± 0.07 |
| Cu-on-Pd antisite | (0/−1) at 0.84 ± 0.14 |
| Hg vacancy | −2 throughout, of the charges tried |
| Hg interstitial | (+2/0) at 0.70 ± 0.12 |
| Hg-on-Na antisite | (+1/0) at 0.96 ± 0.05 |
| Hg-on-Ca antisite | 0 throughout, of the charges tried |
| Hg-on-Cu antisite | (+1/0) at 0.89 ± 0.07; (0/−1) at 1.30 ± 0.10 |
| Hg-on-Pd antisite | 0 throughout, of the charges tried |
| Pd vacancy | (−1/−2) at 1.47 ± 0.28 |
| Pd interstitial | 0 throughout, of the charges tried |
| Pd-on-Na antisite | (0/−1) at 1.34 ± 0.14 |
| Pd-on-Ca antisite | (0/−1) at 1.16 ± 0.05; (−1/−2) at 1.39 ± 0.60 |
| Pd-on-Cu antisite | (+1/0) at 0.78 ± 0.09 |
| Pd-on-Hg antisite | (0/−1) at 1.26 ± 0.05; (−1/−2) at 1.52 ± 0.59 |
| Br vacancy | (+1/−1) at 0.54 ± 0.08 |
| Br interstitial | −1 throughout, of the charges tried |
| Ca-on-Na antisite | (+1/0) at 0.97 ± 0.05 |
| Ca-on-Hg antisite | 0 throughout, of the charges tried |
| Cu vacancy | −1 throughout, of the charges tried |
| Cu-on-Na antisite | 0 throughout, of the charges tried |
| Cu-on-Hg antisite | −1 throughout, of the charges tried |

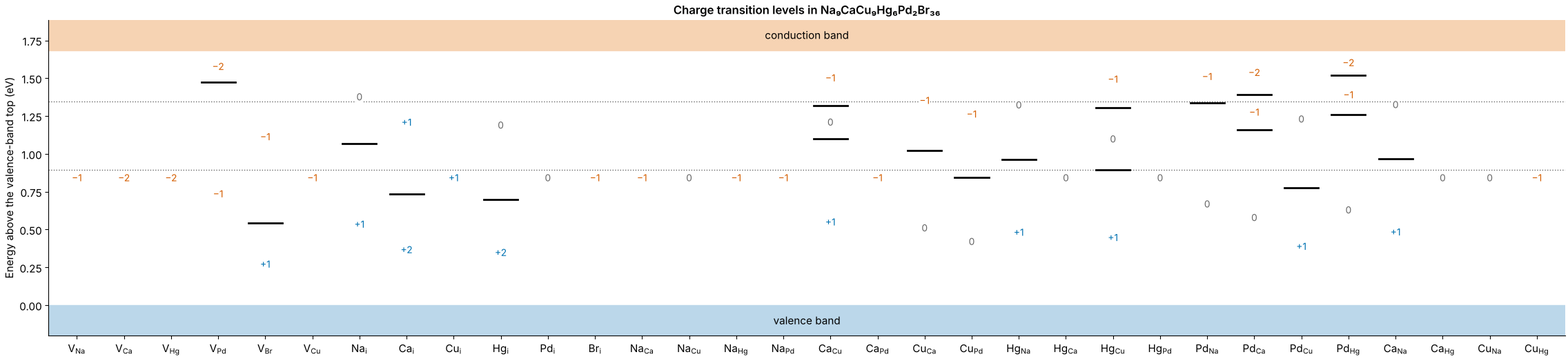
Each defect's transition levels in the gap, as black bars, with the charge that it takes for a Fermi level between them. Only some charges were tried, so a level can be missing, most of all for a dear defect. A defect without a bar keeps one of those charges across the gap, and a range too narrow for a label has none. The band edges are HSE06's, and the dotted lines are those of r²SCAN+rVV10.

### Disorder that keeps the composition

A set of defects that changes neither the composition nor the charge has an energy that depends on no chemical potential or band edge. Its members are far apart, and take the cheapest of their calculated charges that cancel, one for each kind. Where a charge gave no energy, that can force unlikely ones, and the sum is only an upper bound. In its error bar their changes with k add with their signs.

| Set | Defects | Their E_f against the pure elements (eV) | Sum (eV) | For each defect (eV) |
|---|---|---|---|---|
| Na–Cu exchange | Na-on-Cu antisite at 0, Cu-on-Na antisite at 0 | (−2.92) + (3.00) | 0.08 ± 0.02 | 0.04 |
| Hg–Pd exchange | Hg-on-Pd antisite at 0, Pd-on-Hg antisite at 0 | (−0.45) + (0.66) | 0.21 ± 0.01 | 0.11 |
| Ca–Hg exchange | Ca-on-Hg antisite at 0, Hg-on-Ca antisite at 0 | (−5.01) + (5.32) | 0.30 ± 0.01 | 0.15 |
| Cu–Pd exchange | Cu-on-Pd antisite at 0, Pd-on-Cu antisite at 0 | (−0.11) + (0.43) | 0.32 ± 0.02 | 0.16 |
| Cu Frenkel pair | Cu vacancy at −1, Cu interstitial at +1 | (0.69) + (−0.33) | 0.36 ± 0.08 | 0.18 |
| Cu–Hg exchange | Cu-on-Hg antisite at −1, Hg-on-Cu antisite at +1 | (1.19) + (−0.74) | 0.45 ± 0.09 | 0.22 |
| Na Frenkel pair | Na vacancy at −1, Na interstitial at +1 | (3.81) + (−3.26) | 0.55 ± 0.08 | 0.28 |
| Na–Ca exchange | Na-on-Ca antisite at −1, Ca-on-Na antisite at +1 | (3.49) + (−2.94) | 0.55 ± 0.07 | 0.28 |
| Na–Hg exchange | Na-on-Hg antisite at −1, Hg-on-Na antisite at +1 | (−1.61) + (2.31) | 0.70 ± 0.07 | 0.35 |
| Ca–Cu exchange | Ca-on-Cu antisite at +1, Cu-on-Ca antisite at −1 | (−5.85) + (6.66) | 0.81 ± 0.10 | 0.40 |
| Schottky set | 36 × Br vacancy at +1, Ca vacancy at −2, 9 × Cu vacancy at −1, 6 × Hg vacancy at −2, 9 × Na vacancy at −1, 2 × Pd vacancy at −2 | 36 × (1.10) + (7.84) + 9 × (0.69) + 6 × (2.83) + 9 × (3.81) + 2 × (2.29), with 63 atoms returned to the crystal at −0.882 each | 54.06 ± 2.46 | 0.86 |
| Ca Frenkel pair | Ca vacancy at −2, Ca interstitial at +2 | (7.84) + (−5.81) | 2.03 ± 0.40 | 1.02 |
| Hg Frenkel pair | Hg vacancy at −2, Hg interstitial at +2 | (2.83) + (−0.66) | 2.17 ± 0.29 | 1.08 |
| Br Frenkel pair | Br vacancy at +1, Br interstitial at −1 | (1.10) + (1.23) | 2.33 ± 0.16 | 1.17 |

### Equilibrium

A charge state's concentration is its sites per cm³ times exp(−E_f/kT), held below the number of sites, which a defect's charges share, and the Fermi level is where all charges cancel. Different defects don't compete for a site. Only the chosen site and its equivalents are counted. The entropy of vibrations and of spins is left out, as are clusters of defects. Free carriers follow Boltzmann's statistics in one parabolic valley, whose mass comes from the curvatures along x, y and z at the band's very edge. Those are taken from the calculation that relaxed the crystal. In a band this undercounts the states, and so the carriers, if there are several valleys, other bands near the edge, or a heavy direction between the axes. For holes the inverse masses along x, y and z are 0.037, 0.105 and 0.252, so the mass is (1² × 27.03 × 9.52 × 3.97)^(1/3) = 10.07, where the first factor is the edge's degeneracy. For electrons the inverse masses along x, y and z are 0.189, 0.115 and 0.084, so the mass is (1² × 5.29 × 8.70 × 11.90)^(1/3) = 8.18, where the first factor is the edge's degeneracy. A band then offers 2(2πmkT/h²)^(3/2) states, which at 600 K is 2.3×10²¹ cm⁻³ for holes and 1.7×10²¹ cm⁻³ for electrons. The temperatures are chosen to show the trend, and aren't a recipe for growth. In molecular dynamics with a machine-learned potential this polymorph melts at or below 720 K, and it may decompose sooner, so any figure for that temperature or above is for a crystal that wouldn't exist.

#### fixed by the rival phases

|  | 450 K | 600 K | 750 K | 900 K | E_f at 600 K (eV) |
|---|---|---|---|---|---|
| Fermi level (eV) | 0.53 | 0.53 | 0.53 | 0.54 |  |
| Cu-on-Pd antisite at 0 (cm⁻³) | 5.7×10²⁰ | 5.5×10²⁰ | 5.2×10²⁰ | 5.0×10²⁰ | −0.14 |
| Hg-on-Pd antisite at 0 (cm⁻³) | 5.4×10²⁰ | 5.1×10²⁰ | 4.8×10²⁰ | 4.6×10²⁰ | −0.10 |
| Cu-on-Ca antisite at 0 (cm⁻³) | 4.6×10²⁰ | 4.3×10²⁰ | 4.0×10²⁰ | 3.9×10²⁰ | −0.05 |
| Cu-on-Na antisite at 0 (cm⁻³) | 3.2×10²⁰ | 3.1×10²⁰ | 3.1×10²⁰ | 3.1×10²⁰ | −0.01 |
| Hg-on-Ca antisite at 0 (cm⁻³) | 2.5×10²⁰ | 2.6×10²⁰ | 2.7×10²⁰ | 2.7×10²⁰ | 0.01 |
| Na-on-Cu antisite at 0 (cm⁻³) | 5.5×10¹⁹ | 9.0×10¹⁹ | 1.2×10²⁰ | 1.4×10²⁰ | 0.09 |
| Cu vacancy at −1 (cm⁻³) | 1.3×10¹⁹ | 3.5×10¹⁹ | 6.1×10¹⁹ | 8.7×10¹⁹ | 0.14 |
| Hg-on-Cu antisite at +1 (cm⁻³) | 7.8×10¹⁸ | 2.1×10¹⁹ | 3.7×10¹⁹ | 5.4×10¹⁹ | 0.17 |
| Hg-on-Na antisite at +1 (cm⁻³) | 2.6×10¹⁸ | 9.1×10¹⁸ | 1.9×10¹⁹ | 3.2×10¹⁹ | 0.21 |
| Pd-on-Cu antisite at +1 (cm⁻³) | 2.5×10¹⁸ | 8.8×10¹⁸ | 1.9×10¹⁹ | 3.2×10¹⁹ | 0.22 |
| Cu interstitial at +1 (cm⁻³) | 2.1×10¹⁸ | 7.8×10¹⁸ | 1.7×10¹⁹ | 2.9×10¹⁹ | 0.22 |
| Pd vacancy at −1 (cm⁻³) | 1.1×10¹⁸ | 5.7×10¹⁸ | 1.5×10¹⁹ | 2.8×10¹⁹ | 0.24 |
| Na vacancy at −1 (cm⁻³) | 6.8×10¹⁷ | 4.0×10¹⁸ | 1.1×10¹⁹ | 2.2×10¹⁹ | 0.26 |
| Ca-on-Na antisite at +1 (cm⁻³) | 6.0×10¹⁷ | 3.1×10¹⁸ | 8.2×10¹⁸ | 1.6×10¹⁹ | 0.27 |
| Free holes (cm⁻³) | 1.9×10¹⁵ | 7.9×10¹⁶ | 8.2×10¹⁷ | 4.1×10¹⁸ |  |
| Free electrons (cm⁻³) | 1.2×10⁸ | 3.4×10¹¹ | 4.3×10¹³ | 1.1×10¹⁵ |  |
| Fermi level after cooling to 300 K (eV) | 0.63 | 0.68 | 0.71 | 0.72 |  |
| Free holes after cooling (cm⁻³) | 2.0×10¹⁰ | 2.7×10⁹ | 9.7×10⁸ | 5.9×10⁸ |  |
| Free electrons after cooling (cm⁻³) | 1.2×10³ | 8.7×10³ | 2.5×10⁴ | 4.0×10⁴ |  |

The neutrality was solved again 300 times, with each formation energy drawn independently from its error bar. The middle 68% of those put the Fermi level at 600 K at 0.50 to 0.56 eV and the Cu-on-Pd antisite at 0 at 5.3×10²⁰ to 5.5×10²⁰ cm⁻³, and after cooling gave 1.3×10⁹ to 1.1×10¹¹ free holes and 2.1×10² to 1.9×10⁴ free electrons per cm³.

When fixed by the rival phases, the Cu-on-Pd antisite at 0 fills 94% of the sites equivalent to its own at 600 K, which is beyond the dilute limit, so the figures only show that such disorder is easy.

In cooling, each kind of defect keeps the number that it had when hot, and only its charge changes.

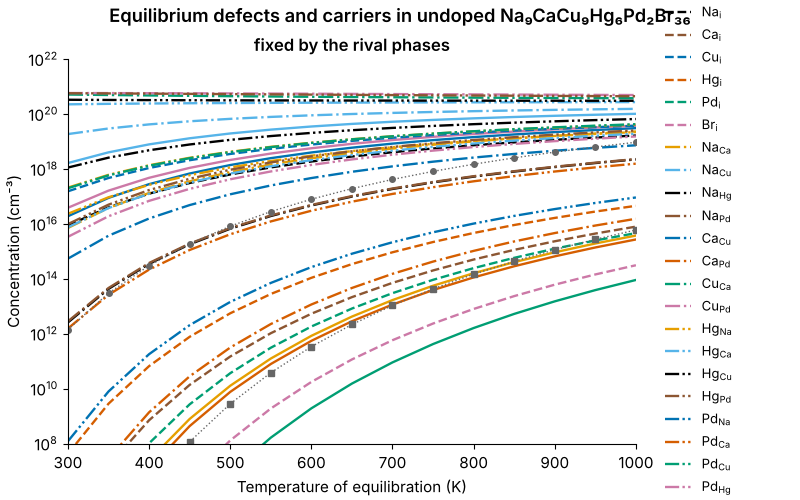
The concentrations of defects, summed over their charge states, and of carriers, if the crystal reaches equilibrium at each temperature. The formation energies and chemical potentials are those at 0 K. Two defects that compensate each other have nearly the same curve, so one can hide the other. What stays below the axis is left out.

### Limits on doping

Doping moves the Fermi level towards a band, which makes the defects of opposite sign cheaper, and it stops where one of them costs nothing. Each limit is taken at the point of the chemical potentials' region that favours it most, which a linear programme finds, and which can lie between corners. For p-type doping that is Δμ = −3.03 eV for Na, −5.71 eV for Ca, −0.02 eV for Cu, −0.40 eV for Hg, −0.05 eV for Pd and −0.56 eV for Br. For n-type doping that is Δμ = −3.03 eV for Na, −5.71 eV for Ca, −0.02 eV for Cu, −0.40 eV for Hg, −0.05 eV for Pd and −0.56 eV for Br. Even under the best conditions for p-type doping, the Hg-on-Cu antisite at +1 costs nothing once the Fermi level falls to 0.36 eV, which is 0.36 eV short of the valence band. Even under the best conditions for n-type doping, the Cu vacancy at −1 costs nothing once the Fermi level rises to 0.67 eV, which is 1.01 eV short of the conduction band. This says nothing of whether a suitable dopant exists.

### Limits

The supercell has 63 atoms, and a larger one gave no usable comparison. Each kind was calculated on one site, from one start for each charge, except for the few that were started again, where the lowest corrected formation energy counts. Clusters and impurities are left out, so the commonest defect is only that among defects of single atoms. In 3 of the states that count the energy had nearly stopped falling, but a force of over 0.1 eV/Å was left. The error bars cover the k-points, the charge correction and the unfinished relaxation, and leave out the cell's size, the functional and any lower minimum that no start found. The two functionals put the valence and conduction edges 0.89 and 0.34 eV apart. A level's distance from an edge depends on the functional by at least that much, and by more for any that gives a wider gap than HSE06. A level outside the semilocal gap is in the gap only by that shift, and may really be shallow. Charges beyond those listed weren't tried. Semilocal DFT tends to bind holes too weakly. Self-trapping wasn't tried. In so narrow a gap a defect's own level is hard to tell from a band's, so a state that was counted as the one may be the other.

## Optical transitions of the defects in polymorph F1 of Na₉CaCu₉Hg₆Pd₂Br₃₆

Light moves an electron faster than the atoms can follow. So a defect absorbs at its level's distance from a band plus the energy by which its new charge then relaxes, and emits at that distance less the relaxation of its old one. Each of those relaxation energies needs one charge calculated with the atoms where the other charge had left them.

The supercell of 63 atoms, the settings of VASP's r²SCAN+rVV10, the formation energy and the crystal's chemical potentials are those of the native point defects. There the perfect cell's energy was −996.5568 eV, and HSE06's band edges gave E_v = 0.554 eV and a gap of 1.68 eV.

In such a cell the atoms screen the old charge q′, and only the electrons screen the new one, q. A unit charge's images cost 0.3606 eV with the electronic permittivity (as DFT gave it for the dielectric response, with principal values of 4.41, 4.77 and 5.25) and 0.1775 eV with the static one, so the relaxed atoms hold a charge p = −q′(1 − 0.1775/0.3606). After Gake, Kumagai, Freysoldt and Oba, the correction is then the old charge's own, less 0.3606(q′ + p)², plus 0.3606(q + p)², less (q + p)C + (q − q′)C′. C is the constant by which the sudden change of potential at the far atoms differs from a point charge's, and C′ is the old charge's such constant, from its table. That point charge is put on the atom with the largest share of the orbital, if that is over a quarter, and otherwise on the defect. A transition's error bar has those two constants' scatter and the two states' change with k. Levels in the gap were taken with common defects first. The list needn't be complete, and some of its defects may be rare.

### The Cu-on-Ca antisite (0/−1)

Among the native defects, the two relaxed states gave these values.

| State | E_defect − E_perfect (eV) | Far atoms' constant (V) | E_corr (eV) | E_f against the pure elements, at E_F = 0 (eV) |
|---|---|---|---|---|
| Cu-on-Ca antisite at 0 | 1.851 | 0.000 | 0.000 | 5.64 |
| Cu-on-Ca antisite at −1 | 3.240 | 0.009 | 0.187 | 6.66 |

At charge 0, with the atoms of charge −1, VASP ended with these iterations and levels, in eV.

```
       N       E                     dE             d eps       ncg     rms          rms(c)
...
DAV:  23    -0.994581506916E+03   -0.21030E-03   -0.10117E-02  1408   0.875E-01    0.751E-01
DAV:  24    -0.994584032256E+03   -0.25253E-02   -0.30872E-03  1336   0.331E-01    0.569E-01
DAV:  25    -0.994584870054E+03   -0.83780E-03   -0.47218E-04   808   0.241E-01    0.490E-01
DAV:  26    -0.994585057234E+03   -0.18718E-03   -0.51216E-03  1096   0.506E-01    0.409E-01
DAV:  27    -0.994585233438E+03   -0.17620E-03   -0.17610E-03  1224   0.187E-01    0.302E-01
DAV:  28    -0.994585237432E+03   -0.39937E-05   -0.12157E-04   600   0.562E-02
   1 F= -.99458524E+03 E0= -.99458279E+03  d E =-.489121E-02  mag=    -0.9938

  free  energy   TOTEN  =      -994.58523743 eV
  energy  without entropy=     -994.58034623  energy(sigma->0) =     -994.58279183

 spin component 1
 k-point     1 :       0.2300   -0.2300   -0.3330
  band No.  band energies     occupation
    253       0.8695      1.00000
    254       0.8961      1.00000
    255       0.9330      1.00000
    256       0.9777      1.00000
    257       1.0303      1.00000
    258       1.1114      0.90200
    259       1.1480      0.09800
    260       1.8113      0.00000
    261       1.8792      0.00000
    262       2.2371      0.00000
    263       2.4407      0.00000
    264       2.8375      0.00000
 spin component 2
 k-point     1 :       0.2300   -0.2300   -0.3330
  band No.  band energies     occupation
    254       0.7590      1.00000
    255       0.8199      1.00000
    256       0.8611      1.00000
    257       0.8904      1.00000
    258       0.9282      1.00000
    259       0.9888      1.00000
    260       1.7996      0.00000
    261       1.8667      0.00000
    262       2.2298      0.00000
    263       2.4356      0.00000
    264       2.8329      0.00000
    265       3.0598      0.00000
```

This single point took 7 min of wall time on 16 CPU cores. Its potentials at the atoms were these, and are compared with those of the old charge's relaxed cell. Its atoms are Na 1 to 9, Cu 10 to 19, Br 20 to 55, Pd 56 to 57 and Hg 58 to 63.

```
       1 -52.4019       2 -52.3056       3 -52.3386       4 -52.1626       5 -52.1892
       6 -52.6618       7 -52.2139       8 -52.3115       9 -52.3092      10 -74.1616
      11 -73.8568      12 -73.9858      13 -73.9258      14 -74.0795      15 -74.0769
      16 -73.9683      17 -74.4606      18 -74.4398      19 -74.1781      20 -69.1421
      21 -68.9262      22 -69.3314      23 -69.0270      24 -69.6203      25 -69.1498
      26 -69.1212      27 -68.7325      28 -69.5375      29 -69.1661      30 -69.2074
      31 -69.2383      32 -69.4316      33 -68.9872      34 -69.1071      35 -69.4120
      36 -69.6176      37 -68.5501      38 -69.2884      39 -69.4695      40 -68.8423
      41 -69.2378      42 -68.7260      43 -69.4069      44 -68.7137      45 -69.3747
      46 -68.9550      47 -69.0671      48 -68.0251      49 -69.1037      50 -69.0304
      51 -69.1344      52 -68.1423      53 -69.2699      54 -69.3692      55 -69.2115
      56 -84.0511      57 -84.1111      58 -47.3937      59 -47.2597      60 -47.3205
      61 -47.1882      62 -47.2545      63 -47.3459
```

Here p = 0.508, and C = 0.122 V with a scatter of 0.093 V, so the correction is 0.187 − 0.3606 × (−0.492)² + 0.3606 × (0.508)² − (0.508)(0.122) − (+1)(0.009) = +0.121 eV. Charge 0 then relaxes by (−994.5828 + (0.121)) − (−994.7063 + (0.000)) = 0.24 eV. At these atoms the hole is spread widely enough to count as a band's, so the defect's own relaxation energy may be larger than this.

At charge −1, with the atoms of charge 0, VASP ended with these iterations and levels, in eV.

```
       N       E                     dE             d eps       ncg     rms          rms(c)
...
DAV:  28    -0.993135765562E+03    0.29377E-02   -0.50507E-03   656   0.478E-01    0.539E-01
DAV:  29    -0.993135376600E+03    0.38896E-03   -0.10955E-03   416   0.136E-01    0.477E-01
DAV:  30    -0.993135078785E+03    0.29782E-03   -0.34743E-04   352   0.112E-01    0.430E-01
DAV:  31    -0.993133926138E+03    0.11526E-02   -0.70953E-03   512   0.442E-01    0.120E-01
DAV:  32    -0.993134897906E+03   -0.97177E-03   -0.10279E-02   624   0.394E-01    0.460E-01
DAV:  33    -0.993134971919E+03   -0.74013E-04   -0.62041E-04   376   0.785E-02
   1 F= -.99313497E+03 E0= -.99313485E+03  d E =-.240985E-03

  free  energy   TOTEN  =      -993.13497192 eV
  energy  without entropy=     -993.13473093  energy(sigma->0) =     -993.13485143

 k-point     1 :       0.2300   -0.2300   -0.3330
  band No.  band energies     occupation
    254       1.1527      2.00000
    255       1.2220      2.00000
    256       1.3074      2.00000
    257       1.3821      2.00000
    258       1.4078      2.00000
    259       1.8027      1.99741
    260       1.8879      0.00259
    261       1.9708      0.00000
    262       2.3120      0.00000
    263       2.5965      0.00000
    264       2.8243      0.00000
    265       3.0440      0.00000
```

This single point took 7 min of wall time on 16 CPU cores. Its potentials at the atoms were these, and are compared with those of the old charge's relaxed cell. Its atoms are Na 1 to 9, Cu 10 to 19, Br 20 to 55, Pd 56 to 57 and Hg 58 to 63.

```
       1 -52.5275       2 -52.6789       3 -52.2512       4 -52.3204       5 -52.4066
       6 -52.7008       7 -52.2499       8 -52.4704       9 -52.3608      10 -73.1333
      11 -73.6256      12 -73.8800      13 -73.7521      14 -73.7899      15 -73.4902
      16 -73.7268      17 -74.2407      18 -74.3294      19 -73.4178      20 -69.2164
      21 -68.9667      22 -69.2292      23 -69.1713      24 -69.5933      25 -69.2430
      26 -69.1330      27 -68.9565      28 -69.2567      29 -69.2536      30 -69.2195
      31 -69.2866      32 -69.3706      33 -68.9407      34 -69.0537      35 -68.9815
      36 -69.5844      37 -68.8025      38 -69.0438      39 -69.3988      40 -68.9432
      41 -69.3987      42 -68.9167      43 -69.4634      44 -68.8110      45 -68.9165
      46 -69.0212      47 -69.0470      48 -68.2988      49 -68.5281      50 -68.7878
      51 -69.0743      52 -68.2672      53 -69.2761      54 -69.2145      55 -69.1660
      56 -83.9070      57 -83.9076      58 -47.2800      59 -47.3305      60 -47.3865
      61 -47.4148      62 -47.2729      63 -47.3565
```

Here p = 0.000, and C = −0.092 V with a scatter of 0.056 V, so the correction is 0.000 − 0.3606 × (0.000)² + 0.3606 × (−1.000)² − (−1.000)(−0.092) − (−1)(0.000) = +0.269 eV. Charge −1 then relaxes by (−993.1349 + (0.269)) − (−993.3171 + (0.187)) = 0.26 eV. At these atoms the electron is spread widely enough to count as a band's, so the defect's own relaxation energy may be larger than this.

The level is the difference of the two formation energies, 6.66 − (5.64) = 1.02 eV above the valence band. A carrier spread out at the other charge's atoms, so the marked energies may be only bounds, with no band shape.

| The carrier comes from or goes to the | Zero-phonon line (eV) | Absorption (eV) | Emission (eV) | Width at 300 K (eV) |
|---|---|---|---|---|
| conduction band | 1.68 − 1.02 = 0.66 | 0.66 + 0.24 = 0.91 ± 0.09 or more | 0.66 − 0.26 = 0.40 ± 0.06 or less |  |
| valence band | 1.02 | 1.02 + 0.26 = 1.29 ± 0.06 or more | 1.02 − 0.24 = 0.78 ± 0.09 or less |  |

### The Pd-on-Cu antisite (+1/0)

Among the native defects, the two relaxed states gave these values.

| State | E_defect − E_perfect (eV) | Far atoms' constant (V) | E_corr (eV) | E_f against the pure elements, at E_F = 0 (eV) |
|---|---|---|---|---|
| Pd-on-Cu antisite at +1 | −13.229 | 0.006 | 0.172 | −0.35 |
| Pd-on-Cu antisite at 0 | −11.726 | 0.000 | 0.000 | 0.43 |

At charge +1, with the atoms of charge 0, VASP ended with these iterations and levels, in eV.

```
       N       E                     dE             d eps       ncg     rms          rms(c)
...
DAV:  25    -0.100958079578E+04   -0.12258E-02   -0.59916E-04   456   0.951E-02    0.553E-01
DAV:  26    -0.100958105697E+04   -0.26119E-03   -0.10259E-04   304   0.593E-02    0.554E-01
DAV:  27    -0.100958063313E+04    0.42384E-03   -0.57121E-04   304   0.988E-02    0.407E-01
DAV:  28    -0.100958050415E+04    0.12898E-03   -0.48462E-04   328   0.884E-02    0.280E-01
DAV:  29    -0.100958066715E+04   -0.16300E-03   -0.11154E-04   304   0.370E-02    0.289E-01
DAV:  30    -0.100958065936E+04    0.77871E-05   -0.39732E-05   296   0.306E-02
   1 F= -.10095807E+04 E0= -.10095806E+04  d E =-.160988E-03

  free  energy   TOTEN  =     -1009.58065936 eV
  energy  without entropy=    -1009.58049837  energy(sigma->0) =    -1009.58057887

 k-point     1 :       0.2300   -0.2300   -0.3330
  band No.  band energies     occupation
    252       0.9292      2.00000
    253       0.9865      2.00000
    254       1.0638      2.00000
    255       1.1233      2.00000
    256       1.2238      2.00000
    257       1.2506      1.99834
    258       1.3395      0.00167
    259       1.8857      0.00000
    260       2.0189      0.00000
    261       2.3839      0.00000
    262       2.5898      0.00000
    263       2.9270      0.00000
```

This single point took 7 min of wall time on 16 CPU cores. Its potentials at the atoms were these, and are compared with those of the old charge's relaxed cell. Its atoms are Na 1 to 9, Ca 10, Cu 11 to 18, Br 19 to 54, Pd 55 to 57 and Hg 58 to 63.

```
       1 -52.1546       2 -52.3976       3 -52.0884       4 -52.1287       5 -52.1696
       6 -52.3831       7 -52.1997       8 -52.2014       9 -52.2700      10 -51.8197
      11 -73.7357      12 -73.8378      13 -73.7748      14 -73.8741      15 -73.9847
      16 -74.3132      17 -74.4124      18 -73.5652      19 -68.9878      20 -68.7306
      21 -69.1432      22 -69.0266      23 -69.3578      24 -68.9913      25 -69.0684
      26 -68.8586      27 -69.3033      28 -69.1043      29 -69.4528      30 -69.2124
      31 -69.4967      32 -69.0189      33 -69.1031      34 -69.0120      35 -69.3807
      36 -69.1303      37 -69.1027      38 -69.7130      39 -68.6693      40 -69.2106
      41 -68.8388      42 -69.1536      43 -69.0406      44 -68.9103      45 -68.8299
      46 -68.9091      47 -68.4264      48 -68.5969      49 -68.8152      50 -68.9525
      51 -68.4236      52 -69.1252      53 -69.1390      54 -69.0040      55 -83.5821
      56 -83.7089      57 -84.0813      58 -47.1332      59 -47.0907      60 -47.4466
      61 -47.3815      62 -47.2435      63 -47.1696
```

Here p = 0.000, and C = 0.180 V with a scatter of 0.172 V, so the correction is 0.000 − 0.3606 × (0.000)² + 0.3606 × (1.000)² − (1.000)(0.180) − (+1)(0.000) = +0.181 eV. Charge +1 then relaxes by (−1009.5806 + (0.181)) − (−1009.7859 + (0.172)) = 0.21 eV.

At charge 0, with the atoms of charge +1, VASP ended with these iterations and levels, in eV.

```
       N       E                     dE             d eps       ncg     rms          rms(c)
...
DAV:  15    -0.100799926136E+04    0.58625E-02   -0.76915E-02  1768   0.219E+00    0.868E-01
DAV:  16    -0.100800137930E+04   -0.21179E-02   -0.45793E-02  1536   0.107E+00    0.514E-01
DAV:  17    -0.100800129898E+04    0.80320E-04   -0.74744E-03  1360   0.571E-01    0.451E-01
DAV:  18    -0.100800116617E+04    0.13281E-03   -0.31843E-03  1312   0.504E-01    0.290E-01
DAV:  19    -0.100800084007E+04    0.32609E-03   -0.25839E-03  1376   0.493E-01    0.110E-01
DAV:  20    -0.100800082200E+04    0.18072E-04   -0.87621E-04   912   0.234E-01
   1 F= -.10080008E+04 E0= -.10080008E+04  d E =-.210568E-05  mag=     1.0000

  free  energy   TOTEN  =     -1008.00082200 eV
  energy  without entropy=    -1008.00081990  energy(sigma->0) =    -1008.00082095

 spin component 1
 k-point     1 :       0.2300   -0.2300   -0.3330
  band No.  band energies     occupation
    253       1.1637      1.00000
    254       1.2451      1.00000
    255       1.3032      1.00000
    256       1.4251      1.00000
    257       1.4698      1.00000
    258       1.9019      0.99998
    259       2.0191      0.00002
    260       2.1842      0.00000
    261       2.4145      0.00000
    262       2.6149      0.00000
    263       2.9256      0.00000
    264       3.0522      0.00000
 spin component 2
 k-point     1 :       0.2300   -0.2300   -0.3330
  band No.  band energies     occupation
    252       1.1813      1.00000
    253       1.2128      1.00000
    254       1.2575      1.00000
    255       1.3346      1.00000
    256       1.4378      1.00000
    257       1.4820      1.00000
    258       2.0551      0.00000
    259       2.1791      0.00000
    260       2.4138      0.00000
    261       2.6125      0.00000
    262       2.8056      0.00000
    263       2.9569      0.00000
```

This single point took 4 min of wall time on 16 CPU cores. Its potentials at the atoms were these, and are compared with those of the old charge's relaxed cell. Its atoms are Na 1 to 9, Ca 10, Cu 11 to 18, Br 19 to 54, Pd 55 to 57 and Hg 58 to 63.

```
       1 -52.2527       2 -52.3992       3 -52.1851       4 -52.3508       5 -52.2848
       6 -52.4339       7 -52.1929       8 -52.2115       9 -52.3476      10 -52.0174
      11 -73.5247      12 -73.7582      13 -73.5576      14 -73.4140      15 -73.5740
      16 -74.2823      17 -74.1476      18 -73.3383      19 -68.9616      20 -68.7950
      21 -69.0659      22 -69.2125      23 -69.3810      24 -69.0528      25 -68.9874
      26 -68.9668      27 -69.1839      28 -69.0819      29 -68.8118      30 -69.2588
      31 -69.3466      32 -69.0495      33 -69.1056      34 -69.0189      35 -69.3348
      36 -68.6419      37 -69.2565      38 -69.0823      39 -68.7246      40 -69.2652
      41 -68.9282      42 -69.0667      43 -68.5974      44 -69.0350      45 -68.9900
      46 -68.9386      47 -68.6476      48 -68.6866      49 -68.8716      50 -68.9244
      51 -68.5839      52 -69.1040      53 -69.1791      54 -68.9194      55 -82.8397
      56 -83.6478      57 -83.7896      58 -47.1985      59 -47.0980      60 -47.5866
      61 -47.4471      62 -47.2712      63 -47.1506
```

Here p = −0.508, and C = −0.083 V with a scatter of 0.059 V, so the correction is 0.172 − 0.3606 × (0.492)² + 0.3606 × (−0.508)² − (−0.508)(−0.083) − (−1)(0.006) = +0.141 eV. Charge 0 then relaxes by (−1008.0008 + (0.141)) − (−1008.2832 + (0.000)) = 0.42 eV.

The level is the difference of the two formation energies, 0.43 − (−0.35) = 0.78 eV above the valence band. Between the two relaxed structures the atoms move by ΔQ = √(Σ m Δr²) = 6.23 amu^½ Å, and the furthest by 0.23 Å. ΔQ counts only the supercell's atoms, so the frequency takes the relaxation energies E′ before any correction, 0.205 eV at charge +1 and 0.282 eV at 0. Taking that one coordinate as harmonic, ħω = ħ√(2E′)/ΔQ is then 6.7 and 7.8 meV. The Huang–Rhys factors, the corrected energies over those, are 32.2 and 54.3. An emission band's width is √(8 ln 2) S_g ħω_g √(coth(ħω_e/2kT)/S_e), where g is the state that it ends in and e the one that it starts from.

| The carrier comes from or goes to the | Zero-phonon line (eV) | Absorption (eV) | Emission (eV) | Width at 300 K (eV) |
|---|---|---|---|---|
| conduction band | 1.68 − 0.78 = 0.91 | 0.91 + 0.21 = 1.12 ± 0.18 | 0.91 − 0.42 = 0.48 ± 0.10 | 0.49 |
| valence band | 0.78 | 0.78 + 0.42 = 1.20 ± 0.10 | 0.78 − 0.21 = 0.56 ± 0.18 | 0.18 |

### The Hg-on-Cu antisite (+1/0)

Among the native defects, the two relaxed states gave these values.

| State | E_defect − E_perfect (eV) | Far atoms' constant (V) | E_corr (eV) | E_f against the pure elements, at E_F = 0 (eV) |
|---|---|---|---|---|
| Hg-on-Cu antisite at +1 | −39.944 | 0.048 | 0.130 | −0.74 |
| Hg-on-Cu antisite at 0 | −38.366 | 0.000 | 0.000 | 0.15 |

At charge +1, with the atoms of charge 0, VASP ended with these iterations and levels, in eV.

```
       N       E                     dE             d eps       ncg     rms          rms(c)
...
DAV:  10    -0.103634417277E+04    0.18226E-02   -0.84647E-02   768   0.254E+00    0.636E-01
DAV:  11    -0.103634629515E+04   -0.21224E-02   -0.84690E-02   744   0.194E+00    0.645E-01
DAV:  12    -0.103634219738E+04    0.40978E-02   -0.19653E-02   704   0.130E+00    0.289E-01
DAV:  13    -0.103634211156E+04    0.85822E-04   -0.14519E-02   656   0.738E-01    0.276E-01
DAV:  14    -0.103634172201E+04    0.38955E-03   -0.59015E-03   600   0.477E-01    0.736E-02
DAV:  15    -0.103634166946E+04    0.52542E-04   -0.52593E-04   360   0.166E-01
   1 F= -.10363417E+04 E0= -.10363417E+04  d E =-.843755E-09

  free  energy   TOTEN  =     -1036.34166946 eV
  energy  without entropy=    -1036.34166946  energy(sigma->0) =    -1036.34166946

 k-point     1 :       0.2300   -0.2300   -0.3330
  band No.  band energies     occupation
    253       0.8366      2.00000
    254       0.9200      2.00000
    255       0.9739      2.00000
    256       1.0209      2.00000
    257       1.0868      2.00000
    258       1.2192      2.00000
    259       1.3847      0.00000
    260       1.7525      0.00000
    261       2.1384      0.00000
    262       2.5202      0.00000
    263       2.7131      0.00000
    264       2.9763      0.00000
```

This single point took 4 min of wall time on 16 CPU cores. Its potentials at the atoms were these, and are compared with those of the old charge's relaxed cell. Its atoms are Na 1 to 9, Ca 10, Cu 11 to 18, Br 19 to 54, Pd 55 to 56 and Hg 57 to 63.

```
       1 -52.1780       2 -52.3392       3 -52.2037       4 -52.1722       5 -52.2579
       6 -52.4616       7 -52.1951       8 -52.2533       9 -52.2333      10 -51.8239
      11 -73.8818      12 -73.9810      13 -74.4543      14 -73.7287      15 -74.0485
      16 -74.3262      17 -74.3221      18 -73.6757      19 -69.0030      20 -68.7709
      21 -69.4607      22 -68.9705      23 -69.4806      24 -69.1390      25 -69.3178
      26 -68.7506      27 -69.2745      28 -69.1358      29 -69.1331      30 -69.2314
      31 -69.7193      32 -68.9828      33 -69.1126      34 -69.0520      35 -69.3714
      36 -68.8703      37 -69.0607      38 -69.3810      39 -68.8375      40 -69.2009
      41 -68.7308      42 -69.0920      43 -68.7284      44 -68.9753      45 -68.9093
      46 -69.1898      47 -68.4244      48 -68.6536      49 -68.8598      50 -69.0823
      51 -68.4352      52 -69.1543      53 -69.2294      54 -68.7690      55 -83.5222
      56 -84.0509      57 -47.1682      58 -47.2155      59 -47.2542      60 -47.3498
      61 -47.1990      62 -47.2520      63 -47.2005
```

Here p = 0.000, and C = 0.170 V with a scatter of 0.170 V, so the correction is 0.000 − 0.3606 × (0.000)² + 0.3606 × (1.000)² − (1.000)(0.170) − (+1)(0.000) = +0.191 eV. Charge +1 then relaxes by (−1036.3417 + (0.191)) − (−1036.5009 + (0.130)) = 0.22 eV. At these atoms the hole is spread widely enough to count as a band's, so the defect's own relaxation energy may be larger than this.

At charge 0, with the atoms of charge +1, VASP ended with these iterations and levels, in eV.

```
       N       E                     dE             d eps       ncg     rms          rms(c)
...
DAV:  15    -0.103463276417E+04   -0.13691E-02   -0.54891E-02  1504   0.206E+00    0.139E+00
DAV:  16    -0.103463075784E+04    0.20063E-02   -0.22998E-02  1416   0.613E-01    0.310E-01
DAV:  17    -0.103463203010E+04   -0.12723E-02   -0.78629E-03  1384   0.735E-01    0.179E-01
DAV:  18    -0.103463195566E+04    0.74445E-04   -0.31892E-03  1296   0.577E-01    0.151E-01
DAV:  19    -0.103463189677E+04    0.58889E-04   -0.15106E-03   784   0.307E-01    0.123E-01
DAV:  20    -0.103463190363E+04   -0.68592E-05   -0.35088E-04   720   0.125E-01
   1 F= -.10346319E+04 E0= -.10346315E+04  d E =-.715852E-03  mag=     1.0000

  free  energy   TOTEN  =     -1034.63190363 eV
  energy  without entropy=    -1034.63118778  energy(sigma->0) =    -1034.63154570

 spin component 1
 k-point     1 :       0.2300   -0.2300   -0.3330
  band No.  band energies     occupation
    254       1.1270      1.00000
    255       1.2395      1.00000
    256       1.2777      1.00000
    257       1.3561      1.00000
    258       1.4835      1.00000
    259       1.9547      0.99057
    260       2.0211      0.00943
    261       2.2789      0.00000
    262       2.5910      0.00000
    263       2.7455      0.00000
    264       2.9669      0.00000
    265       3.0724      0.00000
 spin component 2
 k-point     1 :       0.2300   -0.2300   -0.3330
  band No.  band energies     occupation
    253       1.0914      1.00000
    254       1.1431      1.00000
    255       1.2608      1.00000
    256       1.2977      1.00000
    257       1.3598      1.00000
    258       1.5506      1.00000
    259       2.2061      0.00000
    260       2.2177      0.00000
    261       2.4386      0.00000
    262       2.7040      0.00000
    263       2.8809      0.00000
    264       2.9844      0.00000
```

This single point took 4 min of wall time on 16 CPU cores. Its potentials at the atoms were these, and are compared with those of the old charge's relaxed cell. Its atoms are Na 1 to 9, Ca 10, Cu 11 to 18, Br 19 to 54, Pd 55 to 56 and Hg 57 to 63.

```
       1 -52.2238       2 -52.4952       3 -52.2531       4 -52.2047       5 -52.2498
       6 -52.5174       7 -52.3412       8 -52.2234       9 -52.4620      10 -52.0372
      11 -73.6258      12 -73.6791      13 -73.4171      14 -73.5577      15 -73.6949
      16 -74.3806      17 -74.1092      18 -73.4208      19 -69.1387      20 -68.4201
      21 -68.9388      22 -69.0773      23 -69.5589      24 -69.1508      25 -68.8421
      26 -68.8205      27 -69.2716      28 -68.9704      29 -69.1884      30 -69.2904
      31 -69.4057      32 -69.0210      33 -69.2141      34 -69.1102      35 -69.1322
      36 -68.8660      37 -69.2284      38 -69.2410      39 -68.8189      40 -69.2564
      41 -68.8544      42 -69.2013      43 -68.8610      44 -69.1615      45 -68.9580
      46 -68.9627      47 -68.6336      48 -68.7329      49 -68.9490      50 -68.8743
      51 -68.6022      52 -69.2816      53 -69.1818      54 -68.6216      55 -83.0380
      56 -83.6162      57 -46.9812      58 -47.3154      59 -47.1885      60 -47.4844
      61 -47.3073      62 -47.3203      63 -47.2368
```

Here p = −0.508, and C = −0.070 V with a scatter of 0.082 V, so the correction is 0.130 − 0.3606 × (0.492)² + 0.3606 × (−0.508)² − (−0.508)(−0.070) − (−1)(0.048) = +0.148 eV. Charge 0 then relaxes by (−1034.6316 + (0.148)) − (−1034.9230 + (0.000)) = 0.44 eV. At these atoms the electron is spread widely enough to count as a band's, so the defect's own relaxation energy may be larger than this.

The level is the difference of the two formation energies, 0.15 − (−0.74) = 0.89 eV above the valence band. A carrier spread out at the other charge's atoms, so the marked energies may be only bounds, with no band shape.

| The carrier comes from or goes to the | Zero-phonon line (eV) | Absorption (eV) | Emission (eV) | Width at 300 K (eV) |
|---|---|---|---|---|
| conduction band | 1.68 − 0.89 = 0.79 | 0.79 + 0.22 = 1.01 ± 0.18 or more | 0.79 − 0.44 = 0.35 ± 0.08 or less |  |
| valence band | 0.89 | 0.89 + 0.44 = 1.33 ± 0.08 or more | 0.89 − 0.22 = 0.67 ± 0.18 or less |  |

### The Hg-on-Cu antisite (0/−1)

Among the native defects, the two relaxed states gave these values.

| State | E_defect − E_perfect (eV) | Far atoms' constant (V) | E_corr (eV) | E_f against the pure elements, at E_F = 0 (eV) |
|---|---|---|---|---|
| Hg-on-Cu antisite at 0 | −38.366 | 0.000 | 0.000 | 0.15 |
| Hg-on-Cu antisite at −1 | −36.611 | −0.075 | 0.103 | 1.45 |

At charge 0, with the atoms of charge −1, VASP ended with these iterations and levels, in eV.

```
       N       E                     dE             d eps       ncg     rms          rms(c)
...
DAV:  17    -0.103470213025E+04    0.15919E-01   -0.10932E-01  1624   0.280E+00    0.650E-01
DAV:  18    -0.103470561039E+04   -0.34801E-02   -0.30320E-02  1512   0.723E-01    0.568E-01
DAV:  19    -0.103470594586E+04   -0.33547E-03   -0.49917E-03  1224   0.513E-01    0.451E-01
DAV:  20    -0.103470725234E+04   -0.13065E-02   -0.95016E-03  1544   0.963E-01    0.205E-01
DAV:  21    -0.103470777465E+04   -0.52231E-03   -0.11219E-02  1488   0.668E-01    0.379E-01
DAV:  22    -0.103470784898E+04   -0.74329E-04   -0.10883E-03  1040   0.112E-01
   1 F= -.10347078E+04 E0= -.10347078E+04  d E =-.161825E-07  mag=     1.0000

  free  energy   TOTEN  =     -1034.70784898 eV
  energy  without entropy=    -1034.70784897  energy(sigma->0) =    -1034.70784897

 spin component 1
 k-point     1 :       0.2300   -0.2300   -0.3330
  band No.  band energies     occupation
    254       0.9134      1.00000
    255       0.9559      1.00000
    256       1.0058      1.00000
    257       1.0886      1.00000
    258       1.1620      1.00000
    259       1.2565      1.00000
    260       1.7953      0.00000
    261       2.0451      0.00000
    262       2.3936      0.00000
    263       2.5711      0.00000
    264       2.8757      0.00000
    265       3.0807      0.00000
 spin component 2
 k-point     1 :       0.2300   -0.2300   -0.3330
  band No.  band energies     occupation
    253       0.9109      1.00000
    254       0.9946      1.00000
    255       1.0390      1.00000
    256       1.1012      1.00000
    257       1.2403      1.00000
    258       1.3233      1.00000
    259       1.4700      0.00000
    260       1.8116      0.00000
    261       2.1622      0.00000
    262       2.4211      0.00000
    263       2.5776      0.00000
    264       2.8824      0.00000
```

This single point took 5 min of wall time on 16 CPU cores. Its potentials at the atoms were these, and are compared with those of the old charge's relaxed cell. Its atoms are Na 1 to 9, Ca 10, Cu 11 to 18, Br 19 to 54, Pd 55 to 56 and Hg 57 to 63.

```
       1 -52.1920       2 -52.3520       3 -52.2487       4 -52.2302       5 -52.3716
       6 -52.4789       7 -52.3374       8 -52.3612       9 -52.3173      10 -51.8970
      11 -73.8912      12 -73.9198      13 -74.0861      14 -73.7227      15 -73.9091
      16 -74.4132      17 -74.2586      18 -73.6048      19 -68.9302      20 -68.6875
      21 -69.2179      22 -68.9145      23 -69.5208      24 -69.1209      25 -69.3469
      26 -68.7421      27 -69.2086      28 -69.1484      29 -68.8325      30 -69.2356
      31 -69.6363      32 -68.9646      33 -69.1109      34 -69.1024      35 -69.2899
      36 -68.7786      37 -69.0513      38 -69.2943      39 -68.7969      40 -69.2285
      41 -68.7162      42 -69.1908      43 -68.4832      44 -69.0050      45 -68.9115
      46 -69.0427      47 -68.4796      48 -68.6520      49 -68.9283      50 -69.0543
      51 -68.5383      52 -69.2141      53 -69.2321      54 -68.8962      55 -83.6221
      56 -83.9583      57 -46.4039      58 -47.2617      59 -47.2310      60 -47.3370
      61 -47.1998      62 -47.2729      63 -47.2521
```

Here p = 0.508, and C = 0.154 V with a scatter of 0.148 V, so the correction is 0.103 − 0.3606 × (−0.492)² + 0.3606 × (0.508)² − (0.508)(0.154) − (+1)(−0.075) = +0.105 eV. Charge 0 then relaxes by (−1034.7079 + (0.105)) − (−1034.9230 + (0.000)) = 0.32 eV. At these atoms the hole is spread widely enough to count as a band's, so the defect's own relaxation energy may be larger than this.

At charge −1, with the atoms of charge 0, VASP ended with these iterations and levels, in eV.

```
       N       E                     dE             d eps       ncg     rms          rms(c)
...
DAV:   8    -0.103288972166E+04    0.21617E-02   -0.13758E-01   800   0.302E+00    0.184E+00
DAV:   9    -0.103288008226E+04    0.96394E-02   -0.40427E-02   736   0.110E+00    0.590E-01
DAV:  10    -0.103288313888E+04   -0.30566E-02   -0.12394E-02   688   0.967E-01    0.128E+00
DAV:  11    -0.103287953913E+04    0.35998E-02   -0.87388E-03   728   0.776E-01    0.843E-01
DAV:  12    -0.103287906603E+04    0.47309E-03   -0.51962E-03   688   0.627E-01    0.375E-01
DAV:  13    -0.103287913849E+04   -0.72459E-04   -0.10964E-03   504   0.263E-01
   1 F= -.10328791E+04 E0= -.10328735E+04  d E =-.113649E-01

  free  energy   TOTEN  =     -1032.87913849 eV
  energy  without entropy=    -1032.86777355  energy(sigma->0) =    -1032.87345602

 k-point     1 :       0.2300   -0.2300   -0.3330
  band No.  band energies     occupation
    254       1.1858      2.00000
    255       1.2261      2.00000
    256       1.3033      2.00000
    257       1.4200      2.00000
    258       1.5901      2.00000
    259       2.0266      1.75853
    260       2.0598      0.24147
    261       2.3045      0.00000
    262       2.6486      0.00000
    263       2.7584      0.00000
    264       2.9232      0.00000
    265       3.0046      0.00000
```

This single point took 3 min of wall time on 16 CPU cores. Its potentials at the atoms were these, and are compared with those of the old charge's relaxed cell. Its atoms are Na 1 to 9, Ca 10, Cu 11 to 18, Br 19 to 54, Pd 55 to 56 and Hg 57 to 63.

```
       1 -52.1832       2 -52.4724       3 -52.3583       4 -52.2782       5 -52.3418
       6 -52.5698       7 -52.3500       8 -52.3110       9 -52.4408      10 -52.0793
      11 -73.6353      12 -73.6619      13 -73.6027      14 -73.5028      15 -73.6258
      16 -74.3648      17 -73.9968      18 -73.3760      19 -69.0171      20 -68.3155
      21 -69.0293      22 -69.1602      23 -69.5193      24 -69.1794      25 -69.0281
      26 -68.9031      27 -69.2170      28 -68.9944      29 -68.7918      30 -69.3182
      31 -69.4868      32 -69.1102      33 -69.2424      34 -69.1503      35 -68.8104
      36 -68.8760      37 -69.3064      38 -69.0408      39 -68.8753      40 -69.2833
      41 -68.8833      42 -69.1039      43 -68.6089      44 -69.1431      45 -68.9536
      46 -68.9625      47 -68.6943      48 -68.7608      49 -68.9299      50 -68.9515
      51 -68.6740      52 -69.1122      53 -69.1965      54 -68.3501      55 -82.3090
      56 -83.5098      57 -46.4741      58 -47.2965      59 -47.2354      60 -47.5724
      61 -47.3479      62 -47.3736      63 -47.1582
```

Here p = 0.000, and C = −0.100 V with a scatter of 0.095 V, so the correction is 0.000 − 0.3606 × (0.000)² + 0.3606 × (−1.000)² − (−1.000)(−0.100) − (−1)(0.000) = +0.261 eV. Charge −1 then relaxes by (−1032.8735 + (0.261)) − (−1033.1683 + (0.103)) = 0.45 eV. At these atoms the electron is spread widely enough to count as a band's, so the defect's own relaxation energy may be larger than this.

The level is the difference of the two formation energies, 1.45 − (0.15) = 1.30 eV above the valence band. A carrier spread out at the other charge's atoms, so the marked energies may be only bounds, with no band shape.

| The carrier comes from or goes to the | Zero-phonon line (eV) | Absorption (eV) | Emission (eV) | Width at 300 K (eV) |
|---|---|---|---|---|
| conduction band | 1.68 − 1.30 = 0.38 | 0.38 + 0.32 = 0.70 ± 0.13 or more | 0.38 − 0.45 = −0.07 ± 0.10 or less (so no light) |  |
| valence band | 1.30 | 1.30 + 0.45 = 1.76 ± 0.10 or more | 1.30 − 0.32 = 0.98 ± 0.13 or less |  |

### The Pd-on-Hg antisite (0/−1)

Among the native defects, the two relaxed states gave these values.

| State | E_defect − E_perfect (eV) | Far atoms' constant (V) | E_corr (eV) | E_f against the pure elements, at E_F = 0 (eV) |
|---|---|---|---|---|
| Pd-on-Hg antisite at 0 | 27.024 | 0.000 | 0.000 | 0.66 |
| Pd-on-Hg antisite at −1 | 28.689 | −0.030 | 0.148 | 1.92 |

At charge 0, with the atoms of charge −1, VASP ended with these iterations and levels, in eV.

```
       N       E                     dE             d eps       ncg     rms          rms(c)
...
DAV:  13    -0.969295035533E+03    0.27560E-02   -0.81589E-02   752   0.138E+00    0.582E-01
DAV:  14    -0.969293503154E+03    0.15324E-02   -0.64580E-03   704   0.868E-01    0.376E-01
DAV:  15    -0.969292583327E+03    0.91983E-03   -0.67611E-03   648   0.829E-01    0.161E-01
DAV:  16    -0.969293140633E+03   -0.55731E-03   -0.53713E-03   712   0.756E-01    0.288E-01
DAV:  17    -0.969292454136E+03    0.68650E-03   -0.24273E-03   520   0.549E-01    0.103E-01
DAV:  18    -0.969292508112E+03   -0.53976E-04   -0.67433E-04   416   0.158E-01
   1 F= -.96929251E+03 E0= -.96929251E+03  d E =-.229450E-06

  free  energy   TOTEN  =      -969.29250811 eV
  energy  without entropy=     -969.29250788  energy(sigma->0) =     -969.29250800

 k-point     1 :       0.2300   -0.2300   -0.3330
  band No.  band energies     occupation
    252       1.0047      2.00000
    253       1.0386      2.00000
    254       1.0923      2.00000
    255       1.1331      2.00000
    256       1.2291      2.00000
    257       1.2498      2.00000
    258       1.3855      0.00000
    259       1.9792      0.00000
    260       2.0486      0.00000
    261       2.4582      0.00000
    262       2.8170      0.00000
    263       3.1317      0.00000
```

This single point took 4 min of wall time on 16 CPU cores. Its potentials at the atoms were these, and are compared with those of the old charge's relaxed cell. Its atoms are Na 1 to 9, Ca 10, Cu 11 to 19, Br 20 to 55, Pd 56 to 58 and Hg 59 to 63.

```
       1 -52.2168       2 -52.4444       3 -52.1264       4 -52.2328       5 -52.2703
       6 -52.4989       7 -52.2022       8 -52.2541       9 -52.4129      10 -51.8704
      11 -73.9285      12 -73.8317      13 -73.6520      14 -74.0046      15 -73.6813
      16 -73.6601      17 -74.3928      18 -74.3888      19 -73.6964      20 -69.0335
      21 -68.8367      22 -69.1721      23 -68.9271      24 -69.7108      25 -69.1156
      26 -68.9853      27 -68.7861      28 -69.3424      29 -69.0560      30 -69.0988
      31 -69.2571      32 -69.2528      33 -68.9193      34 -69.2081      35 -69.1658
      36 -69.4320      37 -68.6704      38 -69.0636      39 -69.4279      40 -68.7861
      41 -69.2805      42 -68.7707      43 -69.6835      44 -68.7443      45 -69.1032
      46 -68.4343      47 -69.0260      48 -68.4945      49 -68.6205      50 -68.9448
      51 -68.9511      52 -68.4796      53 -69.1091      54 -69.1166      55 -69.0506
      56 -83.8386      57 -83.8816      58 -83.3057      59 -47.1973      60 -47.3177
      61 -47.2637      62 -47.3349      63 -47.1527
```

Here p = 0.508, and C = 0.083 V with a scatter of 0.096 V, so the correction is 0.148 − 0.3606 × (−0.492)² + 0.3606 × (0.508)² − (0.508)(0.083) − (+1)(−0.030) = +0.141 eV. Charge 0 then relaxes by (−969.2925 + (0.141)) − (−969.5331 + (0.000)) = 0.38 eV.

At charge −1, with the atoms of charge 0, VASP ended with these iterations and levels, in eV.

```
       N       E                     dE             d eps       ncg     rms          rms(c)
...
DAV:  14    -0.967649525114E+03    0.38203E-02   -0.54541E-02  1448   0.986E-01    0.156E+00
DAV:  15    -0.967652298679E+03   -0.27736E-02   -0.64222E-02  1816   0.196E+00    0.930E-01
DAV:  16    -0.967652575954E+03   -0.27728E-03   -0.27283E-02  1488   0.142E+00    0.291E-01
DAV:  17    -0.967652661038E+03   -0.85083E-04   -0.57400E-03  1424   0.682E-01    0.246E-01
DAV:  18    -0.967652592031E+03    0.69007E-04   -0.27055E-03  1320   0.433E-01    0.839E-02
DAV:  19    -0.967652582734E+03    0.92966E-05   -0.67338E-04   784   0.208E-01
   1 F= -.96765258E+03 E0= -.96765183E+03  d E =-.151181E-02  mag=     1.0000

  free  energy   TOTEN  =      -967.65258273 eV
  energy  without entropy=     -967.65107093  energy(sigma->0) =     -967.65182683

 spin component 1
 k-point     1 :       0.2300   -0.2300   -0.3330
  band No.  band energies     occupation
    253       1.2577      1.00000
    254       1.3107      1.00000
    255       1.3630      1.00000
    256       1.4178      1.00000
    257       1.5625      1.00000
    258       1.9536      0.97752
    259       2.0103      0.02248
    260       2.1222      0.00000
    261       2.5741      0.00000
    262       2.8747      0.00000
    263       3.0528      0.00000
    264       3.1629      0.00000
 spin component 2
 k-point     1 :       0.2300   -0.2300   -0.3330
  band No.  band energies     occupation
    252       1.2267      1.00000
    253       1.2735      1.00000
    254       1.3267      1.00000
    255       1.3900      1.00000
    256       1.4386      1.00000
    257       1.5937      1.00000
    258       2.1777      0.00000
    259       2.2581      0.00000
    260       2.5711      0.00000
    261       2.7108      0.00000
    262       2.8825      0.00000
    263       3.0620      0.00000
```

This single point took 4 min of wall time on 16 CPU cores. Its potentials at the atoms were these, and are compared with those of the old charge's relaxed cell. Its atoms are Na 1 to 9, Ca 10, Cu 11 to 19, Br 20 to 55, Pd 56 to 58 and Hg 59 to 63.

```
       1 -52.2215       2 -52.6112       3 -52.1436       4 -52.3829       5 -52.3987
       6 -52.5954       7 -52.3454       8 -52.3967       9 -52.4616      10 -51.9273
      11 -73.4896      12 -73.7346      13 -73.5623      14 -73.8627      15 -73.3834
      16 -73.6173      17 -73.5037      18 -73.9754      19 -73.3254      20 -69.1105
      21 -68.7369      22 -69.1230      23 -69.0867      24 -69.1120      25 -69.2834
      26 -68.9765      27 -68.8466      28 -69.1445      29 -69.0953      30 -69.1660
      31 -69.3213      32 -69.2286      33 -69.0223      34 -69.1995      35 -68.8637
      36 -69.3642      37 -68.8021      38 -69.2044      39 -69.4427      40 -68.9286
      41 -69.2314      42 -68.8228      43 -69.3907      44 -68.8602      45 -68.7543
      46 -68.3639      47 -68.9123      48 -68.6535      49 -68.5916      50 -68.6053
      51 -68.9454      52 -68.6715      53 -69.2842      54 -69.1811      55 -68.9380
      56 -83.5561      57 -83.7144      58 -82.8823      59 -47.3149      60 -47.4748
      61 -47.3272      62 -47.3599      63 -47.1840
```

Here p = 0.000, and C = −0.095 V with a scatter of 0.100 V, so the correction is 0.000 − 0.3606 × (0.000)² + 0.3606 × (−1.000)² − (−1.000)(−0.095) − (−1)(0.000) = +0.266 eV. Charge −1 then relaxes by (−967.6518 + (0.266)) − (−967.8674 + (0.148)) = 0.33 eV.

The level is the difference of the two formation energies, 1.92 − (0.66) = 1.26 eV above the valence band. Between the two relaxed structures the atoms move by ΔQ = √(Σ m Δr²) = 8.58 amu^½ Å, and the furthest by 0.43 Å. ΔQ counts only the supercell's atoms, so the frequency takes the relaxation energies E′ before any correction, 0.241 eV at charge 0 and 0.216 eV at −1. Taking that one coordinate as harmonic, ħω = ħ√(2E′)/ΔQ is then 5.2 and 4.9 meV. The Huang–Rhys factors, the corrected energies over those, are 73.0 and 67.4. An emission band's width is √(8 ln 2) S_g ħω_g √(coth(ħω_e/2kT)/S_e), where g is the state that it ends in and e the one that it starts from.

| The carrier comes from or goes to the | Zero-phonon line (eV) | Absorption (eV) | Emission (eV) | Width at 300 K (eV) |
|---|---|---|---|---|
| conduction band | 1.68 − 1.26 = 0.42 | 0.42 + 0.38 = 0.81 ± 0.07 | 0.42 − 0.33 = 0.09 ± 0.11 | 0.29 |
| valence band | 1.26 | 1.26 + 0.33 = 1.59 ± 0.11 | 1.26 − 0.38 = 0.88 ± 0.07 | 0.35 |

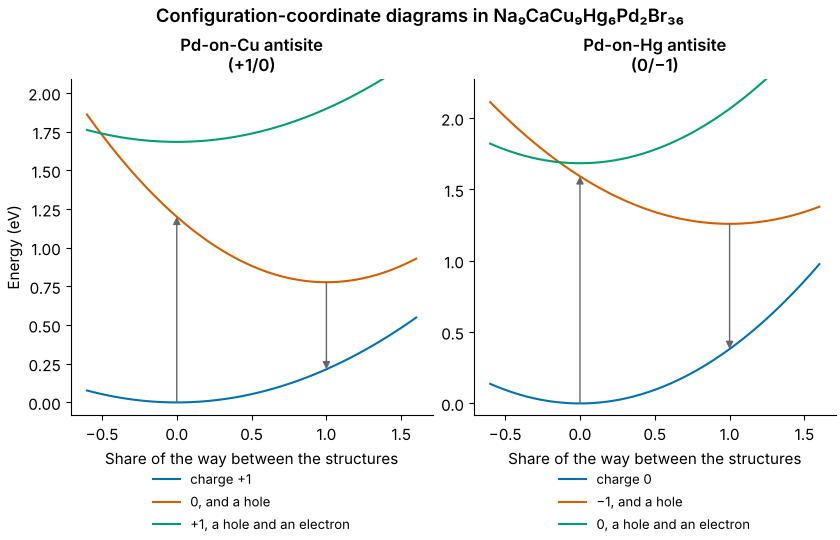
For two transitions that have a band shape, each charge state's energy along the straight line between the two relaxed structures, drawn as a parabola through its two calculated points. The arrow up is absorption of an electron from the valence band into the defect, and any arrow down is emission as a hole is caught. The green curve is the blue one raised by the gap.

### Limits

Only two points fix each parabola, so a large change of structure is described roughly. No transition's strength was calculated, nor the rate at which it would pass without light, so these are where bands would lie and not how bright they would be. An absorption above the gap would be hidden by the crystal's own. The error bars leave out the cell's size and the functional.
